# Simulated properties of Zr2Ti2Mn3Fe2Sn3F44, polymorph F2

The nominal charges in Zr2Ti2Mn3Fe2Sn3F44 are Zr +4, Ti +4, Mn +4, Fe +2, Sn +4 and F -1. A structure search gave the polymorphs and their orderings their names. “The learned potential” is the interatomic potential of that search. Our DFT code, like VASP, is a plane-wave DFT code. r²SCAN+EpsX is a hybrid whose share of exact exchange is set by the crystal's calculated ε∞. These logs supplement a report on the compound, whose other calculations supply the inputs that aren't derived here.

F2-70, an ordering of polymorph F2, as relaxed in r²SCAN+rVV10 with no U, in fractional coordinates:
P1; a 7.630, b 9.859, c 10.098, α 89.4, β 90.0, γ 68.3
Zr 0.848 0.144 0.381
Zr 0.342 0.650 0.115
Ti 0.911 0.007 0.000
Ti 0.387 0.067 0.359
Mn 0.450 0.910 0.634
Mn 0.940 0.430 0.864
Mn 0.876 0.584 0.132
Fe 0.923 0.491 0.497
Fe 0.410 0.004 0.992
Sn 0.474 0.362 0.893
Sn 0.979 0.853 0.603
Sn 0.417 0.497 0.501
F 0.431 0.002 0.186
F 0.953 0.489 0.316
F 0.429 0.805 0.010
F 0.384 0.205 0.992
F 0.898 0.488 0.691
F 0.387 0.005 0.811
F 0.900 0.689 0.512
F 0.940 0.291 0.491
F 0.309 0.254 0.320
F 0.770 0.304 0.260
F 0.271 0.800 0.245
F 0.802 0.758 0.197
F 0.019 0.249 0.820
F 0.548 0.214 0.764
F 0.061 0.717 0.744
F 0.520 0.734 0.695
F 0.637 0.058 0.363
F 0.130 0.568 0.124
F 0.696 0.440 0.872
F 0.628 0.584 0.147
F 0.182 0.427 0.851
F 0.705 0.907 0.652
F 0.137 0.076 0.348
F 0.186 0.933 0.627
F 0.077 0.814 0.029
F 0.939 0.987 0.825
F 0.449 0.475 0.693
F 0.588 0.293 0.476
F 0.244 0.699 0.515
F 0.382 0.525 0.308
F 0.885 0.037 0.188
F 0.743 0.199 0.982
F 0.852 0.081 0.580
F 0.369 0.101 0.548
F 0.478 0.874 0.432
F 0.970 0.905 0.411
F 0.470 0.409 0.084
F 0.965 0.392 0.044
F 0.854 0.619 0.923
F 0.357 0.587 0.915
F 0.692 0.954 0.993
F 0.199 0.433 0.525
F 0.131 0.058 0.018
F 0.644 0.551 0.483
Zr has 8 F at 1.90–2.25 Å; Ti has 6 F at 1.76–1.94 Å; Mn has 5 or 6 F at 1.72–2.05 Å (uncounted ones from 2.07); Fe has 6 F at 1.83–2.02 Å; Sn has 6 or 7 F at 1.89–2.26 Å (uncounted ones from 2.28).
By those neighbours, no two Zr share an anion; no two Ti share an anion; the Mn polyhedra share corners with one another and form isolated groups; no two Fe share an anion; the Sn polyhedra share corners with one another and form isolated groups. All the bonds between cations and anions together form a three-dimensional network.

F2-1, one ordering of polymorph F2, as relaxed in r²SCAN+rVV10 with no U, in fractional coordinates:
P1; a 7.613, b 9.900, c 10.136, α 89.4, β 90.0, γ 68.4
Zr 0.847 0.142 0.377
Zr 0.480 0.355 0.885
Ti 0.447 0.917 0.645
Ti 0.910 0.009 0.999
Mn 0.940 0.435 0.862
Mn 0.383 0.076 0.371
Mn 0.875 0.587 0.130
Fe 0.919 0.487 0.494
Fe 0.411 0.004 0.008
Sn 0.982 0.845 0.591
Sn 0.347 0.646 0.103
Sn 0.418 0.487 0.497
F 0.442 0.997 0.187
F 0.949 0.492 0.314
F 0.430 0.805 0.005
F 0.384 0.204 0.983
F 0.898 0.492 0.689
F 0.400 0.993 0.813
F 0.893 0.689 0.510
F 0.935 0.292 0.493
F 0.315 0.253 0.315
F 0.760 0.307 0.264
F 0.284 0.782 0.241
F 0.798 0.759 0.194
F 0.022 0.254 0.818
F 0.560 0.203 0.760
F 0.043 0.730 0.746
F 0.530 0.732 0.688
F 0.643 0.052 0.376
F 0.130 0.575 0.120
F 0.698 0.442 0.869
F 0.629 0.582 0.142
F 0.182 0.432 0.849
F 0.698 0.912 0.647
F 0.131 0.080 0.349
F 0.197 0.921 0.638
F 0.073 0.819 0.025
F 0.940 0.000 0.826
F 0.446 0.470 0.692
F 0.593 0.286 0.486
F 0.246 0.690 0.522
F 0.379 0.514 0.309
F 0.878 0.041 0.186
F 0.736 0.205 0.981
F 0.872 0.068 0.577
F 0.355 0.111 0.573
F 0.462 0.885 0.455
F 0.982 0.896 0.403
F 0.463 0.417 0.081
F 0.966 0.396 0.042
F 0.852 0.622 0.921
F 0.355 0.596 0.913
F 0.693 0.956 0.988
F 0.193 0.431 0.526
F 0.131 0.061 0.019
F 0.640 0.549 0.484
Zr has 8 F at 1.90–2.27 Å; Ti has 6 F at 1.76–1.94 Å; Mn has 5 or 6 F at 1.72–2.06 Å (uncounted ones from 2.08); Fe has 6 F at 1.83–2.03 Å; Sn has 6 or 7 F at 1.88–2.15 Å.
By those neighbours, no two Zr share an anion; no two Ti share an anion; the Mn polyhedra share corners with one another and form isolated groups; no two Fe share an anion; the Sn polyhedra share corners with one another and form isolated groups. All the bonds between cations and anions together form a three-dimensional network.

F2-190, an ordering of polymorph F2, as relaxed in r²SCAN+rVV10 with no U, in fractional coordinates:
P1; a 7.710, b 9.937, c 9.993, α 89.3, β 68.1, γ 89.5
Zr 0.158 0.608 0.850
Zr 0.011 0.125 0.642
Ti 0.622 0.877 0.412
Ti 0.038 0.371 0.112
Mn 0.623 0.632 0.924
Mn 0.593 0.002 0.994
Mn 0.085 0.501 0.500
Fe 0.548 0.363 0.092
Fe 0.530 0.140 0.605
Sn 0.092 0.990 0.998
Sn 0.589 0.505 0.496
Sn 0.139 0.876 0.375
F 0.575 0.193 0.001
F 0.568 0.307 0.498
F 0.756 0.015 0.805
F 0.440 0.991 0.177
F 0.599 0.706 0.511
F 0.610 0.805 0.991
F 0.412 0.512 0.700
F 0.755 0.513 0.298
F 0.463 0.312 0.274
F 0.941 0.278 0.272
F 0.927 0.245 0.800
F 0.444 0.203 0.782
F 0.717 0.805 0.242
F 0.245 0.761 0.215
F 0.246 0.745 0.708
F 0.708 0.689 0.748
F 0.293 0.368 0.084
F 0.298 0.135 0.574
F 0.856 0.875 0.433
F 0.795 0.142 0.569
F 0.374 0.857 0.425
F 0.382 0.642 0.929
F 0.815 0.360 0.072
F 0.861 0.623 0.927
F 0.110 0.019 0.799
F 0.074 0.793 0.978
F 0.066 0.693 0.483
F 0.110 0.485 0.320
F 0.069 0.524 0.691
F 0.082 0.310 0.529
F 0.103 0.187 0.023
F 0.058 0.972 0.201
F 0.049 0.558 0.087
F 0.536 0.562 0.112
F 0.635 0.455 0.883
F 0.144 0.404 0.896
F 0.140 0.073 0.399
F 0.638 0.055 0.373
F 0.528 0.946 0.612
F 0.035 0.918 0.595
F 0.364 0.970 0.934
F 0.370 0.534 0.444
F 0.820 0.011 0.056
F 0.793 0.483 0.567
Zr has 8 F at 1.90–2.32 Å; Ti has 6 F at 1.74–2.03 Å; Mn has 5 or 6 F at 1.72–2.09 Å (uncounted ones from 2.11); Fe has 5 F at 1.76–2.00 Å; Sn has 6 or 7 F at 1.89–2.25 Å.
By those neighbours, no two Zr share an anion; no two Ti share an anion; the Mn polyhedra share corners with one another and form isolated groups; no two Fe share an anion; the Sn polyhedra share corners with one another and form isolated groups. All the bonds between cations and anions together form a three-dimensional network.

A calculation below may use another cell or other axes, or relax the structure again.

## Magnetism of Zr2Ti2Mn3Fe2Sn3F44, polymorph F2

These runs look for the magnetic ground state. They fix a Hubbard U, try several fillings of the open shells, and go on to compare spin orders where there are any to compare.

Starting structure, polymorph F2 (state F2-190), as r²SCAN+rVV10 relaxed it
atoms  volume (Å³ an atom)
56     12.688

Our DFT code, linear response in r²SCAN+U, polymorph F2, in a first state, with U in = Fe 4.0 eV, Mn 4.0 eV, cell repeated 1×1×1
Crystal: 56 atoms, lattice volume = 710.522 Å³
Mn (atom 46 and its equivalents): n₀ = 4.6894, χ₀ = -0.2772 eV⁻¹, χ = -0.1089 eV⁻¹, U = 5.576 eV
Mn (atom 47 and its equivalents): n₀ = 4.7920, χ₀ = -0.1445 eV⁻¹, χ = -0.0837 eV⁻¹, U = 5.029 eV
Mn (atom 48 and its equivalents): n₀ = 4.7930, χ₀ = -0.1420 eV⁻¹, χ = -0.0829 eV⁻¹, U = 5.015 eV
Fe (atom 49 and its equivalents): n₀ = 5.5846, χ₀ = -0.1522 eV⁻¹, χ = -0.0914 eV⁻¹, U = 4.370 eV
Fe (atom 50 and its equivalents): n₀ = 5.5998, χ₀ = -0.1488 eV⁻¹, χ = -0.0912 eV⁻¹, U = 4.245 eV

Our DFT code, linear response in r²SCAN+U, polymorph F2, in the lowest state of the search below, with U in = Fe 4.31 eV, Mn 5.21 eV, cell repeated 1×1×1
Crystal: 56 atoms, lattice volume = 710.522 Å³
Mn (atom 46 and its equivalents): n₀ = 4.6624, χ₀ = -0.2648 eV⁻¹, χ = -0.1063 eV⁻¹, U = 5.627 eV
Mn (atom 47 and its equivalents): n₀ = 4.7667, χ₀ = -0.1374 eV⁻¹, χ = -0.0809 eV⁻¹, U = 5.073 eV
Mn (atom 48 and its equivalents): n₀ = 4.7671, χ₀ = -0.1359 eV⁻¹, χ = -0.0804 eV⁻¹, U = 5.088 eV
Fe (atom 49 and its equivalents): n₀ = 5.5751, χ₀ = -0.1488 eV⁻¹, χ = -0.0904 eV⁻¹, U = 4.346 eV
Fe (atom 50 and its equivalents): n₀ = 5.5902, χ₀ = -0.1457 eV⁻¹, χ = -0.0902 eV⁻¹, U = 4.222 eV

U by element, polymorph F2. The U used comes from the state before the last search, as the mean over that element's sites, and the last column is how far it moves when recalculated in that search's lowest state
element  U used (eV)  from             change (eV)
Fe       4.31         linear response  -0.03
Mn       5.21         linear response  0.05

Occupation-matrix control in r²SCAN+U, polymorph F2, Mn with 3 electrons on one of the cell's three Mn ions, over which the whole cell's energy is shared, while the others start as they last ended: 12 of 12 starts converged, and the lowest 10 end within 1 meV an ion of each other
above lowest (eV an ion)  gap (eV)  moments (μB)
0.0000                    2.21      F |m| 0.00 to 0.22 Mn |m| 2.58 to 3.28 Fe +3.91,+3.91

Occupation-matrix control in r²SCAN+U, polymorph F2, Mn with 4 electrons on two of the cell's three Mn ions, over which the whole cell's energy is shared, while the others start as they last ended: 9 of 9 starts converged (the shell has 5 high-spin fillings), and the lowest 9 are listed
start                     above lowest (eV an ion)  gap (eV)  moments (μB)
↑ xz yz x2-y2 xy, ↓ none  0.0000                    2.20      F |m| 0.00 to 0.22 Mn |m| 2.58 to 3.28 Fe +3.91,+3.91
↑ z2 xz yz xy, ↓ none     0.0000                    2.20      F |m| 0.00 to 0.22 Mn |m| 2.58 to 3.28 Fe +3.91,+3.91
↑ z2 xz x2-y2 xy, ↓ none  0.0000                    2.20      F |m| 0.00 to 0.22 Mn |m| 2.58 to 3.28 Fe +3.91,+3.91
↑ z2 xz yz x2-y2, ↓ none  0.9998                    0.66      F |m| 0.00 to 0.22 Mn |m| 2.58 to 3.28 Fe +3.91,+3.91
↑ z2 yz x2-y2 xy, ↓ none  1.0065                    0.43      F |m| 0.00 to 0.21 Mn |m| 2.61 to 3.28 Fe +3.91,+3.91
↑ xz yz, ↓ xz yz          1.8061                    2.14      F |m| 0.00 to 0.22 Mn |m| 0.00 to 2.56 Fe +3.91,+3.91
↑ yz xy, ↓ yz xy          1.8062                    2.12      F |m| 0.00 to 0.22 Mn |m| 0.00 to 2.57 Fe +3.91,+3.91
↑ xz yz xy, ↓ xy          2.0340                    1.03      F |m| 0.00 to 0.22 Mn |m| 1.62 to 2.56 Fe +3.91,+3.91
↑ xz yz xy, ↓ yz          2.1208                    1.06      F |m| 0.00 to 0.22 Mn |m| 1.62 to 2.56 Fe +3.91,+3.91

Occupation-matrix control in r²SCAN+U, polymorph F2, Fe with 6 electrons: 9 of 9 starts converged (the shell has 5 high-spin fillings), and the lowest 9 are listed
start                         above lowest (eV an ion)  gap (eV)  moments (μB)
↑ z2 xz yz x2-y2 xy, ↓ xy     0.0000                    2.20      F |m| 0.00 to 0.22 Mn |m| 2.58 to 3.28 Fe +3.91,+3.91
↑ z2 xz yz x2-y2 xy, ↓ yz     0.0000                    2.20      F |m| 0.00 to 0.22 Mn |m| 2.58 to 3.28 Fe +3.91,+3.91
↑ z2 xz yz x2-y2 xy, ↓ xz     0.0000                    2.20      F |m| 0.00 to 0.22 Mn |m| 2.58 to 3.28 Fe +3.91,+3.91
↑ z2 xz yz x2-y2 xy, ↓ z2     0.0000                    2.20      F |m| 0.00 to 0.22 Mn |m| 2.58 to 3.28 Fe +3.91,+3.91
↑ z2 xz yz x2-y2 xy, ↓ x2-y2  0.0000                    2.20      F |m| 0.00 to 0.22 Mn |m| 2.58 to 3.28 Fe +3.91,+3.91
↑ xz yz x2-y2 xy, ↓ yz xy     1.8843                    1.98      Mn |m| 2.57 to 3.28 Fe +2.59,+0.82
↑ z2 yz xy, ↓ z2 yz xy        2.1267                    2.10      Mn |m| 2.57 to 3.27 Fe -0.80,+0.83
↑ z2 xz yz xy, ↓ yz xy        2.6171                    0.00      F |m| 0.00 to 0.17 Mn |m| 2.59 to 3.28 Fe +1.61,+2.46
↑ xz yz xy, ↓ xz yz xy        2.6874                    1.84      Mn |m| 2.57 to 3.27 Fe +0.83,+0.82

U-ramping in r²SCAN+U, polymorph F2
share of U  E (eV)        gap (eV)
0           -87870.17998  1.013
0.1         -87869.15403  1.192
0.2         -87868.14339  1.363
0.4         -87866.16671  1.674
0.6         -87864.24798  1.935
0.8         -87862.38614  2.135
1           -87860.58067  2.204

The routes to the ground state at that U, polymorph F2. Each is named for its start, which the run is free to leave. The fillings tried have the nominal charge's count of electrons, or one within an electron of it. Where none of them beat the state that the search began with, an element's lowest filling is that state's
route                          E (eV)        gap (eV)  moments (μB)
lowest of all                  -87860.58568  2.218     F |m| 0.00 to 0.22 Mn -2.57,-3.27,-3.25 Fe +3.91,+3.91
each element's lowest filling  -87860.58067  2.202     F |m| 0.00 to 0.22 Mn +2.58,+3.28,+3.25 Fe +3.91,+3.91
Our code's search              -87860.58568  2.218     F |m| 0.00 to 0.22 Mn -2.57,-3.27,-3.25 Fe +3.91,+3.91
U-ramping                      -87860.58067  2.204     F |m| 0.00 to 0.22 Mn +2.58,+3.28,+3.25 Fe +3.91,+3.91

The state that goes on, after relaxation of the cell and atoms in r²SCAN+U+D4, polymorph F2
state      atoms  volume (Å³ an atom)  space group  E (eV)        gap (eV)  moments (μB)
filling 1  56     12.998               P1           -87863.41736  2.171     F |m| 0.00 to 0.22 Mn +2.62,+3.31,+3.27 Fe +3.93,+3.94

The primitive cell to which the supercells and wavevectors below refer, and its spins, polymorph F2
a =   7.7496  -0.0029  -0.0070  (Å; length 7.750)
b =   0.0927  10.0188   0.0114  (Å; length 10.019)
c =   3.7113   0.1181   9.3719  (Å; length 10.081)
element  fractional position   moment (μB)
Mn       0.6231 0.6332 0.9252  +2.62
Mn       0.5948 0.0039 0.9912  +3.31
Mn       0.0841 0.5016 0.5026  +3.27
Fe       0.5501 0.3628 0.0920  +3.93
Fe       0.5317 0.1390 0.6016  +3.94

Collinear spin orders in r²SCAN+U, polymorph F2: the lowest 14 of 36, each against parallel spins in its own supercell (rows of the matrix on the primitive cell)
supercell    spins       above parallel (meV a primitive cell)  gap (eV)
110/020/001  uduudduddu  -8.580                                 2.25
110/020/001  uduuududdd  -8.569                                 2.23
110/020/001  uddudduudu  -8.548                                 2.25
110/020/001  udduuduudd  -8.381                                 2.23
100/020/001  uduudduddu  -8.334                                 2.23
100/011/002  ududdduduu  -8.193                                 2.23
100/011/002  uddduduuud  -8.102                                 2.23
100/020/001  udduuduudd  -7.909                                 2.22
100/010/001  uuddu       -3.472                                 2.18
100/010/001  uuudd       -3.399                                 2.17
100/010/001  uuudu       -3.088                                 2.18
100/010/001  uuddd       -2.571                                 2.17
100/010/001  uuuud       -0.654                                 2.18
100/010/001  uuduu       -0.334                                 2.17

The order that is called the lowest from here on, polymorph F2
uduudduddu in 110/020/001

Heisenberg fit, E = −Σ J s·s′ over pairs of unit spins within 7.0 Å, polymorph F2: 36 orders, rms energy 9.920 meV, rms miss of an order that is left out 0.560 meV
pair   distance (Å)  pairs a cell  J (meV)  error (meV)
Fe–Fe  5.51–5.53     2             -0.053   0.032
Fe–Mn  3.11–3.11     1             2.350    0.064
Fe–Mn  3.73–3.73     1             -3.856   0.065
Fe–Mn  4.33–4.33     1             0.025    0.075
Fe–Mn  4.61–4.61     1             -0.001   0.064
Fe–Mn  5.33–5.33     1             -0.127   0.063
Fe–Mn  5.43–5.43     1             -0.170   0.064
Fe–Mn  6.01–6.01     1             -0.012   0.062
Fe–Mn  6.16–6.16     3             -0.024   0.040
Fe–Mn  6.48–6.48     1             0.006    0.058
Mn–Mn  3.77–3.77     1             7.181    0.064
Mn–Mn  4.64–4.64     1             0.026    0.064
Mn–Mn  5.92–5.92     1             0.035    0.062
Mn–Mn  6.33–6.33     1             0.068    0.059

Our DFT code, HSE06, polymorph F2, the lowest order, run in supercell 110/020/001
Crystal: 112 atoms, lattice volume = 1455.807 Å³
Magnetization: 0.0000 μB (475.0000 up, 475.0000 down)
Absolute magnetization: 43.2515 μB (∫|ρ↑−ρ↓|, with the PAW one-centre terms)
E sigma→0 (E₀):  -175405.277369 eV

Our DFT code, HSE06, polymorph F2, a rival (uduuududdd in 110/020/001), run in supercell 110/020/001
Crystal: 112 atoms, lattice volume = 1455.807 Å³
Magnetization: 0.0000 μB (475.0000 up, 475.0000 down)
Absolute magnetization: 43.2590 μB (∫|ρ↑−ρ↓|, with the PAW one-centre terms)
E sigma→0 (E₀):  -175405.277562 eV

Classical Monte Carlo on the fitted couplings, without anisotropy, polymorph F2. The order parameter m is the root of the spins' share in their strongest wavevector, and the other columns are the largest cell's. χ is from the net moment's mean square with nothing subtracted, so in a cell with a net moment it grows with the cell
T (K)  m, 480 spins  m, 1440 spins  m, 3840 spins  C (k_B a spin)  χ (μB/T a spin)  net moment / saturation  wavevector
0.863  0.596         0.649          0.673          1.20            0.424            0.006                    0 0.5 0
1.15   0.336         0.321          0.302          1.26            0.399            0.006                    0 0.5 0
1.52   0.338         0.241          0.212          0.88            0.462            0.008                    0.083 0.5 0
2      0.309         0.244          0.172          0.79            0.4              0.008                    0.417 0.5 0.25
2.5    0.325         0.229          0.163          0.62            0.367            0.009                    0.083 0.5 0.125

Peaks in that Monte Carlo, polymorph F2
spins  peak of m's variance (K)  maximum of smoothed C (K)  its height (k_B a spin)
480    0.93                      0.863 (the coldest run)    1.34
1440   1.07                      0.863 (the coldest run)    1.12
3840   1.07                      0.863 (the coldest run)    1.24
peak of m's variance for 8 sets of couplings drawn from the fit's errors, each cooled through half as many temperatures, 480 spins (K): 1.34, 0.99, 1.37, 1.38, 1.0, 0.99, 1.02, 1.35
their standard deviation (K): 0.19
m at the lowest temperature (0.863 K), from the smallest cell to the largest: 0.596, 0.649, 0.673
the largest cell's strongest wavevector at the 4 temperatures below the peak: 0 0.5 0 at 4
its highest m there: 0.673, too low to establish an order with one wavevector

The lowest order after its own relaxation in r²SCAN+U+D4, polymorph F2. A supercell has its own k-mesh, so this energy doesn't compare with the primitive cell's
state         atoms  volume (Å³ an atom)  space group  E (eV)        gap (eV)  moments (μB)
lowest order  112    12.991               P1           -175726.8539  2.263     F |m| 0.00 to 0.22 Mn +2.62,-3.29,+3.27,-2.62,+3.29,-3.27 Fe +3.93,-3.94,-3.93,+3.94



Our DFT code, the lowest of the runs with spin–orbit coupling, polymorph F2. Fully relativistic potentials give this energy a zero of its own.
r²SCAN+U gives a shell that isn't half full too little orbital moment, in an f shell by several times, so its orbital and total moments here are unreliable
Magnetization: |M| = 0.0000 μB,  M = (+0.0000, -0.0000, +0.0000) μB
E sigma→0 (E₀):  -175621.387384 eV
--- Hubbard shell moments (per corrected site; Tr N in electrons; μ in μ_B) ---
  shell 0 (Mn): Tr N=4.6584  μ_S=(+3.0311, -0.3311, -0.0067)  μ_L=(-0.0143, +0.0019, +0.0001)  μ=(+3.0168, -0.3292, -0.0066)
  shell 1 (Mn): Tr N=4.7621  μ_S=(-3.8744, +0.4232, +0.0084)  μ_L=(+0.0231, -0.0027, +0.0068)  μ=(-3.8514, +0.4206, +0.0152)
  shell 2 (Mn): Tr N=4.7645  μ_S=(+3.8860, -0.4245, -0.0088)  μ_L=(-0.0246, +0.0027, +0.0066)  μ=(+3.8614, -0.4218, -0.0022)
  shell 3 (Fe): Tr N=5.5746  μ_S=(+4.3207, -0.4720, -0.0096)  μ_L=(+0.0119, -0.0012, -0.0003)  μ=(+4.3325, -0.4732, -0.0099)
  shell 4 (Fe): Tr N=5.5816  μ_S=(-4.3201, +0.4719, +0.0096)  μ_L=(-0.0107, +0.0011, -0.0001)  μ=(-4.3308, +0.4730, +0.0094)
  (the other shells' lines are left out)

Our DFT code, high-frequency dielectric tensor by linear response in HSE06, polymorph F2, and the hybrid's share of exact exchange
  2.388    0.008   -0.002
  0.008    2.449   -0.011
 -0.002   -0.011    2.409
3 / trace = 3 / 7.247 = 0.414

On the structure relaxed in r2SCAN+EpsX+D4, polymorph F2 (112 atoms, P1, 12.389 Å³ an atom). The gaps are between the points of a coarse k-mesh, and so are upper limits
method and order                E (eV)         gap (eV)  net moment (μB)  moments (μB)
r2SCAN+EpsX+D4, lowest order    -175654.18133  7.15      0.0              F |m| 0.00 to 0.19 Mn +2.48,-3.24,+3.31,-2.48,+3.24,-3.31 Fe +4.05,-4.05,-4.05,+4.05
r2SCAN+EpsX+D4, parallel spins  -175654.15075  6.973     42.0             F |m| 0.00 to 0.19 Mn +2.48,+3.24,+3.31,+2.48,+3.24,+3.31 Fe +4.06,+4.05,+4.06,+4.05
HSE06+D4, lowest order          -175415.67138  3.679     0.0              F |m| 0.00 to 0.24 Mn +2.39,-3.16,+3.24,-2.39,+3.16,-3.24 Fe +3.90,-3.89,-3.90,+3.89

The lowest order's own cell after that relaxation, and its moments over 0.3 μB, polymorph F2
a =  -3.5601  -0.0369  -9.1388  (Å; length 9.808)
b =   7.5908  -9.9011  -0.0300  (Å; length 12.476)
c =  -7.7123  -9.8481   0.1555  (Å; length 12.510)
element  fractional position   moment (μB)
Mn       0.0779 0.4951 0.8693  +2.48
Mn       0.0067 0.7964 0.1970  -3.24
Mn       0.5031 0.2902 0.2149  +3.31
Fe       0.9103 0.6000 0.0318  +4.05
Fe       0.3977 0.6969 0.1664  -4.05
Mn       0.0779 0.9951 0.3693  -2.48
Mn       0.0067 0.2964 0.6970  +3.24
Mn       0.5031 0.7902 0.7149  -3.31
Fe       0.9103 0.1000 0.5318  -4.05
Fe       0.3977 0.1969 0.6664  +4.05

### Limits

An order is the lowest only among the collinear ones that were tried, and on the one state of the open shells that they started from. Any temperature is for classical spins with fitted couplings. For an open f shell that isn't half filled, those leave out the shell's large anisotropy, and the temperature is no prediction.

## Charges and bonding of Zr2Ti2Mn3Fe2Sn3F44 in polymorph F2

Values are weighted means over 2 orderings of this polymorph, ordering F2-70 (P1) (79%) and ordering F2-1 (P1) (16%), which together stand for 95% of its weight at 300 K. Each one's share includes the orderings that it stands for, which have no DFT of their own.

Bader's analysis divides space at the surfaces across which the electron density has no gradient, so that each nucleus has a basin. The basins were found in the density of all electrons, rebuilt from the projector-augmented waves, with the weights of Yu and Trinkle in critic2. The smooth valence density was then added up in them, since a grid can't resolve the cusps at the nuclei.

### Ordering F2-70 (P1)

The cell has 56 atoms, and these vectors in Å, which fix the axes x, y and z and all fractional coordinates: a₁ = (7.6299, -0.0003, 0.0009); a₂ = (3.6466, 9.1595, 0.0015); a₃ = (0.0072, 0.1008, 10.0970). The density is that of r²SCAN+rVV10 in VASP at 600 eV, on a 3×2×2 mesh of k-points, and is tabulated on a grid of 128×180×180 points. A Hubbard U − J of 4 eV on the d shell of Mn and 4 eV on the d shell of Fe is added, as calculated in VASP for this composition, chosen within the range tried to match half of HSE06's gap, and the structure is kept as it was relaxed, without a U and with the relaxation's own spins. The spins are parallel, as in the relaxation, which need not be the lowest order.

```
       N       E                     dE             d eps       ncg     rms          rms(c)
DAV:   1     0.147840658651E+05    0.14784E+05   -0.19006E+05 18328   0.669E+03
DAV:   2     0.550241908764E+04   -0.92816E+04   -0.81434E+04 11992   0.182E+03
DAV:   3     0.978132677569E+03   -0.45243E+04   -0.41936E+04 15648   0.890E+02
DAV:   4    -0.343574739491E+03   -0.13217E+04   -0.11895E+04 18792   0.608E+02
DAV:   5    -0.653403880119E+03   -0.30983E+03   -0.29280E+03 18756   0.449E+02
DAV:   6    -0.740969613931E+03   -0.87566E+02   -0.84224E+02 19184   0.239E+02    0.669E+01
DAV:   7    -0.525688849591E+03    0.21528E+03   -0.37758E+02 18848   0.185E+02    0.453E+01
DAV:   8    -0.516928682321E+03    0.87602E+01   -0.12702E+02 19168   0.111E+02    0.314E+01
DAV:   9    -0.515118589225E+03    0.18101E+01   -0.55516E+01 19168   0.854E+01    0.226E+01
DAV:  10    -0.516373816809E+03   -0.12552E+01   -0.23327E+01 19200   0.514E+01    0.171E+01
DAV:  11    -0.517247604947E+03   -0.87379E+00   -0.10447E+01 18016   0.437E+01    0.662E+00
DAV:  12    -0.517772794539E+03   -0.52519E+00   -0.48404E+00 19152   0.211E+01    0.508E+00
DAV:  13    -0.517751972027E+03    0.20823E-01   -0.14544E+00 18488   0.174E+01    0.300E+00
DAV:  14    -0.517773996375E+03   -0.22024E-01   -0.43280E-01 18904   0.771E+00    0.207E+00
DAV:  15    -0.517772520786E+03    0.14756E-02   -0.17720E-01 19064   0.422E+00    0.119E+00
DAV:  16    -0.517773645672E+03   -0.11249E-02   -0.72107E-02 17808   0.262E+00    0.687E-01
DAV:  17    -0.517775503693E+03   -0.18580E-02   -0.29737E-02 19112   0.203E+00    0.342E-01
DAV:  18    -0.517775550737E+03   -0.47044E-04   -0.12865E-02 18072   0.120E+00    0.241E-01
DAV:  19    -0.517775815736E+03   -0.26500E-03   -0.43041E-03 19104   0.638E-01    0.115E-01
DAV:  20    -0.517775888467E+03   -0.72731E-04   -0.12970E-03 18668   0.469E-01    0.109E-01
DAV:  21    -0.517775928033E+03   -0.39566E-04   -0.53251E-04 16624   0.244E-01    0.319E-02
DAV:  22    -0.517775934022E+03   -0.59895E-05   -0.19149E-04 12816   0.158E-01    0.179E-02
DAV:  23    -0.517775935843E+03   -0.18202E-05   -0.55985E-05  9376   0.798E-02
   1 F= -.51777594E+03 E0= -.51777594E+03  d E =-.137557E-59  mag=    21.0000
```

This is critic2's table, with the atoms in order of atomic number. Volumes are in bohr³, each of 0.14818 Å³. The last column has the valence electrons in each basin, and the columns cp, ncp and mult, which label the sites, aren't used. Nor are Pop and Lap, the sums of the whole density and its Laplacian, which the cusps spoil.

```
* Integrated atomic properties
# Integrable properties 1 to 4
# Id   cp   ncp   Name  Z   mult     Volume            Pop             Lap          electrons
  1    1    1      F    9   --   9.01778364E+01  9.65750004E+00 -1.37597123E-01  7.68685438E+00
  2    2    2      F    9   --   9.59634741E+01  9.85867637E+00  3.03964461E-01  7.72957466E+00
  3    3    3      F    9   --   9.50414585E+01  9.86527174E+00  7.79240148E-02  7.73722739E+00
  4    4    4      F    9   --   9.50716397E+01  9.74621420E+00 -4.52470352E-01  7.73742473E+00
  5    5    5      F    9   --   9.09622574E+01  9.69714553E+00  2.27499369E-01  7.67043734E+00
  6    6    6      F    9   --   9.73290685E+01  9.71272666E+00 -1.14001999E-01  7.72075338E+00
  7    7    7      F    9   --   9.41343869E+01  9.78755733E+00  5.08286892E-01  7.73944279E+00
  8    8    8      F    9   --   9.60521204E+01  9.70252819E+00 -2.37421491E-01  7.74124232E+00
  9    9    9      F    9   --   1.06733427E+02  9.54068349E+00 -3.42999106E-01  7.57887541E+00
  10   10   10     F    9   --   1.02401333E+02  9.63923658E+00 -2.47955806E-01  7.66843371E+00
  11   11   11     F    9   --   9.91456364E+01  9.70430716E+00  1.55839575E-01  7.67032067E+00
  12   12   12     F    9   --   1.10180492E+02  9.57639894E+00  1.41164528E+00  7.61304892E+00
  13   13   13     F    9   --   1.07145631E+02  9.51536390E+00 -1.61345527E-01  7.55298623E+00
  14   14   14     F    9   --   1.06768761E+02  9.63594405E+00  9.13082180E-02  7.66174443E+00
  15   15   15     F    9   --   1.03675757E+02  9.76385490E+00  7.63361274E-02  7.67461638E+00
  16   16   16     F    9   --   1.08103007E+02  9.59960256E+00  2.60142832E-01  7.61020396E+00
  17   17   17     F    9   --   8.47470095E+01  9.65706577E+00  5.10029515E-01  7.69243435E+00
  18   18   18     F    9   --   8.69156071E+01  9.70535186E+00  5.80087995E+00  7.71968523E+00
  19   19   19     F    9   --   8.31289393E+01  9.73831299E+00 -1.34583440E+00  7.66738229E+00
  20   20   20     F    9   --   8.89875735E+01  9.68545361E+00  2.13359811E+00  7.72056409E+00
  21   21   21     F    9   --   8.60744897E+01  9.68962093E+00 -3.32158166E-01  7.67409779E+00
  22   22   22     F    9   --   9.28615376E+01  9.69951629E+00  7.67621642E-01  7.72935089E+00
  23   23   23     F    9   --   8.67690642E+01  9.66035938E+00  4.25274464E-01  7.69541442E+00
  24   24   24     F    9   --   8.89329530E+01  9.76923398E+00 -1.11443674E+00  7.72949541E+00
  25   25   25     F    9   --   8.76760318E+01  9.69692954E+00  1.32016209E-01  7.69050126E+00
  26   26   26     F    9   --   9.39430223E+01  9.58860939E+00  5.05313079E-01  7.61543235E+00
  27   27   27     F    9   --   9.08822390E+01  9.70109924E+00  1.69860269E-01  7.72661359E+00
  28   28   28     F    9   --   8.65955401E+01  9.72064675E+00  3.45760360E-01  7.72947140E+00
  29   29   29     F    9   --   8.58733515E+01  9.75587127E+00  1.40883076E-01  7.72947444E+00
  30   30   30     F    9   --   9.26161377E+01  9.70518500E+00  3.75245435E-01  7.73326893E+00
  31   31   31     F    9   --   9.03930118E+01  9.70931801E+00 -2.00667905E+00  7.70938129E+00
  32   32   32     F    9   --   8.55290383E+01  9.72237336E+00  8.53042426E-02  7.68025545E+00
  33   33   33     F    9   --   8.70460162E+01  9.69123507E+00 -4.27303383E-02  7.71439703E+00
  34   34   34     F    9   --   9.71415068E+01  9.68628387E+00 -6.09127687E-01  7.68170153E+00
  35   35   35     F    9   --   9.78540120E+01  9.69063064E+00 -1.45545765E-02  7.69498837E+00
  36   36   36     F    9   --   8.47989970E+01  9.83142826E+00  5.03812292E-02  7.71018846E+00
  37   37   37     F    9   --   8.58093521E+01  9.73237919E+00  1.16755059E+00  7.70378513E+00
  38   38   38     F    9   --   9.46628277E+01  9.63082148E+00  1.15938869E-01  7.64391227E+00
  39   39   39     F    9   --   9.93959174E+01  9.64281740E+00 -4.52491229E-01  7.66121829E+00
  40   40   40     F    9   --   8.47848656E+01  9.67896651E+00  2.57183395E-02  7.70626873E+00
  41   41   41     F    9   --   9.63111497E+01  9.68145100E+00 -1.21345185E+00  7.70412628E+00
  42   42   42     F    9   --   9.50100595E+01  9.70246950E+00  3.29382236E-01  7.73326870E+00
  43   43   43     F    9   --   9.32339199E+01  9.68583464E+00 -6.56302387E-01  7.70366728E+00
  44   44   44     F    9   --   9.46122677E+01  9.72702497E+00  1.69067573E+00  7.73418617E+00
  45   45   45     Ti   22  --   4.48657202E+01  1.92831104E+01  1.38816671E+00  9.43854248E+00
  46   46   46     Ti   22  --   4.40612726E+01  1.89826165E+01 -5.60292572E-01  9.45888147E+00
  47   47   47     Mn   25  --   5.05148993E+01  2.23499397E+01 -1.39136784E-01  1.29031086E+01
  48   48   48     Mn   25  --   4.17760024E+01  2.17916008E+01  1.04281298E+00  1.26740992E+01
  49   49   49     Mn   25  --   5.13302207E+01  2.50781755E+01 -7.20172355E+00  1.29063192E+01
  50   50   50     Fe   26  --   4.81395702E+01  2.29989935E+01  6.34548881E-01  1.37812581E+01
  51   51   51     Fe   26  --   4.89360939E+01  2.28486633E+01  7.70575276E-01  1.37810550E+01
  52   52   52     Zr   40  --   6.30248818E+01  3.56418723E+01 -9.55322518E-02  9.09859606E+00
  53   53   53     Zr   40  --   6.35334233E+01  3.76849791E+01 -8.58760385E-01  9.09673787E+00
  54   54   54     Sn   50  --   6.10552232E+01  4.60688011E+01 -1.51565784E-02  1.11500833E+01
  55   55   55     Sn   50  --   6.06526627E+01  4.54804461E+01  2.00874805E-01  1.11525349E+01
  56   56   56     Sn   50  --   6.25993565E+01  4.55022370E+01 -3.56919882E+00  1.11310659E+01
------------------------------------------------------------------------------------------------
  Sum                            4.76196205E+03  7.90300737E+02 -1.28834721E-11  4.75000000E+02
```

critic2 took 15.9 s, reading the grids included, with 16 threads (AMD EPYC).

The basins hold 475.000 of the cell's 475 valence electrons, and fill 705.65 of its 705.65 Å³. An atom's charge is the valence count that the calculation gives it, less the electrons N in its basin. Its radius is that of a sphere of the basin's volume.

The moments are sums of VASP's spin density in soft-edged spheres round the atoms, as large as can be without overlapping (radii F 0.78 Å, Mn 0.78 Å, Fe 0.83 Å). They miss the spin between the spheres, so they can lie below VASP's projected moments.

| Site | Atoms | Fractional position | Valence | N | Charge (e) | Volume (Å³) | Radius (Å) | Moment in a sphere (μB) |
| --- | --- | --- | --- | --- | --- | --- | --- | --- |
| Zr1 | 1 | 0.848 0.144 0.381 | 12 | 9.099 | +2.901 | 9.34 | 1.31 | 0.00 |
| Zr2 | 1 | 0.342 0.650 0.115 | 12 | 9.097 | +2.903 | 9.41 | 1.31 | 0.00 |
| Ti1 | 1 | 0.911 0.007 0.000 | 12 | 9.438 | +2.562 | 6.65 | 1.17 | +0.01 |
| Ti2 | 1 | 0.387 0.067 0.359 | 12 | 9.459 | +2.541 | 6.53 | 1.16 | +0.01 |
| Mn1 | 1 | 0.450 0.910 0.634 | 15 | 12.903 | +2.097 | 7.49 | 1.21 | +3.20 |
| Mn2 | 1 | 0.940 0.430 0.864 | 15 | 12.674 | +2.326 | 6.19 | 1.14 | +2.51 |
| Mn3 | 1 | 0.876 0.584 0.132 | 15 | 12.906 | +2.094 | 7.61 | 1.22 | +3.20 |
| Fe1 | 1 | 0.923 0.491 0.497 | 16 | 13.781 | +2.219 | 7.13 | 1.19 | +4.08 |
| Fe2 | 1 | 0.410 0.004 0.992 | 16 | 13.781 | +2.219 | 7.25 | 1.20 | +4.08 |
| Sn1 | 1 | 0.474 0.362 0.893 | 14 | 11.150 | +2.850 | 9.05 | 1.29 | 0.00 |
| Sn2 | 1 | 0.979 0.853 0.603 | 14 | 11.152 | +2.848 | 8.99 | 1.29 | 0.00 |
| Sn3 | 1 | 0.417 0.497 0.501 | 14 | 11.131 | +2.869 | 9.28 | 1.30 | 0.00 |
| F1 | 1 | 0.431 0.002 0.186 | 7 | 7.687 | -0.687 | 13.36 | 1.47 | +0.04 |
| F2 | 1 | 0.953 0.489 0.316 | 7 | 7.730 | -0.730 | 14.22 | 1.50 | +0.15 |
| F3 | 1 | 0.429 0.805 0.010 | 7 | 7.737 | -0.737 | 14.08 | 1.50 | +0.08 |
| F4 | 1 | 0.384 0.205 0.992 | 7 | 7.737 | -0.737 | 14.09 | 1.50 | +0.08 |
| F5 | 1 | 0.898 0.488 0.691 | 7 | 7.670 | -0.670 | 13.48 | 1.48 | +0.05 |
| F6 | 1 | 0.387 0.005 0.811 | 7 | 7.721 | -0.721 | 14.42 | 1.51 | +0.14 |
| F7 | 1 | 0.900 0.689 0.512 | 7 | 7.739 | -0.739 | 13.95 | 1.49 | +0.08 |
| F8 | 1 | 0.940 0.291 0.491 | 7 | 7.741 | -0.741 | 14.23 | 1.50 | +0.07 |
| F9 | 1 | 0.309 0.254 0.320 | 7 | 7.579 | -0.579 | 15.82 | 1.56 | 0.00 |
| F10 | 1 | 0.770 0.304 0.260 | 7 | 7.668 | -0.668 | 15.17 | 1.54 | 0.00 |
| F11 | 1 | 0.271 0.800 0.245 | 7 | 7.670 | -0.670 | 14.69 | 1.52 | 0.00 |
| F12 | 1 | 0.802 0.758 0.197 | 7 | 7.613 | -0.613 | 16.33 | 1.57 | 0.00 |
| F13 | 1 | 0.019 0.249 0.820 | 7 | 7.553 | -0.553 | 15.88 | 1.56 | +0.04 |
| F14 | 1 | 0.548 0.214 0.764 | 7 | 7.662 | -0.662 | 15.82 | 1.56 | 0.00 |
| F15 | 1 | 0.061 0.717 0.744 | 7 | 7.675 | -0.675 | 15.36 | 1.54 | 0.00 |
| F16 | 1 | 0.520 0.734 0.695 | 7 | 7.610 | -0.610 | 16.02 | 1.56 | 0.00 |
| F17 | 1 | 0.637 0.058 0.363 | 7 | 7.692 | -0.692 | 12.56 | 1.44 | 0.00 |
| F18 | 1 | 0.130 0.568 0.124 | 7 | 7.720 | -0.720 | 12.88 | 1.45 | +0.01 |
| F19 | 1 | 0.696 0.440 0.872 | 7 | 7.667 | -0.667 | 12.32 | 1.43 | 0.00 |
| F20 | 1 | 0.628 0.584 0.147 | 7 | 7.721 | -0.721 | 13.19 | 1.47 | +0.01 |
| F21 | 1 | 0.182 0.427 0.851 | 7 | 7.674 | -0.674 | 12.75 | 1.45 | +0.01 |
| F22 | 1 | 0.705 0.907 0.652 | 7 | 7.729 | -0.729 | 13.76 | 1.49 | +0.02 |
| F23 | 1 | 0.137 0.076 0.348 | 7 | 7.695 | -0.695 | 12.86 | 1.45 | 0.00 |
| F24 | 1 | 0.186 0.933 0.627 | 7 | 7.729 | -0.729 | 13.18 | 1.47 | +0.02 |
| F25 | 1 | 0.077 0.814 0.029 | 7 | 7.691 | -0.691 | 12.99 | 1.46 | 0.00 |
| F26 | 1 | 0.939 0.987 0.825 | 7 | 7.615 | -0.615 | 13.92 | 1.49 | 0.00 |
| F27 | 1 | 0.449 0.475 0.693 | 7 | 7.727 | -0.727 | 13.47 | 1.48 | 0.00 |
| F28 | 1 | 0.588 0.293 0.476 | 7 | 7.729 | -0.729 | 12.83 | 1.45 | 0.00 |
| F29 | 1 | 0.244 0.699 0.515 | 7 | 7.729 | -0.729 | 12.73 | 1.45 | 0.00 |
| F30 | 1 | 0.382 0.525 0.308 | 7 | 7.733 | -0.733 | 13.72 | 1.49 | 0.00 |
| F31 | 1 | 0.885 0.037 0.188 | 7 | 7.709 | -0.709 | 13.39 | 1.47 | 0.00 |
| F32 | 1 | 0.743 0.199 0.982 | 7 | 7.680 | -0.680 | 12.67 | 1.45 | 0.00 |
| F33 | 1 | 0.852 0.081 0.580 | 7 | 7.714 | -0.714 | 12.90 | 1.45 | 0.00 |
| F34 | 1 | 0.369 0.101 0.548 | 7 | 7.682 | -0.682 | 14.39 | 1.51 | -0.01 |
| F35 | 1 | 0.478 0.874 0.432 | 7 | 7.695 | -0.695 | 14.50 | 1.51 | +0.03 |
| F36 | 1 | 0.970 0.905 0.411 | 7 | 7.710 | -0.710 | 12.57 | 1.44 | 0.00 |
| F37 | 1 | 0.470 0.409 0.084 | 7 | 7.704 | -0.704 | 12.72 | 1.45 | 0.00 |
| F38 | 1 | 0.965 0.392 0.044 | 7 | 7.644 | -0.644 | 14.03 | 1.50 | -0.01 |
| F39 | 1 | 0.854 0.619 0.923 | 7 | 7.661 | -0.661 | 14.73 | 1.52 | +0.05 |
| F40 | 1 | 0.357 0.587 0.915 | 7 | 7.706 | -0.706 | 12.56 | 1.44 | 0.00 |
| F41 | 1 | 0.692 0.954 0.993 | 7 | 7.704 | -0.704 | 14.27 | 1.50 | +0.05 |
| F42 | 1 | 0.199 0.433 0.525 | 7 | 7.733 | -0.733 | 14.08 | 1.50 | +0.05 |
| F43 | 1 | 0.131 0.058 0.018 | 7 | 7.704 | -0.704 | 13.82 | 1.49 | +0.05 |
| F44 | 1 | 0.644 0.551 0.483 | 7 | 7.734 | -0.734 | 14.02 | 1.50 | +0.05 |

For an error bar the charges were found again in r²SCAN+U with lighter settings: 500 eV, a 1×1×1 mesh, a grid of 108×144×144 points and no rVV10.

```
* Integrated atomic properties
# Integrable properties 1 to 4
# Id   cp   ncp   Name  Z   mult     Volume            Pop             Lap          electrons
  1    1    1      F    9   --   8.96647677E+01  9.64918453E+00  2.24668649E-01  7.68441264E+00
  2    2    2      F    9   --   9.57603378E+01  9.66622713E+00 -2.09674131E-01  7.72731334E+00
  3    3    3      F    9   --   9.49923343E+01  9.67348145E+00  1.03941499E+00  7.73642101E+00
  4    4    4      F    9   --   9.49196773E+01  9.71061514E+00  9.61102000E-01  7.73559210E+00
  5    5    5      F    9   --   9.04615841E+01  9.62360219E+00 -8.62657825E-05  7.66846500E+00
  6    6    6      F    9   --   9.69919382E+01  9.70098490E+00 -2.23151183E-01  7.71703903E+00
  7    7    7      F    9   --   9.40770208E+01  9.71363158E+00  4.30661381E-01  7.73966564E+00
  8    8    8      F    9   --   9.60158532E+01  9.70192954E+00  1.54359726E-01  7.74168776E+00
  9    9    9      F    9   --   1.06448700E+02  9.55592401E+00  3.19631514E-01  7.57564873E+00
  10   10   10     F    9   --   1.02371818E+02  9.64017685E+00  1.37132683E-01  7.66698181E+00
  11   11   11     F    9   --   9.90723760E+01  9.65921119E+00 -2.98842410E-01  7.66904072E+00
  12   12   12     F    9   --   1.09798723E+02  9.55819943E+00  3.85878921E-03  7.60840017E+00
  13   13   13     F    9   --   1.06816682E+02  9.79685531E+00  5.93765595E-01  7.55117490E+00
  14   14   14     F    9   --   1.06635638E+02  9.80108657E+00 -1.70727112E-02  7.65738093E+00
  15   15   15     F    9   --   1.03373723E+02  9.68307612E+00  3.18446608E-01  7.67182846E+00
  16   16   16     F    9   --   1.07363042E+02  9.66007187E+00 -6.35705194E-02  7.60454223E+00
  17   17   17     F    9   --   8.55615117E+01  9.67809637E+00 -5.09702578E-01  7.69560518E+00
  18   18   18     F    9   --   8.73816011E+01  9.83152635E+00 -5.37155755E-01  7.72226104E+00
  19   19   19     F    9   --   8.40437354E+01  9.61452177E+00 -1.33578030E+00  7.67270947E+00
  20   20   20     F    9   --   8.94763219E+01  9.91497137E+00  2.07700701E+00  7.72252527E+00
  21   21   21     F    9   --   8.65724910E+01  9.60062593E+00  1.60672045E+00  7.67846887E+00
  22   22   22     F    9   --   9.33893140E+01  9.76837687E+00 -1.16934706E-01  7.73302980E+00
  23   23   23     F    9   --   8.72581630E+01  9.78560138E+00  1.70977204E+00  7.69738495E+00
  24   24   24     F    9   --   8.93288113E+01  9.70330441E+00  1.51415189E+00  7.73303509E+00
  25   25   25     F    9   --   8.77814861E+01  9.70323879E+00 -1.23525755E-01  7.69182615E+00
  26   26   26     F    9   --   9.36139773E+01  9.59151437E+00 -6.06013831E-01  7.61331706E+00
  27   27   27     F    9   --   9.05337990E+01  9.67786154E+00  5.84045692E-01  7.72453036E+00
  28   28   28     F    9   --   8.69694672E+01  9.65425917E+00 -4.92344830E-01  7.73151312E+00
  29   29   29     F    9   --   8.62360490E+01  9.70580454E+00  6.67083925E-01  7.73057693E+00
  30   30   30     F    9   --   9.23618522E+01  9.68944359E+00  1.21726217E+00  7.73267393E+00
  31   31   31     F    9   --   8.99980319E+01  9.70671476E+00  3.77973535E-01  7.70998871E+00
  32   32   32     F    9   --   8.57422351E+01  9.64692314E+00  8.02334627E-01  7.68064689E+00
  33   33   33     F    9   --   8.65923844E+01  9.65552130E+00 -1.96627923E-01  7.71403326E+00
  34   34   34     F    9   --   9.68992116E+01  9.68811154E+00  1.34504481E-01  7.68025340E+00
  35   35   35     F    9   --   9.75686554E+01  9.66677349E+00 -3.36797606E-01  7.69391546E+00
  36   36   36     F    9   --   8.45493741E+01  9.73348957E+00 -5.95527592E-01  7.71039562E+00
  37   37   37     F    9   --   8.54896798E+01  9.81630139E+00  2.42581718E-01  7.70266178E+00
  38   38   38     F    9   --   9.44631424E+01  9.57612160E+00 -5.68660592E-01  7.64288176E+00
  39   39   39     F    9   --   9.92437222E+01  9.73876560E+00  5.02801770E-01  7.66146468E+00
  40   40   40     F    9   --   8.44657880E+01  9.64897850E+00 -6.47539024E-01  7.70396337E+00
  41   41   41     F    9   --   9.70694508E+01  9.73435252E+00  1.25927668E+00  7.70988942E+00
  42   42   42     F    9   --   9.51090561E+01  9.65143400E+00 -3.12020884E-01  7.73287829E+00
  43   43   43     F    9   --   9.34340100E+01  9.66955397E+00 -1.01156501E-01  7.70844804E+00
  44   44   44     F    9   --   9.47466802E+01  9.66171507E+00 -4.30178446E+00  7.73399792E+00
  45   45   45     Ti   22  --   4.48904879E+01  1.98180129E+01 -6.92551425E-01  9.44147772E+00
  46   46   46     Ti   22  --   4.41071574E+01  1.88448462E+01 -1.02571664E+00  9.46169324E+00
  47   47   47     Mn   25  --   5.05938854E+01  2.20567996E+01 -3.62638554E-02  1.29054147E+01
  48   48   48     Mn   25  --   4.18397318E+01  2.16340820E+01 -1.01659380E+00  1.26858943E+01
  49   49   49     Mn   25  --   5.13518952E+01  2.27375606E+01 -9.36254640E-01  1.29074116E+01
  50   50   50     Fe   26  --   4.82070199E+01  2.24911389E+01 -1.46824699E-01  1.37847600E+01
  51   51   51     Fe   26  --   4.89503082E+01  2.35157155E+01 -2.35956899E+00  1.37771424E+01
  52   52   52     Zr   40  --   6.29408184E+01  3.56004693E+01 -2.39481769E-01  9.09221061E+00
  53   53   53     Zr   40  --   6.35073798E+01  3.55565097E+01 -8.99854040E-01  9.09151639E+00
  54   54   54     Sn   50  --   6.11014954E+01  4.57344146E+01  1.89203503E-02  1.11482498E+01
  55   55   55     Sn   50  --   6.07281930E+01  4.57189313E+01 -7.82078899E-01  1.11511158E+01
  56   56   56     Sn   50  --   6.27856683E+01  4.56838291E+01  2.87581733E+00  1.11319327E+01
  57    --   --    ??   --  --   1.50848385E-01  3.60011863E-04  9.61316263E-04  3.60092006E-04
  58    --   --    ??   --  --   1.62944657E-01  3.56428874E-04 -4.50985848E-02  3.56231646E-04
------------------------------------------------------------------------------------------------
  Sum                            4.76196205E+03  7.85701187E+02 -1.19429466E-12  4.75000006E+02
```

critic2 took 7.7 s, reading the grids included, with 16 threads (AMD EPYC).

Then they were found with those settings in the hybrid HSE06, with no U.

```
       N       E                     dE             d eps       ncg     rms          rms(c)
DAV:   1    -0.433690747178E+03   -0.43369E+03   -0.74223E+00  2032   0.339E+01    0.253E+00
DAV:   2    -0.433761193331E+03   -0.70446E-01   -0.10567E+00  2176   0.752E+00    0.190E+00
DAV:   3    -0.433758438724E+03    0.27546E-02   -0.20603E-01  2176   0.360E+00    0.140E+00
DAV:   4    -0.433764376974E+03   -0.59382E-02   -0.55742E-02  2112   0.188E+00    0.106E+00
DAV:   5    -0.433765825196E+03   -0.14482E-02   -0.18605E-02  1824   0.105E+00    0.814E-01
DAV:   6    -0.433767343827E+03   -0.15186E-02   -0.56455E-03  1008   0.674E-01    0.628E-01
DAV:   7    -0.433768215370E+03   -0.87154E-03   -0.39267E-03   928   0.542E-01    0.484E-01
DAV:   8    -0.433769024308E+03   -0.80894E-03   -0.31540E-03   912   0.491E-01    0.379E-01
DAV:   9    -0.433769356733E+03   -0.33243E-03   -0.17017E-03   784   0.426E-01    0.294E-01
DAV:  10    -0.433769641722E+03   -0.28499E-03   -0.13853E-03   784   0.425E-01    0.230E-01
DAV:  11    -0.433769906424E+03   -0.26470E-03   -0.12296E-03   784   0.380E-01    0.179E-01
DAV:  12    -0.433770128572E+03   -0.22215E-03   -0.10029E-03   688   0.392E-01    0.139E-01
DAV:  13    -0.433770274623E+03   -0.14605E-03   -0.86089E-04   656   0.344E-01    0.106E-01
DAV:  14    -0.433770386816E+03   -0.11219E-03   -0.73536E-04   640   0.353E-01
   1 F= -.43377039E+03 E0= -.43377039E+03  d E =-.596478E-63  mag=    21.0000
```

```
* Integrated atomic properties
# Integrable properties 1 to 4
# Id   cp   ncp   Name  Z   mult     Volume            Pop             Lap          electrons
  1    1    1      F    9   --   8.96893994E+01  9.66101797E+00  2.13474712E-01  7.69664510E+00
  2    2    2      F    9   --   9.53775090E+01  9.65871483E+00 -1.92485995E-01  7.71956103E+00
  3    3    3      F    9   --   9.50048624E+01  9.67562737E+00  1.00730407E+00  7.73884818E+00
  4    4    4      F    9   --   9.48397630E+01  9.71041559E+00  1.03005614E+00  7.73534388E+00
  5    5    5      F    9   --   9.02683394E+01  9.62034311E+00  2.01259745E-02  7.66433392E+00
  6    6    6      F    9   --   9.66918908E+01  9.69339750E+00 -2.30135489E-01  7.70971960E+00
  7    7    7      F    9   --   9.40557140E+01  9.71270025E+00  4.68015233E-01  7.73863870E+00
  8    8    8      F    9   --   9.60180915E+01  9.70485571E+00  1.46608975E-01  7.74437461E+00
  9    9    9      F    9   --   1.07106329E+02  9.57889094E+00  2.58976289E-01  7.59896755E+00
  10   10   10     F    9   --   1.02732654E+02  9.65715776E+00  1.39112965E-01  7.68405181E+00
  11   11   11     F    9   --   9.93758706E+01  9.67568239E+00 -2.96646331E-01  7.68587229E+00
  12   12   12     F    9   --   1.09582496E+02  9.55010789E+00 -6.18620520E-02  7.60065055E+00
  13   13   13     F    9   --   1.06712205E+02  9.79018685E+00  5.77292893E-01  7.54385011E+00
  14   14   14     F    9   --   1.06791980E+02  9.80652242E+00 -3.99049994E-02  7.66254874E+00
  15   15   15     F    9   --   1.03515951E+02  9.68857842E+00  3.08544440E-01  7.67731604E+00
  16   16   16     F    9   --   1.07211096E+02  9.65005621E+00 -8.75601728E-02  7.59506194E+00
  17   17   17     F    9   --   8.56953834E+01  9.69336650E+00 -5.15747029E-01  7.71141273E+00
  18   18   18     F    9   --   8.73446464E+01  9.83500396E+00 -4.76886109E-01  7.72572568E+00
  19   19   19     F    9   --   8.39242793E+01  9.61378560E+00 -1.19461526E+00  7.67126014E+00
  20   20   20     F    9   --   8.96041551E+01  9.91842805E+00  1.98980943E+00  7.72605501E+00
  21   21   21     F    9   --   8.64769418E+01  9.59987902E+00  1.56359050E+00  7.67694906E+00
  22   22   22     F    9   --   9.33293651E+01  9.76910473E+00 -1.66574057E-01  7.73403378E+00
  23   23   23     F    9   --   8.73972815E+01  9.80055356E+00  1.67048979E+00  7.71287927E+00
  24   24   24     F    9   --   8.92147249E+01  9.70447875E+00  1.43792618E+00  7.73444107E+00
  25   25   25     F    9   --   8.79726864E+01  9.72069000E+00 -1.18026025E-01  7.70954202E+00
  26   26   26     F    9   --   9.39663600E+01  9.61301080E+00 -4.74407404E-01  7.63499882E+00
  27   27   27     F    9   --   9.05974042E+01  9.68321774E+00  6.14552439E-01  7.72953019E+00
  28   28   28     F    9   --   8.69829405E+01  9.66045144E+00 -4.70904659E-01  7.73768184E+00
  29   29   29     F    9   --   8.63095543E+01  9.71032335E+00  6.97950396E-01  7.73518141E+00
  30   30   30     F    9   --   9.24025030E+01  9.69569592E+00  1.23499310E+00  7.73903129E+00
  31   31   31     F    9   --   9.01152101E+01  9.72370640E+00  3.50233567E-01  7.72735979E+00
  32   32   32     F    9   --   8.59476400E+01  9.66362832E+00  8.15039508E-01  7.69736268E+00
  33   33   33     F    9   --   8.67358657E+01  9.66651966E+00 -2.15865502E-01  7.72515288E+00
  34   34   34     F    9   --   9.71072335E+01  9.70103334E+00  1.02008851E-01  7.69326901E+00
  35   35   35     F    9   --   9.78200484E+01  9.68128704E+00 -3.58570340E-01  7.70884509E+00
  36   36   36     F    9   --   8.46435981E+01  9.74142328E+00 -5.95873289E-01  7.71872331E+00
  37   37   37     F    9   --   8.55437822E+01  9.82385366E+00  2.55718301E-01  7.71020655E+00
  38   38   38     F    9   --   9.44305154E+01  9.57677485E+00 -6.35193546E-01  7.64266871E+00
  39   39   39     F    9   --   9.92608140E+01  9.73987407E+00  4.77463345E-01  7.66184458E+00
  40   40   40     F    9   --   8.46052658E+01  9.65943095E+00 -5.98337852E-01  7.71423974E+00
  41   41   41     F    9   --   9.71471916E+01  9.74411611E+00  1.13137092E+00  7.71995990E+00
  42   42   42     F    9   --   9.51199918E+01  9.65192913E+00 -4.38235122E-01  7.73301812E+00
  43   43   43     F    9   --   9.34716897E+01  9.67927105E+00  4.39066411E-02  7.71831312E+00
  44   44   44     F    9   --   9.47666639E+01  9.66216811E+00 -4.35111155E+00  7.73427327E+00
  45   45   45     Ti   22  --   4.42283965E+01  1.97322087E+01 -7.45475600E-01  9.35590855E+00
  46   46   46     Ti   22  --   4.34815360E+01  1.87607214E+01 -8.33417195E-01  9.37790351E+00
  47   47   47     Mn   25  --   5.09391791E+01  2.20692395E+01  6.85221920E-03  1.29175423E+01
  48   48   48     Mn   25  --   4.21736296E+01  2.16470946E+01 -9.67415859E-01  1.26983907E+01
  49   49   49     Mn   25  --   5.17383481E+01  2.27498886E+01 -8.07542852E-01  1.29192670E+01
  50   50   50     Fe   26  --   4.85169128E+01  2.25103768E+01 -1.54236930E-01  1.38035558E+01
  51   51   51     Fe   26  --   4.92460161E+01  2.35332865E+01 -2.27956379E+00  1.37944463E+01
  52   52   52     Zr   40  --   6.23511587E+01  3.55497719E+01 -2.26401585E-01  9.04200255E+00
  53   53   53     Zr   40  --   6.29245335E+01  3.55062844E+01 -9.69987763E-01  9.04159605E+00
  54   54   54     Sn   50  --   6.06716298E+01  4.57120995E+01 -1.83177843E-01  1.11258622E+01
  55   55   55     Sn   50  --   6.03153678E+01  4.56973713E+01 -7.37316929E-01  1.11296994E+01
  56   56   56     Sn   50  --   6.23148076E+01  4.56655134E+01  2.99156425E+00  1.11137725E+01
  57    --   --    ??   --  --   1.52647996E-01  3.14639241E-04 -1.29501993E-01  3.15625593E-04
------------------------------------------------------------------------------------------------
  Sum                            4.76196205E+03  7.85701432E+02 -8.73406902E-12  4.75000006E+02
```

The error bar is the root of the sum of the squares of the two changes in each element's mean. It covers the settings and the choice between these two functionals, and not the choice of how to divide space.

| Element | First run (e) | Lighter settings (e) | HSE06 (e) | ± |
| --- | --- | --- | --- | --- |
| Zr | +2.902 | +2.908 | +2.958 | 0.050 |
| Ti | +2.551 | +2.548 | +2.633 | 0.085 |
| Mn | +2.172 | +2.167 | +2.155 | 0.013 |
| Fe | +2.219 | +2.219 | +2.201 | 0.018 |
| Sn | +2.855 | +2.856 | +2.877 | 0.021 |
| F | -0.692 | -0.691 | -0.697 | 0.006 |

Hirshfeld's rule divides space otherwise. It shares the density at each point among the atoms in proportion to their free, neutral densities, and usually gives smaller charges. Here it was applied to the smooth valence density of the first run.

```
* Integrated atomic properties
# Integrable properties 1 to 4
# Id   cp   ncp   Name  Z   mult     Volume            Pop             Lap          electrons
  1    1    1      F    9   --   6.07928205E+01  9.13731932E+00 -2.15955953E+00  7.16819853E+00
  2    2    2      F    9   --   6.42432792E+01  9.33472577E+00 -2.07834245E+00  7.20881511E+00
  3    3    3      F    9   --   6.37379323E+01  9.33444740E+00 -2.20595512E+00  7.20800292E+00
  4    4    4      F    9   --   6.46847989E+01  9.21719892E+00 -2.11813642E+00  7.20868659E+00
  5    5    5      F    9   --   6.28976615E+01  9.18776820E+00 -2.06235768E+00  7.16440832E+00
  6    6    6      F    9   --   6.49458342E+01  9.18411035E+00 -2.08723871E+00  7.19558801E+00
  7    7    7      F    9   --   6.42034755E+01  9.25579516E+00 -2.13148925E+00  7.20800421E+00
  8    8    8      F    9   --   6.45388811E+01  9.17227241E+00 -2.18928018E+00  7.21252055E+00
  9    9    9      F    9   --   7.54732429E+01  9.15078618E+00 -1.61198574E+00  7.18894937E+00
  10   10   10     F    9   --   7.12303419E+01  9.20817803E+00 -1.82080369E+00  7.23642476E+00
  11   11   11     F    9   --   6.91191957E+01  9.26630001E+00 -1.86352324E+00  7.23135848E+00
  12   12   12     F    9   --   7.71420300E+01  9.16890191E+00 -1.57271574E+00  7.20828711E+00
  13   13   13     F    9   --   7.81459900E+01  9.14063386E+00 -1.47674521E+00  7.18119220E+00
  14   14   14     F    9   --   7.63764846E+01  9.19797660E+00 -1.65470282E+00  7.22017780E+00
  15   15   15     F    9   --   7.46167434E+01  9.32128182E+00 -1.67113016E+00  7.22844345E+00
  16   16   16     F    9   --   7.76923295E+01  9.20245974E+00 -1.53131665E+00  7.21584053E+00
  17   17   17     F    9   --   5.79953762E+01  9.13566638E+00 -2.28010980E+00  7.17098304E+00
  18   18   18     F    9   --   5.93242933E+01  9.17047849E+00 -2.26606177E+00  7.18600504E+00
  19   19   19     F    9   --   5.90438592E+01  9.22224181E+00 -2.14121186E+00  7.15156251E+00
  20   20   20     F    9   --   5.99893338E+01  9.14638549E+00 -2.27356882E+00  7.18268938E+00
  21   21   21     F    9   --   6.07168192E+01  9.17137644E+00 -2.13777543E+00  7.15598767E+00
  22   22   22     F    9   --   6.26393964E+01  9.15060974E+00 -2.22054664E+00  7.17930613E+00
  23   23   23     F    9   --   5.84084712E+01  9.13045958E+00 -2.31273855E+00  7.16544506E+00
  24   24   24     F    9   --   6.07990469E+01  9.22074498E+00 -2.23024738E+00  7.17996978E+00
  25   25   25     F    9   --   6.07254291E+01  9.19106090E+00 -2.18532321E+00  7.18477746E+00
  26   26   26     F    9   --   6.69659757E+01  9.15523051E+00 -1.82183555E+00  7.18180557E+00
  27   27   27     F    9   --   6.30327583E+01  9.17092741E+00 -2.11604017E+00  7.19254545E+00
  28   28   28     F    9   --   5.97684690E+01  9.16627433E+00 -2.30956540E+00  7.17226178E+00
  29   29   29     F    9   --   5.98919350E+01  9.20591440E+00 -2.23569764E+00  7.17543848E+00
  30   30   30     F    9   --   6.24833057E+01  9.15908618E+00 -2.23816181E+00  7.18439992E+00
  31   31   31     F    9   --   6.12375958E+01  9.19819102E+00 -2.18346322E+00  7.19840600E+00
  32   32   32     F    9   --   6.07544509E+01  9.23206684E+00 -2.07914933E+00  7.18916409E+00
  33   33   33     F    9   --   6.38524926E+01  9.18067170E+00 -2.11613398E+00  7.20195106E+00
  34   34   34     F    9   --   6.81442563E+01  9.17330375E+00 -2.08281133E+00  7.17010925E+00
  35   35   35     F    9   --   6.80828130E+01  9.19155011E+00 -2.02104834E+00  7.19687642E+00
  36   36   36     F    9   --   6.20149642E+01  9.31022565E+00 -2.13302669E+00  7.18644883E+00
  37   37   37     F    9   --   6.27614690E+01  9.21839407E+00 -2.09153871E+00  7.18716169E+00
  38   38   38     F    9   --   6.71661465E+01  9.12618072E+00 -2.01453943E+00  7.14204725E+00
  39   39   39     F    9   --   7.04388317E+01  9.15960257E+00 -1.91251675E+00  7.18051637E+00
  40   40   40     F    9   --   6.25728466E+01  9.16816477E+00 -2.11001367E+00  7.19346889E+00
  41   41   41     F    9   --   6.45994740E+01  9.16873735E+00 -2.11764494E+00  7.19271291E+00
  42   42   42     F    9   --   6.41913989E+01  9.15102160E+00 -2.20798307E+00  7.18064327E+00
  43   43   43     F    9   --   6.31365094E+01  9.17348186E+00 -2.12096989E+00  7.19264875E+00
  44   44   44     F    9   --   6.35548206E+01  9.17148800E+00 -2.22916725E+00  7.17746057E+00
  45   45   45     Ti   22  --   1.62883296E+02  2.11585156E+01  7.84737319E+00  1.13127265E+01
  46   46   46     Ti   22  --   1.61283737E+02  2.08400754E+01  7.76085948E+00  1.13157628E+01
  47   47   47     Mn   25  --   1.46923516E+02  2.39077244E+01  6.24135398E+00  1.44516349E+01
  48   48   48     Mn   25  --   1.34551948E+02  2.35246946E+01  6.83710731E+00  1.43943918E+01
  49   49   49     Mn   25  --   1.44888427E+02  2.66221542E+01  6.16973466E+00  1.44417489E+01
  50   50   50     Fe   26  --   1.38041028E+02  2.45342213E+01  6.07534892E+00  1.53056146E+01
  51   51   51     Fe   26  --   1.38249620E+02  2.43611371E+01  5.97547274E+00  1.52831763E+01
  52   52   52     Zr   40  --   1.86416459E+02  3.77920297E+01  9.49839414E+00  1.12494102E+01
  53   53   53     Zr   40  --   1.88917216E+02  3.98420485E+01  9.52979517E+00  1.12547805E+01
  54   54   54     Sn   50  --   1.60724674E+02  4.81204481E+01  8.24696021E+00  1.32186937E+01
  55   55   55     Sn   50  --   1.61072024E+02  4.75498244E+01  8.24617229E+00  1.32394233E+01
  56   56   56     Sn   50  --   1.73876525E+02  4.75481710E+01  7.99560110E+00  1.31949460E+01
------------------------------------------------------------------------------------------------
  Sum                            4.76196205E+03  7.90300737E+02  1.99224637E-10  4.75000000E+02
```

critic2 took 25.4 s, reading the grids included, with 16 threads (AMD EPYC).

| Element | Valence | Mean N | Hirshfeld charge (e) | Bader charge (e) |
| --- | --- | --- | --- | --- |
| Zr | 12 | 11.252 | +0.748 | +2.902 |
| Ti | 12 | 11.314 | +0.686 | +2.551 |
| Mn | 15 | 14.429 | +0.571 | +2.172 |
| Fe | 16 | 15.294 | +0.706 | +2.219 |
| Sn | 14 | 13.218 | +0.782 | +2.855 |
| F | 7 | 7.189 | -0.189 | -0.692 |

The nominal charges are oxidation states that were assumed with the composition, and not calculated, so they need not be this structure's. Against them the mean Bader charges are Zr +2.90 for +4 (73%), Ti +2.55 for +4 (64%), Mn +2.17 for +4 (54%), Fe +2.22 for +2 (111%), Sn +2.86 for +4 (71%) and F -0.69 for -1 (69%).

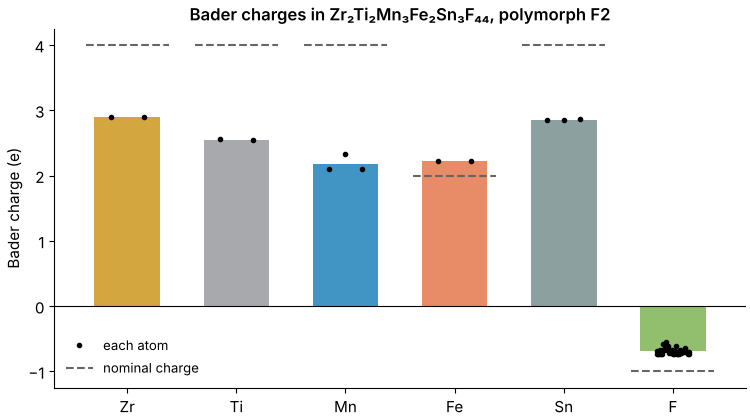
Ordering F2-70 (P1). The Bader charge of each atom (dots) and each element's mean (bars), with the assumed nominal charges (dashed).

Neighbours are pairs with no third atom in the sphere that they span, and within 1.2 times either atom's nearest distance, with each distance scaled by the two covalent radii. A contact with under a fifth of the density of the densest one between the same elements is left out, as is one whose line dips twice. Along each pair's straight line the density of all electrons was interpolated, and its least value found. That lies close to the bond critical point of an unbent bond. It is low where closed shells touch, and higher where electrons are shared. Its place divides the distance into two radii.

| Pair | Distance (Å) | In the cell | Least density (e/Å³) | First radius (Å) | Second radius (Å) |
| --- | --- | --- | --- | --- | --- |
| Ti2–F9 | 1.758 | 1 | 1.112 | 0.90 | 0.86 |
| Ti1–F26 | 1.783 | 1 | 1.019 | 0.91 | 0.87 |
| Ti2–F1 | 1.855 | 1 | 0.804 | 0.95 | 0.91 |
| Ti1–F32 | 1.861 | 1 | 0.804 | 0.95 | 0.91 |
| Ti2–F17 | 1.872 | 1 | 0.764 | 0.95 | 0.92 |
| Ti1–F25 | 1.880 | 1 | 0.759 | 0.96 | 0.92 |
| Ti2–F23 | 1.881 | 1 | 0.740 | 0.96 | 0.92 |
| Ti2–F35 | 1.907 | 1 | 0.732 | 0.97 | 0.93 |
| Ti1–F31 | 1.923 | 1 | 0.670 | 0.98 | 0.94 |
| Ti1–F41 | 1.927 | 1 | 0.664 | 0.98 | 0.94 |
| Ti1–F43 | 1.929 | 1 | 0.661 | 0.98 | 0.95 |
| Ti2–F34 | 1.936 | 1 | 0.669 | 0.97 | 0.97 |
| Mn1–F16 | 1.723 | 1 | 1.097 | 0.86 | 0.86 |
| Mn2–F13 | 1.725 | 1 | 1.131 | 0.86 | 0.86 |
| Mn3–F12 | 1.730 | 1 | 1.081 | 0.86 | 0.86 |
| Mn2–F5 | 1.824 | 1 | 0.790 | 0.89 | 0.93 |
| Mn2–F19 | 1.828 | 1 | 0.775 | 0.90 | 0.93 |
| Mn2–F39 | 1.833 | 1 | 0.821 | 0.92 | 0.92 |
| Mn2–F21 | 1.842 | 1 | 0.742 | 0.90 | 0.94 |
| Mn2–F38 | 1.857 | 1 | 0.749 | 0.91 | 0.95 |
| Mn3–F18 | 1.891 | 1 | 0.645 | 0.95 | 0.95 |
| Mn3–F20 | 1.892 | 1 | 0.642 | 0.95 | 0.95 |
| Mn1–F24 | 1.944 | 1 | 0.565 | 0.97 | 0.97 |
| Mn1–F34 | 1.945 | 1 | 0.547 | 0.95 | 0.99 |
| Mn1–F22 | 1.947 | 1 | 0.555 | 0.97 | 0.97 |
| Mn3–F38 | 1.974 | 1 | 0.508 | 0.97 | 1.01 |
| Mn1–F6 | 2.002 | 1 | 0.490 | 1.00 | 1.00 |
| Mn3–F2 | 2.054 | 1 | 0.433 | 1.03 | 1.03 |
| Mn3–F39 | 2.133 | 1 | 0.376 | 1.07 | 1.07 |
| Sn2–F15 | 1.890 | 1 | 0.926 | 0.98 | 0.91 |
| Sn1–F14 | 1.891 | 1 | 0.926 | 0.98 | 0.91 |
| Sn3–F29 | 1.948 | 1 | 0.775 | 1.01 | 0.94 |
| Sn3–F27 | 1.952 | 1 | 0.768 | 1.02 | 0.94 |
| Sn3–F28 | 1.965 | 1 | 0.740 | 1.02 | 0.94 |
| Sn3–F30 | 1.972 | 1 | 0.728 | 1.03 | 0.95 |
| Sn1–F37 | 1.982 | 1 | 0.731 | 1.03 | 0.95 |
| Sn2–F36 | 1.993 | 1 | 0.707 | 1.04 | 0.96 |
| Sn3–F44 | 2.002 | 1 | 0.671 | 1.04 | 0.96 |
| Sn3–F42 | 2.004 | 1 | 0.669 | 1.04 | 0.96 |
| Sn2–F22 | 2.020 | 1 | 0.638 | 1.05 | 0.97 |
| Sn2–F24 | 2.026 | 1 | 0.630 | 1.05 | 0.97 |
| Sn1–F40 | 2.078 | 1 | 0.572 | 1.06 | 1.02 |
| Sn2–F33 | 2.101 | 1 | 0.535 | 1.07 | 1.03 |
| Sn1–F21 | 2.116 | 1 | 0.483 | 1.10 | 1.02 |
| Sn1–F19 | 2.118 | 1 | 0.480 | 1.10 | 1.02 |
| Sn2–F7 | 2.134 | 1 | 0.475 | 1.09 | 1.05 |
| Sn1–F4 | 2.144 | 1 | 0.468 | 1.09 | 1.05 |
| Sn2–F29 | 2.218 | 1 | 0.371 | 1.13 | 1.09 |
| Sn1–F32 | 2.262 | 1 | 0.339 | 1.15 | 1.11 |
| Sn1–F27 | 2.277 | 1 | 0.321 | 1.16 | 1.12 |
| Fe2–F6 | 1.832 | 1 | 0.793 | 0.92 | 0.92 |
| Fe1–F2 | 1.840 | 1 | 0.780 | 0.92 | 0.92 |
| Fe1–F7 | 1.903 | 1 | 0.652 | 0.95 | 0.95 |
| Fe2–F4 | 1.916 | 1 | 0.633 | 0.96 | 0.96 |
| Fe2–F3 | 1.919 | 1 | 0.629 | 0.96 | 0.96 |
| Fe1–F8 | 1.929 | 1 | 0.614 | 0.96 | 0.96 |
| Fe1–F5 | 1.967 | 1 | 0.529 | 0.98 | 0.98 |
| Fe2–F1 | 1.968 | 1 | 0.531 | 0.98 | 0.98 |
| Fe1–F42 | 1.986 | 1 | 0.512 | 0.99 | 0.99 |
| Fe1–F44 | 1.986 | 1 | 0.510 | 0.99 | 0.99 |
| Fe2–F43 | 2.016 | 1 | 0.478 | 0.99 | 1.03 |
| Fe2–F41 | 2.021 | 1 | 0.471 | 0.99 | 1.03 |
| Zr2–F11 | 1.898 | 1 | 0.985 | 1.01 | 0.89 |
| Zr1–F10 | 1.901 | 1 | 0.979 | 1.01 | 0.89 |
| Zr2–F18 | 2.061 | 1 | 0.608 | 1.09 | 0.97 |
| Zr2–F20 | 2.062 | 1 | 0.602 | 1.09 | 0.97 |
| Zr1–F23 | 2.082 | 1 | 0.563 | 1.10 | 0.98 |
| Zr1–F17 | 2.092 | 1 | 0.550 | 1.11 | 0.98 |
| Zr1–F33 | 2.093 | 1 | 0.589 | 1.09 | 1.00 |
| Zr2–F40 | 2.115 | 1 | 0.553 | 1.10 | 1.02 |
| Zr1–F8 | 2.148 | 1 | 0.491 | 1.12 | 1.03 |
| Zr2–F3 | 2.152 | 1 | 0.483 | 1.12 | 1.03 |
| Zr1–F31 | 2.197 | 1 | 0.424 | 1.14 | 1.05 |
| Zr1–F36 | 2.209 | 1 | 0.434 | 1.15 | 1.06 |
| Zr1–F28 | 2.209 | 1 | 0.401 | 1.15 | 1.06 |
| Zr2–F25 | 2.238 | 1 | 0.376 | 1.16 | 1.07 |
| Zr2–F37 | 2.239 | 1 | 0.399 | 1.16 | 1.07 |
| Zr2–F30 | 2.254 | 1 | 0.353 | 1.17 | 1.08 |

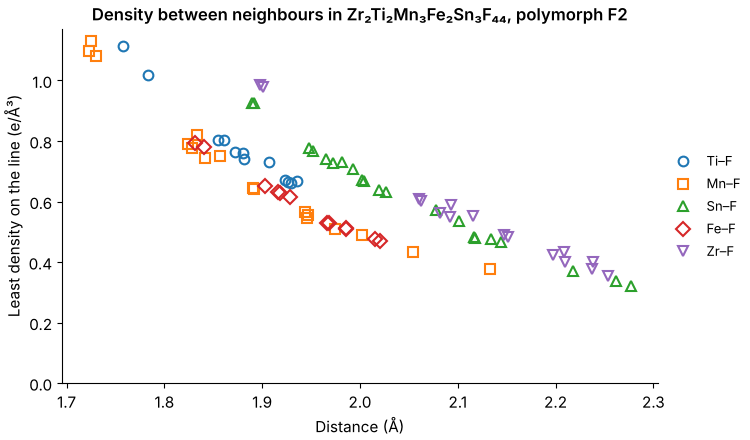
Ordering F2-70 (P1). The least electron density on the straight line between each pair of neighbours, against their distance.

This is the density in e/Å³ along the densest contact of each pair of elements, against the share of the way from the first atom to the second.

| Share | Ti–F, 1.76 Å | Mn–F, 1.73 Å | Sn–F, 1.89 Å | Fe–F, 1.83 Å | Zr–F, 1.90 Å |
| --- | --- | --- | --- | --- | --- |
| 0.15 | 18.8 | 23.2 | 39.3 | 28.6 | 54.4 |
| 0.20 | 10.5 | 16.1 | 24.6 | 19 | 13.9 |
| 0.25 | 7.94 | 10.3 | 15.1 | 10.6 | 6.36 |
| 0.30 | 5.27 | 5.78 | 7.79 | 5.3 | 4.24 |
| 0.35 | 3.23 | 3.16 | 3.83 | 2.64 | 2.87 |
| 0.40 | 1.99 | 1.85 | 1.98 | 1.42 | 1.9 |
| 0.45 | 1.35 | 1.29 | 1.2 | 0.922 | 1.3 |
| 0.50 | 1.12 | 1.13 | 0.944 | 0.793 | 1.02 |
| 0.55 | 1.19 | 1.25 | 0.971 | 0.898 | 1.01 |
| 0.60 | 1.54 | 1.62 | 1.22 | 1.23 | 1.24 |
| 0.65 | 2.21 | 2.27 | 1.73 | 1.83 | 1.77 |
| 0.70 | 3.31 | 3.33 | 2.6 | 2.84 | 2.7 |
| 0.75 | 5.05 | 4.98 | 4.03 | 4.47 | 4.25 |
| 0.80 | 7.6 | 7.32 | 6.25 | 6.95 | 6.69 |
| 0.85 | 10.9 | 10.3 | 9.24 | 10.2 | 10 |

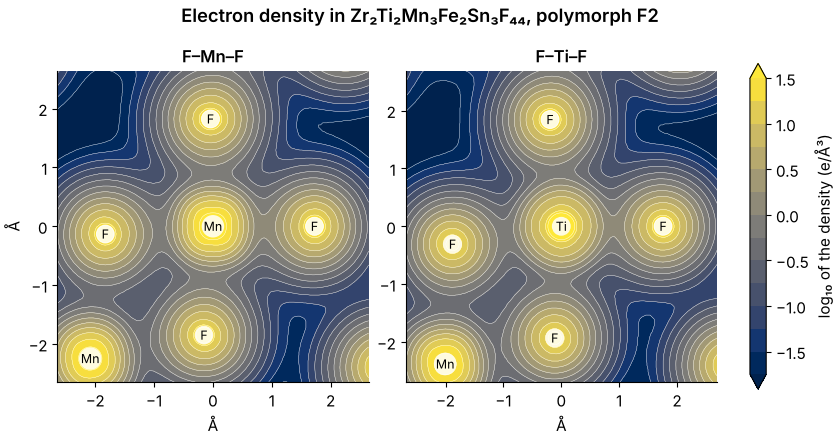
Ordering F2-70 (P1). The density of all electrons in planes through F–Mn–F and F–Ti–F, with contours a quarter of a decade apart. Atoms within 0.35 Å of a plane are labelled.

The electron localisation function, ELF, is near 1 where electrons pair, 0.5 in a uniform gas, and near 0 between closed shells. It was found from the smooth valence orbitals, as the mean of the two spins', on a grid of 48×60×64 points, so it is only qualitative near a nucleus, and means nothing inside the cores. These are its values along the same lines.

| Share | Ti–F | Mn–F | Sn–F | Fe–F | Zr–F |
| --- | --- | --- | --- | --- | --- |
| 0.25 | 0.82 | 0.65 | 0.02 | 0.68 | 0.84 |
| 0.30 | 0.81 | 0.58 | 0.07 | 0.59 | 0.85 |
| 0.35 | 0.70 | 0.44 | 0.14 | 0.40 | 0.80 |
| 0.40 | 0.48 | 0.28 | 0.21 | 0.22 | 0.63 |
| 0.45 | 0.26 | 0.18 | 0.25 | 0.13 | 0.39 |
| 0.50 | 0.21 | 0.23 | 0.29 | 0.18 | 0.25 |
| 0.55 | 0.34 | 0.41 | 0.40 | 0.36 | 0.28 |
| 0.60 | 0.58 | 0.64 | 0.58 | 0.59 | 0.48 |
| 0.65 | 0.75 | 0.78 | 0.73 | 0.77 | 0.70 |
| 0.70 | 0.80 | 0.79 | 0.78 | 0.82 | 0.80 |
| 0.75 | 0.78 | 0.74 | 0.76 | 0.80 | 0.80 |

| Pair | Mean ELF where the density is least |
| --- | --- |
| Ti–F | 0.17 |
| Mn–F | 0.15 |
| Sn–F | 0.21 |
| Fe–F | 0.16 |
| Zr–F | 0.15 |

Its maxima above 0.6 that lie over 0.45 Å from every nucleus mark bonding pairs, lone pairs, or the closed outer shell of an anion or a cation. One this close to a heavy atom can lie inside its core. In a void with almost no density the function is unreliable. Those over 0.5 Å beyond the nearest atom's covalent radius aren't listed. This is the highest beside each site.

| Nearest site | ELF | Fractional position | Distance (Å) | Next nearest | Its distance (Å) |
| --- | --- | --- | --- | --- | --- |
| Zr2 | 0.89 | 0.271 0.700 0.094 | 0.62 | F25 | 1.62 |
| Zr1 | 0.89 | 0.771 0.183 0.391 | 0.58 | F28 | 1.66 |
| F38 | 0.86 | 0.938 0.350 0.062 | 0.56 | Mn2 | 2.15 |
| F40 | 0.86 | 0.312 0.617 0.875 | 0.54 | F15 | 2.23 |
| F37 | 0.86 | 0.479 0.367 0.125 | 0.57 | Sn1 | 2.34 |
| F36 | 0.86 | 0.958 0.867 0.375 | 0.56 | Sn2 | 2.30 |
| F21 | 0.86 | 0.167 0.483 0.828 | 0.57 | Mn2 | 2.01 |
| F33 | 0.86 | 0.833 0.117 0.625 | 0.56 | F26 | 2.36 |
| F19 | 0.86 | 0.667 0.500 0.859 | 0.57 | Mn2 | 1.94 |
| F29 | 0.86 | 0.271 0.733 0.484 | 0.56 | Sn3 | 2.19 |
| F14 | 0.86 | 0.562 0.167 0.797 | 0.54 | Sn1 | 2.04 |
| F39 | 0.86 | 0.896 0.650 0.906 | 0.55 | Mn2 | 2.11 |
| F27 | 0.86 | 0.438 0.533 0.703 | 0.56 | Sn3 | 2.09 |
| F34 | 0.86 | 0.354 0.150 0.578 | 0.55 | Mn1 | 2.27 |
| F24 | 0.86 | 0.146 0.983 0.656 | 0.56 | Mn1 | 2.17 |
| F28 | 0.86 | 0.562 0.267 0.516 | 0.55 | Sn3 | 2.13 |
| F15 | 0.86 | 0.104 0.733 0.781 | 0.56 | Sn2 | 2.16 |
| F30 | 0.86 | 0.396 0.467 0.297 | 0.56 | Sn3 | 2.10 |
| F44 | 0.86 | 0.625 0.600 0.453 | 0.54 | Fe1 | 2.17 |
| F4 | 0.86 | 0.333 0.233 0.031 | 0.55 | Fe2 | 2.15 |
| F13 | 0.86 | 0.958 0.233 0.812 | 0.55 | Mn2 | 1.97 |
| F22 | 0.86 | 0.688 0.950 0.688 | 0.53 | Mn1 | 2.07 |
| F42 | 0.86 | 0.208 0.417 0.578 | 0.56 | Sn3 | 2.16 |
| F5 | 0.86 | 0.833 0.533 0.703 | 0.55 | Mn2 | 1.92 |
| F7 | 0.86 | 0.854 0.717 0.469 | 0.56 | Fe1 | 2.10 |
| F16 | 0.86 | 0.458 0.717 0.703 | 0.56 | Mn1 | 2.00 |
| F12 | 0.86 | 0.854 0.783 0.188 | 0.56 | Mn3 | 2.00 |
| F35 | 0.85 | 0.458 0.833 0.406 | 0.54 | Ti2 | 2.21 |
| F20 | 0.85 | 0.646 0.533 0.172 | 0.53 | Mn3 | 2.03 |
| F18 | 0.85 | 0.167 0.517 0.156 | 0.58 | Mn3 | 2.08 |
| F43 | 0.85 | 0.104 0.117 0.031 | 0.56 | Ti1 | 2.15 |
| F8 | 0.85 | 0.979 0.250 0.531 | 0.57 | F33 | 2.27 |
| F17 | 0.85 | 0.688 0.000 0.359 | 0.56 | F36 | 2.07 |
| F3 | 0.85 | 0.479 0.783 0.969 | 0.56 | Fe2 | 2.06 |
| F9 | 0.85 | 0.333 0.300 0.328 | 0.55 | Ti2 | 2.20 |
| F2 | 0.85 | 0.979 0.433 0.297 | 0.55 | Fe1 | 2.10 |
| F32 | 0.85 | 0.771 0.233 0.016 | 0.57 | Ti1 | 2.09 |
| F41 | 0.85 | 0.708 0.900 0.016 | 0.55 | Fe2 | 2.14 |
| F11 | 0.85 | 0.229 0.850 0.266 | 0.53 | F23 | 2.24 |
| F6 | 0.85 | 0.354 0.067 0.797 | 0.58 | Fe2 | 2.05 |
| F25 | 0.85 | 0.042 0.783 0.000 | 0.55 | Ti1 | 2.06 |
| F10 | 0.85 | 0.729 0.333 0.219 | 0.53 | F37 | 2.28 |
| Ti2 | 0.85 | 0.375 0.083 0.406 | 0.50 | F34 | 1.44 |
| F23 | 0.85 | 0.146 0.033 0.312 | 0.54 | Ti2 | 2.04 |
| F31 | 0.85 | 0.896 0.983 0.203 | 0.52 | Ti1 | 2.07 |
| F26 | 0.85 | 0.938 0.033 0.797 | 0.53 | Ti1 | 2.08 |
| F1 | 0.85 | 0.479 0.950 0.203 | 0.54 | Ti2 | 1.93 |
| Ti1 | 0.85 | 0.896 0.017 0.047 | 0.49 | F31 | 1.44 |
| Mn2 | 0.74 | 0.979 0.417 0.828 | 0.45 | F13 | 1.57 |
| Mn3 | 0.74 | 0.812 0.617 0.141 | 0.48 | F12 | 1.48 |
| Mn1 | 0.73 | 0.396 0.950 0.641 | 0.46 | F24 | 1.68 |

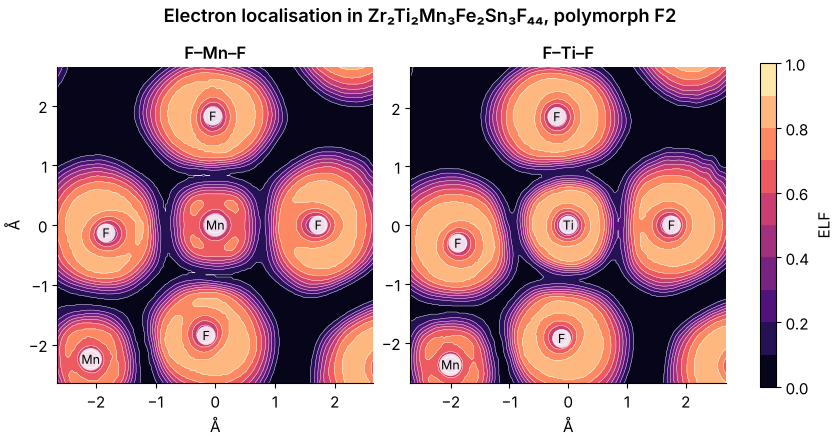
Ordering F2-70 (P1). The electron localisation function of the valence electrons in planes through F–Mn–F and F–Ti–F. Atoms within 0.35 Å of a plane are labelled, and values inside their cores mean nothing. Any specks or ragged edges where the density is low are numerical noise.

VASP averages an electron's electrostatic energy in the smooth density over a small sphere round each nucleus. Between atoms of one element, a lower energy tends to bind the core electrons more tightly. It isn't a core level, which also feels exchange and correlation, and the true shape of the atom's own shells inside its sphere. So calculated core levels can split by more or less. These are VASP's values in eV, with the atoms in order of atomic number.

```
 average (electrostatic) potential at core
       1-121.2518       2-119.9702       3-120.1987       4-120.2281       5-121.0370
       6-120.1705       7-120.2182       8-120.2846       9-120.4589      10-119.4770
      11-119.3915      12-119.3681      13-119.9634      14-119.3966      15-119.1326
      16-119.3939      17-121.2899      18-120.5594      19-121.0827      20-120.6171
      21-121.0578      22-120.3404      23-121.4181      24-120.2864      25-120.5228
      26-120.3925      27-120.3683      28-120.8541      29-120.6220      30-120.5156
      31-120.3176      32-120.5172      33-120.0765      34-120.8642      35-120.2866
      36-120.2017      37-120.2377      38-121.0817      39-120.1828      40-120.1911
      41-120.6177      42-120.9147      43-120.5752      44-120.9223      45-109.7229
      46-109.7964      47 -98.4346      48-100.9572      49 -98.5350      50 -97.8582
      51 -97.8788      52-113.0419      53-112.8972      54 -84.8189      55 -84.3890
      56 -84.7502
```

| Site | Energy at the core (eV) | Below the element's mean (eV) | Madelung potential of the Bader charges (V) | Of the nominal charges (V) |
| --- | --- | --- | --- | --- |
| Zr1 | -113.042 | +0.07 | -26.00 | -36.59 |
| Zr2 | -112.897 | -0.07 | -26.31 | -36.08 |
| Ti1 | -109.723 | -0.04 | -25.46 | -39.50 |
| Ti2 | -109.796 | +0.04 | -24.64 | -37.63 |
| Mn1 | -98.435 | -0.87 | -21.60 | -35.95 |
| Mn2 | -100.957 | +1.65 | -23.96 | -38.74 |
| Mn3 | -98.535 | -0.77 | -21.46 | -35.74 |
| Fe1 | -97.858 | -0.01 | -22.49 | -25.81 |
| Fe2 | -97.879 | +0.01 | -22.49 | -25.82 |
| Sn1 | -84.819 | +0.17 | -26.04 | -37.14 |
| Sn2 | -84.389 | -0.26 | -26.38 | -36.59 |
| Sn3 | -84.750 | +0.10 | -26.22 | -37.39 |
| F1 | -121.252 | +0.87 | +10.35 | +12.52 |
| F2 | -119.970 | -0.41 | +9.32 | +11.61 |
| F3 | -120.199 | -0.18 | +9.90 | +10.91 |
| F4 | -120.228 | -0.15 | +9.97 | +10.17 |
| F5 | -121.037 | +0.65 | +9.70 | +12.62 |
| F6 | -120.171 | -0.21 | +9.35 | +11.93 |
| F7 | -120.218 | -0.16 | +10.07 | +11.21 |
| F8 | -120.285 | -0.10 | +10.12 | +10.19 |
| F9 | -120.459 | +0.08 | +7.36 | +11.89 |
| F10 | -119.477 | -0.91 | +7.65 | +10.65 |
| F11 | -119.391 | -0.99 | +7.57 | +10.98 |
| F12 | -119.368 | -1.01 | +6.30 | +13.39 |
| F13 | -119.963 | -0.42 | +6.32 | +11.68 |
| F14 | -119.397 | -0.99 | +7.26 | +10.13 |
| F15 | -119.133 | -1.25 | +7.21 | +10.74 |
| F16 | -119.394 | -0.99 | +6.34 | +13.49 |
| F17 | -121.290 | +0.91 | +10.96 | +16.55 |
| F18 | -120.559 | +0.18 | +10.23 | +17.42 |
| F19 | -121.083 | +0.70 | +9.96 | +16.40 |
| F20 | -120.617 | +0.23 | +10.21 | +17.13 |
| F21 | -121.058 | +0.67 | +9.97 | +15.89 |
| F22 | -120.340 | -0.04 | +9.96 | +16.61 |
| F23 | -121.418 | +1.04 | +11.05 | +16.25 |
| F24 | -120.286 | -0.10 | +9.97 | +16.76 |
| F25 | -120.523 | +0.14 | +9.70 | +14.79 |
| F26 | -120.392 | +0.01 | +7.91 | +12.75 |
| F27 | -120.368 | -0.01 | +9.72 | +12.84 |
| F28 | -120.854 | +0.47 | +10.75 | +13.90 |
| F29 | -120.622 | +0.24 | +10.58 | +14.89 |
| F30 | -120.516 | +0.13 | +9.95 | +13.31 |
| F31 | -120.318 | -0.07 | +9.48 | +13.56 |
| F32 | -120.517 | +0.13 | +9.66 | +14.08 |
| F33 | -120.076 | -0.31 | +9.35 | +13.06 |
| F34 | -120.864 | +0.48 | +9.58 | +17.35 |
| F35 | -120.287 | -0.10 | +9.36 | +17.00 |
| F36 | -120.202 | -0.18 | +9.42 | +13.52 |
| F37 | -120.238 | -0.15 | +9.28 | +13.10 |
| F38 | -121.082 | +0.70 | +9.11 | +17.90 |
| F39 | -120.183 | -0.20 | +8.55 | +16.96 |
| F40 | -120.191 | -0.19 | +9.23 | +13.25 |
| F41 | -120.618 | +0.23 | +9.75 | +11.93 |
| F42 | -120.915 | +0.53 | +10.62 | +11.19 |
| F43 | -120.575 | +0.19 | +9.71 | +11.25 |
| F44 | -120.922 | +0.54 | +10.65 | +11.92 |

The Madelung potentials are Ewald sums over point charges at the other nuclei. A higher one binds electrons more tightly, but it leaves out the atom's own charge and the shapes of its neighbours, so it need not follow small shifts. Their energy, E = ½ Σ qV, is -9.24 eV per atom with the Bader charges and -19.50 with the nominal ones.

### Ordering F2-1 (P1)

The cell has 56 atoms, and these vectors in Å, which fix the axes x, y and z and all fractional coordinates: a₁ = (7.6128, -0.0077, -0.0032); a₂ = (3.6611, 9.1983, -0.0040); a₃ = (0.0056, 0.1251, 10.1353). The density is that of r²SCAN+rVV10 in VASP at 600 eV, on a 3×2×2 mesh of k-points, and is tabulated on a grid of 128×180×180 points. A Hubbard U − J of 4 eV on the d shell of Mn and 4 eV on the d shell of Fe is added, as calculated in VASP for this composition, chosen within the range tried to match half of HSE06's gap, and the structure is kept as it was relaxed, without a U and with the relaxation's own spins. The spins are parallel, as in the relaxation, which need not be the lowest order.

```
       N       E                     dE             d eps       ncg     rms          rms(c)
DAV:   1     0.147481207642E+05    0.14748E+05   -0.19018E+05 18288   0.668E+03
DAV:   2     0.549959527924E+04   -0.92485E+04   -0.81170E+04 11936   0.182E+03
DAV:   3     0.970981966930E+03   -0.45286E+04   -0.42011E+04 15736   0.889E+02
DAV:   4    -0.344897326732E+03   -0.13159E+04   -0.11871E+04 18768   0.608E+02
DAV:   5    -0.652918119262E+03   -0.30802E+03   -0.29086E+03 18680   0.449E+02
DAV:   6    -0.740675077382E+03   -0.87757E+02   -0.84572E+02 19192   0.239E+02    0.667E+01
DAV:   7    -0.525927445143E+03    0.21475E+03   -0.37323E+02 18960   0.185E+02    0.433E+01
DAV:   8    -0.515638729208E+03    0.10289E+02   -0.12554E+02 19192   0.111E+02    0.289E+01
DAV:   9    -0.514839311538E+03    0.79942E+00   -0.61496E+01 19200   0.905E+01    0.208E+01
DAV:  10    -0.516653333528E+03   -0.18140E+01   -0.20801E+01 18944   0.454E+01    0.168E+01
DAV:  11    -0.517568753572E+03   -0.91542E+00   -0.92500E+00 19032   0.317E+01    0.702E+00
DAV:  12    -0.517753887828E+03   -0.18513E+00   -0.30671E+00 18456   0.215E+01    0.400E+00
DAV:  13    -0.517832714812E+03   -0.78827E-01   -0.94167E-01 19072   0.727E+00    0.306E+00
DAV:  14    -0.517852240311E+03   -0.19525E-01   -0.22918E-01 18528   0.511E+00    0.236E+00
DAV:  15    -0.517844109764E+03    0.81305E-02   -0.93973E-02 18664   0.366E+00    0.129E+00
DAV:  16    -0.517849398962E+03   -0.52892E-02   -0.62129E-02 19096   0.217E+00    0.626E-01
DAV:  17    -0.517850072645E+03   -0.67368E-03   -0.15230E-02 18464   0.109E+00    0.444E-01
DAV:  18    -0.517849404098E+03    0.66855E-03   -0.58424E-03 18776   0.932E-01    0.183E-01
DAV:  19    -0.517849645392E+03   -0.24129E-03   -0.33333E-03 19032   0.635E-01    0.103E-01
DAV:  20    -0.517849746538E+03   -0.10115E-03   -0.12268E-03 18472   0.289E-01    0.784E-02
DAV:  21    -0.517849762338E+03   -0.15800E-04   -0.39801E-04 15000   0.199E-01    0.468E-02
DAV:  22    -0.517849730710E+03    0.31628E-04   -0.16249E-04 11864   0.128E-01    0.247E-02
DAV:  23    -0.517849726456E+03    0.42544E-05   -0.72189E-05  9944   0.785E-02
   1 F= -.51784973E+03 E0= -.51784973E+03  d E =-.132988E-12  mag=    21.0001
```

This is critic2's table, with the atoms in order of atomic number. Volumes are in bohr³, each of 0.14818 Å³. The last column has the valence electrons in each basin, and the columns cp, ncp and mult, which label the sites, aren't used. Nor are Pop and Lap, the sums of the whole density and its Laplacian, which the cusps spoil.

```
* Integrated atomic properties
# Integrable properties 1 to 4
# Id   cp   ncp   Name  Z   mult     Volume            Pop             Lap          electrons
  1    1    1      F    9   --   9.59631706E+01  9.68718653E+00 -8.00360786E-02  7.72151402E+00
  2    2    2      F    9   --   9.82748614E+01  9.68629560E+00  3.78868387E-01  7.72566773E+00
  3    3    3      F    9   --   9.43465510E+01  9.89436918E+00  2.43455895E-01  7.73844173E+00
  4    4    4      F    9   --   9.54408604E+01  9.78411925E+00 -1.41256038E-01  7.73623633E+00
  5    5    5      F    9   --   8.98052382E+01  9.68023084E+00 -7.78065147E-02  7.67176753E+00
  6    6    6      F    9   --   9.36506245E+01  9.67936681E+00  2.11738280E-01  7.68781384E+00
  7    7    7      F    9   --   9.51121908E+01  9.75424974E+00 -1.91701234E-01  7.74350505E+00
  8    8    8      F    9   --   9.57405033E+01  9.71372723E+00 -8.72010867E-02  7.73631876E+00
  9    9    9      F    9   --   1.11329243E+02  9.59142266E+00 -1.49039636E-01  7.61931945E+00
  10   10   10     F    9   --   1.03870342E+02  9.63629224E+00  1.28522362E-02  7.67075440E+00
  11   11   11     F    9   --   1.05601133E+02  9.64980069E+00  1.04700477E-01  7.67163959E+00
  12   12   12     F    9   --   1.11600724E+02  9.63928632E+00 -5.04214161E-01  7.60190851E+00
  13   13   13     F    9   --   1.07243356E+02  9.54135926E+00 -7.76482211E-02  7.55628017E+00
  14   14   14     F    9   --   1.03743735E+02  9.66071379E+00  7.36063220E-02  7.66615267E+00
  15   15   15     F    9   --   1.04334646E+02  9.64757607E+00  1.02344387E-01  7.66753872E+00
  16   16   16     F    9   --   1.05148900E+02  9.61079719E+00  8.24454443E-01  7.57511662E+00
  17   17   17     F    9   --   8.61057941E+01  9.69026192E+00  1.27677020E+00  7.72467101E+00
  18   18   18     F    9   --   8.68782908E+01  9.68894078E+00  4.71373429E-01  7.71975273E+00
  19   19   19     F    9   --   8.36417809E+01  9.63312423E+00 -8.62282965E-01  7.66965469E+00
  20   20   20     F    9   --   8.92127202E+01  9.68418798E+00  1.50802821E+00  7.72273289E+00
  21   21   21     F    9   --   8.62292593E+01  9.69653144E+00 -1.85954273E-01  7.67436047E+00
  22   22   22     F    9   --   8.91942252E+01  9.66179414E+00  2.34750006E+00  7.69738216E+00
  23   23   23     F    9   --   9.14163841E+01  9.72774007E+00  2.27147843E+00  7.72454837E+00
  24   24   24     F    9   --   8.73624863E+01  9.70974449E+00  4.53161739E+00  7.69597465E+00
  25   25   25     F    9   --   8.82878190E+01  9.63299019E+00  2.13016997E-01  7.67214089E+00
  26   26   26     F    9   --   9.35931270E+01  9.59259172E+00  3.43898285E-02  7.59411199E+00
  27   27   27     F    9   --   9.16179629E+01  9.70904532E+00 -1.04216015E+00  7.73466789E+00
  28   28   28     F    9   --   8.63154247E+01  9.70364927E+00  4.96120492E-01  7.72764228E+00
  29   29   29     F    9   --   8.70979012E+01  9.72783014E+00  4.82374515E-01  7.73504322E+00
  30   30   30     F    9   --   9.35102458E+01  9.68587073E+00 -1.51190203E-01  7.71887583E+00
  31   31   31     F    9   --   9.29337416E+01  9.67304742E+00  1.72028209E-01  7.71140630E+00
  32   32   32     F    9   --   8.63614398E+01  9.69952103E+00 -5.14135655E-01  7.70169626E+00
  33   33   33     F    9   --   8.55739172E+01  9.71125336E+00  2.89587799E-01  7.71266256E+00
  34   34   34     F    9   --   9.96580699E+01  9.68961496E+00 -1.68720407E-01  7.70020500E+00
  35   35   35     F    9   --   9.71315324E+01  9.68728598E+00 -1.18381990E+00  7.68341381E+00
  36   36   36     F    9   --   8.72076211E+01  9.68255612E+00  3.04816476E-01  7.70263705E+00
  37   37   37     F    9   --   8.59898365E+01  9.69548518E+00 -7.56876471E-02  7.71157133E+00
  38   38   38     F    9   --   9.64859954E+01  9.61082450E+00  6.70713242E-01  7.64221864E+00
  39   39   39     F    9   --   9.84896306E+01  9.72957954E+00 -1.57713116E-01  7.66042082E+00
  40   40   40     F    9   --   8.70759369E+01  9.68140355E+00  3.35688167E-02  7.70877459E+00
  41   41   41     F    9   --   9.53035035E+01  9.72611066E+00 -8.82566739E-01  7.70253890E+00
  42   42   42     F    9   --   9.37870011E+01  9.71356899E+00  1.65343548E+00  7.73432890E+00
  43   43   43     F    9   --   9.56010348E+01  9.69658499E+00 -5.97515169E-01  7.70761724E+00
  44   44   44     F    9   --   9.62336200E+01  9.79762035E+00  1.05194103E+00  7.73356656E+00
  45   45   45     Ti   22  --   4.45306010E+01  2.02554892E+01 -5.51985573E+00  9.46028536E+00
  46   46   46     Ti   22  --   4.48838389E+01  1.89291682E+01  1.07799929E+00  9.44340888E+00
  47   47   47     Mn   25  --   4.15969503E+01  2.22069536E+01  2.73452645E-01  1.26726525E+01
  48   48   48     Mn   25  --   5.01484946E+01  2.30937256E+01 -4.24127911E+00  1.29033813E+01
  49   49   49     Mn   25  --   5.16778746E+01  2.22305470E+01 -2.42937061E+00  1.29073423E+01
  50   50   50     Fe   26  --   4.82646460E+01  2.32605861E+01  7.52034317E-01  1.37823332E+01
  51   51   51     Fe   26  --   4.89709419E+01  2.27878599E+01  3.99680826E-01  1.37819162E+01
  52   52   52     Zr   40  --   6.34048793E+01  3.57967717E+01  3.42063919E-01  9.10336266E+00
  53   53   53     Zr   40  --   6.38772006E+01  3.58689585E+01  8.86872059E-02  9.09544332E+00
  54   54   54     Sn   50  --   6.11727025E+01  4.61670107E+01 -1.27790719E+00  1.11535335E+01
  55   55   55     Sn   50  --   6.07150633E+01  4.54666161E+01  6.33533929E-01  1.11479373E+01
  56   56   56     Sn   50  --   6.26201230E+01  4.54477993E+01 -2.72917133E+00  1.11338109E+01
------------------------------------------------------------------------------------------------
  Sum                            4.79136570E+03  7.87707038E+02 -1.85753635E-11  4.75000000E+02
```

critic2 took 30.9 s, reading the grids included, with 16 threads (Intel(R) Xeon(R) Processor @ 2.80GHz).

The basins hold 475.000 of the cell's 475 valence electrons, and fill 710.01 of its 710.01 Å³. An atom's charge is the valence count that the calculation gives it, less the electrons N in its basin. Its radius is that of a sphere of the basin's volume.

The moments are sums of VASP's spin density in soft-edged spheres round the atoms, as large as can be without overlapping (radii F 0.78 Å, Mn 0.78 Å, Fe 0.83 Å). They miss the spin between the spheres, so they can lie below VASP's projected moments.

| Site | Atoms | Fractional position | Valence | N | Charge (e) | Volume (Å³) | Radius (Å) | Moment in a sphere (μB) |
| --- | --- | --- | --- | --- | --- | --- | --- | --- |
| Zr1 | 1 | 0.847 0.142 0.377 | 12 | 9.103 | +2.897 | 9.40 | 1.31 | 0.00 |
| Zr2 | 1 | 0.480 0.355 0.885 | 12 | 9.095 | +2.905 | 9.47 | 1.31 | 0.00 |
| Ti1 | 1 | 0.447 0.917 0.645 | 12 | 9.460 | +2.540 | 6.60 | 1.16 | +0.01 |
| Ti2 | 1 | 0.910 0.009 0.999 | 12 | 9.443 | +2.557 | 6.65 | 1.17 | +0.01 |
| Mn1 | 1 | 0.940 0.435 0.862 | 15 | 12.673 | +2.327 | 6.16 | 1.14 | +2.50 |
| Mn2 | 1 | 0.383 0.076 0.371 | 15 | 12.903 | +2.097 | 7.43 | 1.21 | +3.20 |
| Mn3 | 1 | 0.875 0.587 0.130 | 15 | 12.907 | +2.093 | 7.66 | 1.22 | +3.20 |
| Fe1 | 1 | 0.919 0.487 0.494 | 16 | 13.782 | +2.218 | 7.15 | 1.20 | +4.07 |
| Fe2 | 1 | 0.411 0.004 0.008 | 16 | 13.782 | +2.218 | 7.26 | 1.20 | +4.08 |
| Sn1 | 1 | 0.982 0.845 0.591 | 14 | 11.153 | +2.847 | 9.06 | 1.29 | 0.00 |
| Sn2 | 1 | 0.347 0.646 0.103 | 14 | 11.148 | +2.852 | 9.00 | 1.29 | 0.00 |
| Sn3 | 1 | 0.418 0.487 0.497 | 14 | 11.134 | +2.866 | 9.28 | 1.30 | 0.00 |
| F1 | 1 | 0.442 0.997 0.187 | 7 | 7.721 | -0.721 | 14.22 | 1.50 | +0.15 |
| F2 | 1 | 0.949 0.492 0.314 | 7 | 7.726 | -0.726 | 14.56 | 1.51 | +0.15 |
| F3 | 1 | 0.430 0.805 0.005 | 7 | 7.738 | -0.738 | 13.98 | 1.49 | +0.08 |
| F4 | 1 | 0.384 0.204 0.983 | 7 | 7.736 | -0.736 | 14.14 | 1.50 | +0.07 |
| F5 | 1 | 0.898 0.492 0.689 | 7 | 7.672 | -0.672 | 13.31 | 1.47 | +0.05 |
| F6 | 1 | 0.400 0.993 0.813 | 7 | 7.688 | -0.688 | 13.88 | 1.49 | +0.04 |
| F7 | 1 | 0.893 0.689 0.510 | 7 | 7.744 | -0.744 | 14.09 | 1.50 | +0.06 |
| F8 | 1 | 0.935 0.292 0.493 | 7 | 7.736 | -0.736 | 14.19 | 1.50 | +0.09 |
| F9 | 1 | 0.315 0.253 0.315 | 7 | 7.619 | -0.619 | 16.50 | 1.58 | 0.00 |
| F10 | 1 | 0.760 0.307 0.264 | 7 | 7.671 | -0.671 | 15.39 | 1.54 | 0.00 |
| F11 | 1 | 0.284 0.782 0.241 | 7 | 7.672 | -0.672 | 15.65 | 1.55 | 0.00 |
| F12 | 1 | 0.798 0.759 0.194 | 7 | 7.602 | -0.602 | 16.54 | 1.58 | 0.00 |
| F13 | 1 | 0.022 0.254 0.818 | 7 | 7.556 | -0.556 | 15.89 | 1.56 | +0.04 |
| F14 | 1 | 0.560 0.203 0.760 | 7 | 7.666 | -0.666 | 15.37 | 1.54 | 0.00 |
| F15 | 1 | 0.043 0.730 0.746 | 7 | 7.668 | -0.668 | 15.46 | 1.55 | 0.00 |
| F16 | 1 | 0.530 0.732 0.688 | 7 | 7.575 | -0.575 | 15.58 | 1.55 | 0.00 |
| F17 | 1 | 0.643 0.052 0.376 | 7 | 7.725 | -0.725 | 12.76 | 1.45 | +0.02 |
| F18 | 1 | 0.130 0.575 0.120 | 7 | 7.720 | -0.720 | 12.87 | 1.45 | +0.01 |
| F19 | 1 | 0.698 0.442 0.869 | 7 | 7.670 | -0.670 | 12.39 | 1.44 | 0.00 |
| F20 | 1 | 0.629 0.582 0.142 | 7 | 7.723 | -0.723 | 13.22 | 1.47 | +0.02 |
| F21 | 1 | 0.182 0.432 0.849 | 7 | 7.674 | -0.674 | 12.78 | 1.45 | 0.00 |
| F22 | 1 | 0.698 0.912 0.647 | 7 | 7.697 | -0.697 | 13.22 | 1.47 | 0.00 |
| F23 | 1 | 0.131 0.080 0.349 | 7 | 7.724 | -0.724 | 13.55 | 1.48 | +0.02 |
| F24 | 1 | 0.197 0.921 0.638 | 7 | 7.696 | -0.696 | 12.95 | 1.46 | 0.00 |
| F25 | 1 | 0.073 0.819 0.025 | 7 | 7.672 | -0.672 | 13.08 | 1.46 | 0.00 |
| F26 | 1 | 0.940 0.000 0.826 | 7 | 7.594 | -0.594 | 13.87 | 1.49 | 0.00 |
| F27 | 1 | 0.446 0.470 0.692 | 7 | 7.735 | -0.735 | 13.58 | 1.48 | 0.00 |
| F28 | 1 | 0.593 0.286 0.486 | 7 | 7.728 | -0.728 | 12.79 | 1.45 | 0.00 |
| F29 | 1 | 0.246 0.690 0.522 | 7 | 7.735 | -0.735 | 12.91 | 1.46 | 0.00 |
| F30 | 1 | 0.379 0.514 0.309 | 7 | 7.719 | -0.719 | 13.86 | 1.49 | 0.00 |
| F31 | 1 | 0.878 0.041 0.186 | 7 | 7.711 | -0.711 | 13.77 | 1.49 | 0.00 |
| F32 | 1 | 0.736 0.205 0.981 | 7 | 7.702 | -0.702 | 12.80 | 1.45 | 0.00 |
| F33 | 1 | 0.872 0.068 0.577 | 7 | 7.713 | -0.713 | 12.68 | 1.45 | 0.00 |
| F34 | 1 | 0.355 0.111 0.573 | 7 | 7.700 | -0.700 | 14.77 | 1.52 | +0.03 |
| F35 | 1 | 0.462 0.885 0.455 | 7 | 7.683 | -0.683 | 14.39 | 1.51 | 0.00 |
| F36 | 1 | 0.982 0.896 0.403 | 7 | 7.703 | -0.703 | 12.92 | 1.46 | 0.00 |
| F37 | 1 | 0.463 0.417 0.081 | 7 | 7.712 | -0.712 | 12.74 | 1.45 | 0.00 |
| F38 | 1 | 0.966 0.396 0.042 | 7 | 7.642 | -0.642 | 14.30 | 1.51 | -0.01 |
| F39 | 1 | 0.852 0.622 0.921 | 7 | 7.660 | -0.660 | 14.59 | 1.52 | +0.04 |
| F40 | 1 | 0.355 0.596 0.913 | 7 | 7.709 | -0.709 | 12.90 | 1.46 | 0.00 |
| F41 | 1 | 0.693 0.956 0.988 | 7 | 7.702 | -0.702 | 14.12 | 1.50 | +0.05 |
| F42 | 1 | 0.193 0.431 0.526 | 7 | 7.734 | -0.734 | 13.90 | 1.49 | +0.05 |
| F43 | 1 | 0.131 0.061 0.019 | 7 | 7.708 | -0.708 | 14.17 | 1.50 | +0.06 |
| F44 | 1 | 0.640 0.549 0.484 | 7 | 7.734 | -0.734 | 14.26 | 1.50 | +0.05 |

For an error bar the charges were found again in r²SCAN+U with lighter settings: 500 eV, a 1×1×1 mesh, a grid of 108×144×144 points and no rVV10.

```
* Integrated atomic properties
# Integrable properties 1 to 4
# Id   cp   ncp   Name  Z   mult     Volume            Pop             Lap          electrons
  1    1    1      F    9   --   9.54997240E+01  9.70555660E+00 -3.45224357E-02  7.71819325E+00
  2    2    2      F    9   --   9.80239929E+01  9.68541390E+00 -3.12911571E-02  7.72329241E+00
  3    3    3      F    9   --   9.41878821E+01  9.70866602E+00  4.24679449E-01  7.73637315E+00
  4    4    4      F    9   --   9.51620736E+01  9.64798128E+00  5.61099342E-01  7.73554511E+00
  5    5    5      F    9   --   8.91949342E+01  9.73433668E+00  2.63693614E-01  7.66891139E+00
  6    6    6      F    9   --   9.31393616E+01  9.80743699E+00  3.44118731E-01  7.68571892E+00
  7    7    7      F    9   --   9.51485504E+01  9.66426173E+00  1.74946005E+00  7.74429837E+00
  8    8    8      F    9   --   9.55448742E+01  1.00960556E+01  3.47342178E-01  7.73617977E+00
  9    9    9      F    9   --   1.10817985E+02  9.57781347E+00 -7.04958012E-01  7.61433052E+00
  10   10   10     F    9   --   1.03889722E+02  9.77173615E+00 -8.76634795E-02  7.66960814E+00
  11   11   11     F    9   --   1.05425462E+02  9.61051195E+00  3.31158150E-02  7.66888928E+00
  12   12   12     F    9   --   1.11249365E+02  9.59464797E+00 -1.82830128E-01  7.59767023E+00
  13   13   13     F    9   --   1.07098793E+02  9.52090294E+00  5.83033974E-01  7.55237345E+00
  14   14   14     F    9   --   1.03598580E+02  9.58975555E+00  1.76768704E-02  7.66515786E+00
  15   15   15     F    9   --   1.04145362E+02  9.62196911E+00 -1.51974486E-01  7.66264928E+00
  16   16   16     F    9   --   1.04926675E+02  9.55421194E+00 -2.90697979E-01  7.57292674E+00
  17   17   17     F    9   --   8.63759855E+01  9.69176712E+00  7.04509329E-01  7.72611616E+00
  18   18   18     F    9   --   8.71950079E+01  9.73567798E+00  4.33051005E-01  7.72344330E+00
  19   19   19     F    9   --   8.46794900E+01  9.65577253E+00 -7.12751374E-01  7.67430291E+00
  20   20   20     F    9   --   8.92004236E+01  9.68460362E+00  8.93265267E-02  7.72536975E+00
  21   21   21     F    9   --   8.67821982E+01  9.64710671E+00 -7.93729068E-01  7.67767464E+00
  22   22   22     F    9   --   9.00417162E+01  9.66491136E+00  3.67936664E+00  7.70328823E+00
  23   23   23     F    9   --   9.18857909E+01  9.68679129E+00 -6.01860825E-01  7.72601902E+00
  24   24   24     F    9   --   8.80160286E+01  9.69933857E+00 -3.28444110E+00  7.70189988E+00
  25   25   25     F    9   --   8.84165884E+01  9.67554373E+00 -1.58593824E-01  7.67209543E+00
  26   26   26     F    9   --   9.35543948E+01  9.59743413E+00 -7.08842151E-01  7.59290332E+00
  27   27   27     F    9   --   9.12196033E+01  9.68855195E+00  7.17787944E-01  7.73443581E+00
  28   28   28     F    9   --   8.65759357E+01  9.92672592E+00  1.24924070E+00  7.72865240E+00
  29   29   29     F    9   --   8.74139559E+01  9.70269636E+00  3.11731735E-01  7.73704738E+00
  30   30   30     F    9   --   9.33392031E+01  9.70871317E+00  6.02121814E-01  7.71698307E+00
  31   31   31     F    9   --   9.26513031E+01  9.74699276E+00 -1.15329110E-01  7.71133461E+00
  32   32   32     F    9   --   8.67383353E+01  9.64614231E+00  1.87804438E-01  7.70426541E+00
  33   33   33     F    9   --   8.53877857E+01  9.81856955E+00 -2.74230183E-01  7.71128548E+00
  34   34   34     F    9   --   9.94602987E+01  9.64788473E+00 -8.91332060E-01  7.70065893E+00
  35   35   35     F    9   --   9.69535482E+01  9.61830431E+00 -1.47275184E-01  7.68235435E+00
  36   36   36     F    9   --   8.68409444E+01  1.00008208E+01  6.47622484E-01  7.70135601E+00
  37   37   37     F    9   --   8.56840414E+01  9.74846604E+00 -3.80120953E-01  7.71089644E+00
  38   38   38     F    9   --   9.62377664E+01  9.67826508E+00 -3.66140567E-01  7.63928946E+00
  39   39   39     F    9   --   9.81143352E+01  9.60766154E+00 -4.83944988E-02  7.65885525E+00
  40   40   40     F    9   --   8.67308474E+01  9.66039755E+00 -1.62828675E-01  7.70955624E+00
  41   41   41     F    9   --   9.55840362E+01  9.66974417E+00  2.85437918E-01  7.70757297E+00
  42   42   42     F    9   --   9.41167729E+01  9.86678571E+00 -3.91254900E+00  7.73448797E+00
  43   43   43     F    9   --   9.58033880E+01  9.75802250E+00  1.42867649E-01  7.71296719E+00
  44   44   44     F    9   --   9.61247755E+01  9.79294483E+00  2.24832353E-01  7.73347958E+00
  45   45   45     Ti   22  --   4.45642215E+01  1.96904773E+01 -2.33475380E+00  9.46410227E+00
  46   46   46     Ti   22  --   4.49077442E+01  1.88438111E+01  3.72690435E-01  9.44616018E+00
  47   47   47     Mn   25  --   4.16563490E+01  2.18754149E+01  1.31577292E-01  1.26813009E+01
  48   48   48     Mn   25  --   5.02049006E+01  2.19993966E+01  2.58800783E-01  1.29059585E+01
  49   49   49     Mn   25  --   5.17102173E+01  2.19512553E+01  3.92961930E-01  1.29096463E+01
  50   50   50     Fe   26  --   4.83051406E+01  2.37999357E+01 -1.39374232E+00  1.37851527E+01
  51   51   51     Fe   26  --   4.89668841E+01  2.30186779E+01 -1.32077486E+00  1.37776303E+01
  52   52   52     Zr   40  --   6.33241528E+01  3.54846994E+01 -2.27662991E-02  9.09752569E+00
  53   53   53     Zr   40  --   6.38035753E+01  3.57464073E+01  1.13264464E+00  9.08861373E+00
  54   54   54     Sn   50  --   6.12023683E+01  4.75353337E+01 -5.65890353E-01  1.11501006E+01
  55   55   55     Sn   50  --   6.08052946E+01  4.56508255E+01  2.66071848E-01  1.11470354E+01
  56   56   56     Sn   50  --   6.28134720E+01  4.54485723E+01  3.26150969E+00  1.11341759E+01
  57    --   --    ??   --  --   1.43430247E-01  3.42734940E-04  1.71560836E-01  3.41553942E-04
  58    --   --    ??   --  --   7.80107807E-01  1.54989353E-03  9.25458811E-02  1.54920965E-03
------------------------------------------------------------------------------------------------
  Sum                            4.79136570E+03  7.87964594E+02 -9.62931124E-12  4.75000002E+02
```

critic2 took 9.1 s, reading the grids included, with 16 threads (AMD EPYC).

Then they were found with those settings in the hybrid HSE06, with no U.

```
       N       E                     dE             d eps       ncg     rms          rms(c)
DAV:   1    -0.433913649346E+03   -0.43391E+03   -0.73879E+00  2016   0.339E+01    0.254E+00
DAV:   2    -0.433983014266E+03   -0.69365E-01   -0.10685E+00  2176   0.750E+00    0.189E+00
DAV:   3    -0.433980846624E+03    0.21676E-02   -0.20996E-01  2176   0.367E+00    0.140E+00
DAV:   4    -0.433987164791E+03   -0.63182E-02   -0.57857E-02  2128   0.190E+00    0.107E+00
DAV:   5    -0.433988773267E+03   -0.16085E-02   -0.19517E-02  1840   0.108E+00    0.818E-01
DAV:   6    -0.433989919114E+03   -0.11458E-02   -0.58604E-03  1104   0.684E-01    0.627E-01
DAV:   7    -0.433990905460E+03   -0.98635E-03   -0.39855E-03   992   0.533E-01    0.486E-01
DAV:   8    -0.433991632824E+03   -0.72736E-03   -0.32157E-03   928   0.480E-01    0.382E-01
DAV:   9    -0.433992067042E+03   -0.43422E-03   -0.16821E-03   832   0.410E-01    0.297E-01
DAV:  10    -0.433992507177E+03   -0.44014E-03   -0.14147E-03   784   0.416E-01    0.234E-01
DAV:  11    -0.433992763728E+03   -0.25655E-03   -0.11969E-03   784   0.367E-01    0.182E-01
DAV:  12    -0.433992947247E+03   -0.18352E-03   -0.92023E-04   688   0.384E-01    0.141E-01
DAV:  13    -0.433993092576E+03   -0.14533E-03   -0.80261E-04   640   0.327E-01    0.107E-01
DAV:  14    -0.433993206169E+03   -0.11359E-03   -0.69461E-04   640   0.349E-01
   1 F= -.43399321E+03 E0= -.43399321E+03  d E =-.156626E-17  mag=    21.0000
```

```
* Integrated atomic properties
# Integrable properties 1 to 4
# Id   cp   ncp   Name  Z   mult     Volume            Pop             Lap          electrons
  1    1    1      F    9   --   9.51694301E+01  9.69711658E+00 -5.94524912E-02  7.71072718E+00
  2    2    2      F    9   --   9.77080752E+01  9.67795353E+00 -3.15307507E-02  7.71580046E+00
  3    3    3      F    9   --   9.41220241E+01  9.70783150E+00  4.21122771E-01  7.73577389E+00
  4    4    4      F    9   --   9.51792136E+01  9.65127248E+00  5.48821063E-01  7.73884951E+00
  5    5    5      F    9   --   8.89612826E+01  9.73103866E+00  2.80854341E-01  7.66460796E+00
  6    6    6      F    9   --   9.31600526E+01  9.81938787E+00  3.53445686E-01  7.69766909E+00
  7    7    7      F    9   --   9.51342291E+01  9.66509801E+00  1.55754765E+00  7.74490481E+00
  8    8    8      F    9   --   9.55154026E+01  1.00962245E+01  4.31848154E-01  7.73633024E+00
  9    9    9      F    9   --   1.10765756E+02  9.56917398E+00 -7.50278286E-01  7.60686085E+00
  10   10   10     F    9   --   1.04306332E+02  9.78826155E+00 -7.62997744E-02  7.68656401E+00
  11   11   11     F    9   --   1.05574190E+02  9.61550935E+00  4.23479319E-02  7.67448866E+00
  12   12   12     F    9   --   1.11090653E+02  9.58585773E+00 -2.12713673E-01  7.58942711E+00
  13   13   13     F    9   --   1.06975208E+02  9.51487321E+00  5.80814247E-01  7.54546650E+00
  14   14   14     F    9   --   1.03941782E+02  9.60683246E+00 -6.74297116E-03  7.68162841E+00
  15   15   15     F    9   --   1.04255467E+02  9.62794260E+00 -1.52218276E-01  7.66816261E+00
  16   16   16     F    9   --   1.05492772E+02  9.57732246E+00 -2.74952732E-01  7.59565170E+00
  17   17   17     F    9   --   8.63271177E+01  9.69573711E+00  7.28776129E-01  7.73079898E+00
  18   18   18     F    9   --   8.71027206E+01  9.73607689E+00  3.91630442E-01  7.72371697E+00
  19   19   19     F    9   --   8.45767148E+01  9.65717899E+00 -7.03095089E-01  7.67485456E+00
  20   20   20     F    9   --   8.91310759E+01  9.68442243E+00  4.88648316E-02  7.72510868E+00
  21   21   21     F    9   --   8.67170135E+01  9.64902438E+00 -7.42863417E-01  7.67871145E+00
  22   22   22     F    9   --   9.01492831E+01  9.67777735E+00  3.65643908E+00  7.71621103E+00
  23   23   23     F    9   --   9.18888799E+01  9.69098914E+00 -6.42550621E-01  7.73097949E+00
  24   24   24     F    9   --   8.80947866E+01  9.71238929E+00 -3.34632074E+00  7.71504627E+00
  25   25   25     F    9   --   8.86467594E+01  9.69326848E+00 -1.29660796E-01  7.69001207E+00
  26   26   26     F    9   --   9.38566418E+01  9.61948074E+00 -7.25316947E-01  7.61490894E+00
  27   27   27     F    9   --   9.12401486E+01  9.69499578E+00  6.56634367E-01  7.74028576E+00
  28   28   28     F    9   --   8.66421565E+01  9.93261247E+00  1.28966059E+00  7.73477034E+00
  29   29   29     F    9   --   8.74334998E+01  9.70698544E+00  3.34740207E-01  7.74128206E+00
  30   30   30     F    9   --   9.34094641E+01  9.71409651E+00  6.18942562E-01  7.72257563E+00
  31   31   31     F    9   --   9.28399574E+01  9.76374396E+00 -1.36151454E-01  7.72879801E+00
  32   32   32     F    9   --   8.68935786E+01  9.66258547E+00  2.18921902E-01  7.72066323E+00
  33   33   33     F    9   --   8.54959672E+01  9.82835737E+00 -2.75548327E-01  7.72126556E+00
  34   34   34     F    9   --   9.96837677E+01  9.66212686E+00 -9.80373503E-01  7.71490096E+00
  35   35   35     F    9   --   9.71701349E+01  9.63108028E+00 -2.47630309E-01  7.69539635E+00
  36   36   36     F    9   --   8.69597374E+01  1.00084330E+01  6.70686698E-01  7.70956510E+00
  37   37   37     F    9   --   8.58315975E+01  9.75953898E+00 -3.44519484E-01  7.72190369E+00
  38   38   38     F    9   --   9.62718504E+01  9.67934066E+00 -3.71201372E-01  7.63962601E+00
  39   39   39     F    9   --   9.80738566E+01  9.60897865E+00 -7.76682763E-02  7.65920110E+00
  40   40   40     F    9   --   8.67935655E+01  9.66812068E+00 -1.45870942E-01  7.71692102E+00
  41   41   41     F    9   --   9.56516119E+01  9.68039423E+00  2.30568296E-01  7.71845471E+00
  42   42   42     F    9   --   9.41389735E+01  9.86690861E+00 -3.95890910E+00  7.73435628E+00
  43   43   43     F    9   --   9.58541950E+01  9.76671005E+00  2.31358429E-01  7.72203570E+00
  44   44   44     F    9   --   9.61143253E+01  9.79319702E+00  1.10287236E-01  7.73353211E+00
  45   45   45     Ti   22  --   4.39215505E+01  1.96061920E+01 -1.82982169E+00  9.38024998E+00
  46   46   46     Ti   22  --   4.42494214E+01  1.87584520E+01  3.11508233E-01  9.36140428E+00
  47   47   47     Mn   25  --   4.19876102E+01  2.18891115E+01  1.20687273E-01  1.26940491E+01
  48   48   48     Mn   25  --   5.05510821E+01  2.20115796E+01  3.41534706E-01  1.29180708E+01
  49   49   49     Mn   25  --   5.20948513E+01  2.19631810E+01  4.61184238E-01  1.29211599E+01
  50   50   50     Fe   26  --   4.86197427E+01  2.38194908E+01 -1.31331206E+00  1.38042184E+01
  51   51   51     Fe   26  --   4.92640804E+01  2.30365599E+01 -1.28620194E+00  1.37951824E+01
  52   52   52     Zr   40  --   6.27312735E+01  3.54339079E+01 -6.32578543E-02  9.04771833E+00
  53   53   53     Zr   40  --   6.32049677E+01  3.56963230E+01  1.09440628E+00  9.03867614E+00
  54   54   54     Sn   50  --   6.07499055E+01  4.75133115E+01 -7.85185873E-01  1.11281811E+01
  55   55   55     Sn   50  --   6.03888177E+01  4.56282550E+01  2.44499435E-01  1.11247084E+01
  56   56   56     Sn   50  --   6.23392394E+01  4.54301165E+01  3.42397039E+00  1.11158058E+01
  57    --   --    ??   --  --   1.38425073E-01  3.13230766E-04  1.74923962E-01  3.14723031E-04
  58    --   --    ??   --  --   7.83479013E-01  1.46316426E-03  9.26216219E-02  1.46788613E-03
------------------------------------------------------------------------------------------------
  Sum                            4.79136570E+03  7.87964504E+02 -9.97055216E-12  4.75000002E+02
```

The error bar is the root of the sum of the squares of the two changes in each element's mean. It covers the settings and the choice between these two functionals, and not the choice of how to divide space.

| Element | First run (e) | Lighter settings (e) | HSE06 (e) | ± |
| --- | --- | --- | --- | --- |
| Zr | +2.901 | +2.907 | +2.957 | 0.050 |
| Ti | +2.548 | +2.545 | +2.629 | 0.084 |
| Mn | +2.172 | +2.168 | +2.156 | 0.013 |
| Fe | +2.218 | +2.219 | +2.200 | 0.018 |
| Sn | +2.855 | +2.856 | +2.877 | 0.021 |
| F | -0.691 | -0.691 | -0.697 | 0.006 |

Hirshfeld's rule divides space otherwise. It shares the density at each point among the atoms in proportion to their free, neutral densities, and usually gives smaller charges. Here it was applied to the smooth valence density of the first run.

```
* Integrated atomic properties
# Integrable properties 1 to 4
# Id   cp   ncp   Name  Z   mult     Volume            Pop             Lap          electrons
  1    1    1      F    9   --   6.41272505E+01  9.16018364E+00 -2.08041652E+00  7.19801330E+00
  2    2    2      F    9   --   6.56463958E+01  9.16395523E+00 -2.06168350E+00  7.20652271E+00
  3    3    3      F    9   --   6.40122006E+01  9.36252046E+00 -2.14148942E+00  7.20691310E+00
  4    4    4      F    9   --   6.40598578E+01  9.25344331E+00 -2.20755879E+00  7.20704863E+00
  5    5    5      F    9   --   6.22274510E+01  9.17226878E+00 -2.05835843E+00  7.16703143E+00
  6    6    6      F    9   --   6.24694925E+01  9.16014738E+00 -2.15116382E+00  7.17004935E+00
  7    7    7      F    9   --   6.43210209E+01  9.21170891E+00 -2.17604462E+00  7.20061056E+00
  8    8    8      F    9   --   6.46755735E+01  9.18852548E+00 -2.15225705E+00  7.21298034E+00
  9    9    9      F    9   --   7.80847778E+01  9.18531273E+00 -1.57156623E+00  7.21597528E+00
  10   10   10     F    9   --   7.20804855E+01  9.20473844E+00 -1.82012721E+00  7.23826520E+00
  11   11   11     F    9   --   7.53715668E+01  9.20809884E+00 -1.66682341E+00  7.22637105E+00
  12   12   12     F    9   --   7.91190303E+01  9.24244584E+00 -1.53548563E+00  7.20789334E+00
  13   13   13     F    9   --   7.72237325E+01  9.16012788E+00 -1.50875182E+00  7.17794345E+00
  14   14   14     F    9   --   7.20013248E+01  9.22888201E+00 -1.82748740E+00  7.23333380E+00
  15   15   15     F    9   --   7.49533037E+01  9.20277259E+00 -1.67050266E+00  7.21900688E+00
  16   16   16     F    9   --   7.57519844E+01  9.22764122E+00 -1.57537377E+00  7.19189155E+00
  17   17   17     F    9   --   5.87561026E+01  9.15166875E+00 -2.28611286E+00  7.18719918E+00
  18   18   18     F    9   --   5.98336371E+01  9.14260065E+00 -2.22287527E+00  7.17255378E+00
  19   19   19     F    9   --   5.85837826E+01  9.11928953E+00 -2.19112965E+00  7.15763515E+00
  20   20   20     F    9   --   6.09818830E+01  9.13595156E+00 -2.22006297E+00  7.17367960E+00
  21   21   21     F    9   --   5.98266977E+01  9.17976557E+00 -2.19999938E+00  7.15931948E+00
  22   22   22     F    9   --   6.09197055E+01  9.13217379E+00 -2.22127067E+00  7.16612795E+00
  23   23   23     F    9   --   6.04964531E+01  9.18400099E+00 -2.30810617E+00  7.18185232E+00
  24   24   24     F    9   --   6.00045808E+01  9.18513319E+00 -2.20583403E+00  7.16973871E+00
  25   25   25     F    9   --   6.20884357E+01  9.14604603E+00 -2.06471479E+00  7.18452080E+00
  26   26   26     F    9   --   6.77787214E+01  9.18396399E+00 -1.71598046E+00  7.18536302E+00
  27   27   27     F    9   --   6.20885481E+01  9.16403150E+00 -2.24502202E+00  7.18688739E+00
  28   28   28     F    9   --   5.97266221E+01  9.15109802E+00 -2.28558375E+00  7.17216447E+00
  29   29   29     F    9   --   6.02723942E+01  9.16754164E+00 -2.28818666E+00  7.17050506E+00
  30   30   30     F    9   --   6.49888981E+01  9.16932929E+00 -2.03985625E+00  7.19859217E+00
  31   31   31     F    9   --   6.21703949E+01  9.15698376E+00 -2.20525840E+00  7.19547857E+00
  32   32   32     F    9   --   6.00887924E+01  9.18970481E+00 -2.20277909E+00  7.19200654E+00
  33   33   33     F    9   --   6.26357920E+01  9.19298481E+00 -2.13781623E+00  7.19224303E+00
  34   34   34     F    9   --   6.89534522E+01  9.19137438E+00 -2.01432344E+00  7.20289550E+00
  35   35   35     F    9   --   6.82794227E+01  9.17517881E+00 -2.07460633E+00  7.17272624E+00
  36   36   36     F    9   --   6.39495540E+01  9.16607738E+00 -2.07975041E+00  7.18338456E+00
  37   37   37     F    9   --   6.27797975E+01  9.18628485E+00 -2.11685727E+00  7.20056097E+00
  38   38   38     F    9   --   6.80924972E+01  9.10471938E+00 -2.02432148E+00  7.13888789E+00
  39   39   39     F    9   --   6.98387915E+01  9.24844224E+00 -1.91125603E+00  7.18177055E+00
  40   40   40     F    9   --   6.37773588E+01  9.16623573E+00 -2.08950707E+00  7.19106147E+00
  41   41   41     F    9   --   6.40953555E+01  9.21255435E+00 -2.12946658E+00  7.19024584E+00
  42   42   42     F    9   --   6.33734485E+01  9.16004519E+00 -2.21702073E+00  7.17961998E+00
  43   43   43     F    9   --   6.42625843E+01  9.18261863E+00 -2.11835420E+00  7.19512731E+00
  44   44   44     F    9   --   6.44169654E+01  9.24292273E+00 -2.22753236E+00  7.17770495E+00
  45   45   45     Ti   22  --   1.67774735E+02  2.21204080E+01  7.79052546E+00  1.13241618E+01
  46   46   46     Ti   22  --   1.63928243E+02  2.08019057E+01  7.83689245E+00  1.13149660E+01
  47   47   47     Mn   25  --   1.32056530E+02  2.39337751E+01  6.77723687E+00  1.43868084E+01
  48   48   48     Mn   25  --   1.43620919E+02  2.46465737E+01  6.18378782E+00  1.44469179E+01
  49   49   49     Mn   25  --   1.49578626E+02  2.37775163E+01  6.23943624E+00  1.44455906E+01
  50   50   50     Fe   26  --   1.38348112E+02  2.47936507E+01  6.05903520E+00  1.53046137E+01
  51   51   51     Fe   26  --   1.38786349E+02  2.42991529E+01  5.97168868E+00  1.52828296E+01
  52   52   52     Zr   40  --   1.90368308E+02  3.79535433E+01  9.49498361E+00  1.12609246E+01
  53   53   53     Zr   40  --   1.90413420E+02  3.80177296E+01  9.50119517E+00  1.12450925E+01
  54   54   54     Sn   50  --   1.61188992E+02  4.82175289E+01  8.15768308E+00  1.32219604E+01
  55   55   55     Sn   50  --   1.61822434E+02  4.75306568E+01  8.24905805E+00  1.32292605E+01
  56   56   56     Sn   50  --   1.74292912E+02  4.74931032E+01  7.98715219E+00  1.31971711E+01
------------------------------------------------------------------------------------------------
  Sum                            4.79136570E+03  7.87707038E+02 -1.62651226E-10  4.75000000E+02
```

critic2 took 31.2 s, reading the grids included, with 16 threads (Intel(R) Xeon(R) Processor @ 2.80GHz).

| Element | Valence | Mean N | Hirshfeld charge (e) | Bader charge (e) |
| --- | --- | --- | --- | --- |
| Zr | 12 | 11.253 | +0.747 | +2.901 |
| Ti | 12 | 11.320 | +0.680 | +2.548 |
| Mn | 15 | 14.426 | +0.574 | +2.172 |
| Fe | 16 | 15.294 | +0.706 | +2.218 |
| Sn | 14 | 13.216 | +0.784 | +2.855 |
| F | 7 | 7.190 | -0.190 | -0.691 |

The nominal charges are oxidation states that were assumed with the composition, and not calculated, so they need not be this structure's. Against them the mean Bader charges are Zr +2.90 for +4 (73%), Ti +2.55 for +4 (64%), Mn +2.17 for +4 (54%), Fe +2.22 for +2 (111%), Sn +2.85 for +4 (71%) and F -0.69 for -1 (69%).

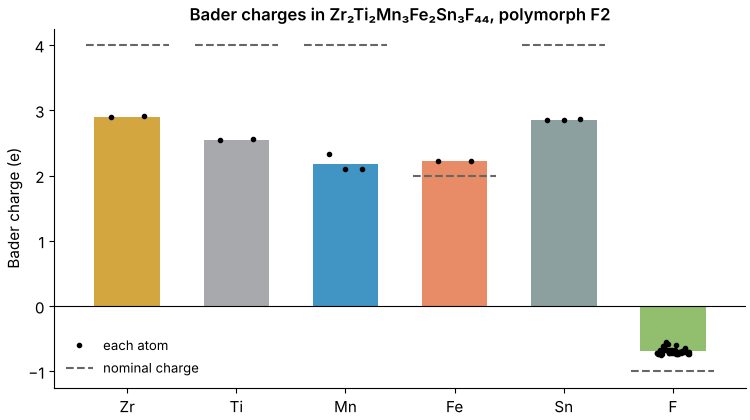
Ordering F2-1 (P1). The Bader charge of each atom (dots) and each element's mean (bars), with the assumed nominal charges (dashed).

Neighbours are pairs with no third atom in the sphere that they span, and within 1.2 times either atom's nearest distance, with each distance scaled by the two covalent radii. A contact with under a fifth of the density of the densest one between the same elements is left out, as is one whose line dips twice. Along each pair's straight line the density of all electrons was interpolated, and its least value found. That lies close to the bond critical point of an unbent bond. It is low where closed shells touch, and higher where electrons are shared. Its place divides the distance into two radii.

| Pair | Distance (Å) | In the cell | Least density (e/Å³) | First radius (Å) | Second radius (Å) |
| --- | --- | --- | --- | --- | --- |
| Ti1–F16 | 1.755 | 1 | 1.119 | 0.90 | 0.86 |
| Ti2–F26 | 1.763 | 1 | 1.087 | 0.90 | 0.86 |
| Ti2–F25 | 1.844 | 1 | 0.843 | 0.94 | 0.90 |
| Ti1–F6 | 1.858 | 1 | 0.795 | 0.95 | 0.91 |
| Ti1–F24 | 1.887 | 1 | 0.731 | 0.96 | 0.92 |
| Ti1–F22 | 1.894 | 1 | 0.713 | 0.97 | 0.93 |
| Ti1–F34 | 1.911 | 1 | 0.724 | 0.97 | 0.94 |
| Ti2–F32 | 1.912 | 1 | 0.694 | 0.98 | 0.94 |
| Ti2–F41 | 1.915 | 1 | 0.686 | 0.98 | 0.94 |
| Ti2–F31 | 1.927 | 1 | 0.661 | 0.98 | 0.94 |
| Ti2–F43 | 1.943 | 1 | 0.636 | 0.97 | 0.97 |
| Ti1–F35 | 1.944 | 1 | 0.654 | 0.97 | 0.97 |
| Mn3–F12 | 1.723 | 1 | 1.104 | 0.86 | 0.86 |
| Mn1–F13 | 1.727 | 1 | 1.123 | 0.86 | 0.86 |
| Mn2–F9 | 1.730 | 1 | 1.077 | 0.86 | 0.86 |
| Mn1–F5 | 1.822 | 1 | 0.796 | 0.89 | 0.93 |
| Mn1–F19 | 1.822 | 1 | 0.791 | 0.89 | 0.93 |
| Mn1–F39 | 1.831 | 1 | 0.826 | 0.92 | 0.92 |
| Mn1–F21 | 1.834 | 1 | 0.763 | 0.90 | 0.94 |
| Mn1–F38 | 1.855 | 1 | 0.753 | 0.91 | 0.95 |
| Mn3–F18 | 1.900 | 1 | 0.624 | 0.95 | 0.95 |
| Mn3–F20 | 1.901 | 1 | 0.622 | 0.95 | 0.95 |
| Mn2–F17 | 1.911 | 1 | 0.618 | 0.96 | 0.96 |
| Mn2–F23 | 1.917 | 1 | 0.602 | 0.96 | 0.96 |
| Mn2–F35 | 1.942 | 1 | 0.554 | 0.95 | 0.99 |
| Mn3–F38 | 1.979 | 1 | 0.501 | 0.95 | 1.03 |
| Mn2–F1 | 2.022 | 1 | 0.467 | 1.01 | 1.01 |
| Mn3–F2 | 2.059 | 1 | 0.427 | 1.03 | 1.03 |
| Mn3–F39 | 2.142 | 1 | 0.366 | 1.07 | 1.07 |
| Sn1–F15 | 1.883 | 1 | 0.943 | 0.98 | 0.90 |
| Sn2–F11 | 1.891 | 1 | 0.925 | 0.98 | 0.91 |
| Sn3–F30 | 1.928 | 1 | 0.824 | 1.00 | 0.93 |
| Sn3–F28 | 1.955 | 1 | 0.762 | 1.02 | 0.94 |
| Sn1–F36 | 1.962 | 1 | 0.770 | 1.02 | 0.94 |
| Sn3–F29 | 1.972 | 1 | 0.723 | 1.03 | 0.95 |
| Sn3–F27 | 1.982 | 1 | 0.708 | 1.03 | 0.95 |
| Sn2–F40 | 1.994 | 1 | 0.707 | 1.02 | 0.98 |
| Sn3–F42 | 2.003 | 1 | 0.670 | 1.04 | 0.96 |
| Sn3–F44 | 2.006 | 1 | 0.665 | 1.04 | 0.96 |
| Sn2–F18 | 2.027 | 1 | 0.622 | 1.05 | 0.97 |
| Sn2–F20 | 2.033 | 1 | 0.612 | 1.06 | 0.98 |
| Sn1–F33 | 2.052 | 1 | 0.609 | 1.05 | 1.01 |
| Sn1–F7 | 2.076 | 1 | 0.553 | 1.06 | 1.02 |
| Sn1–F22 | 2.097 | 1 | 0.515 | 1.07 | 1.03 |
| Sn1–F24 | 2.097 | 1 | 0.515 | 1.07 | 1.03 |
| Sn2–F37 | 2.120 | 1 | 0.510 | 1.08 | 1.04 |
| Sn2–F3 | 2.142 | 1 | 0.467 | 1.09 | 1.05 |
| Sn1–F29 | 2.147 | 1 | 0.447 | 1.09 | 1.05 |
| Fe2–F1 | 1.826 | 1 | 0.807 | 0.91 | 0.91 |
| Fe1–F2 | 1.839 | 1 | 0.781 | 0.92 | 0.92 |
| Fe1–F8 | 1.891 | 1 | 0.681 | 0.95 | 0.95 |
| Fe2–F3 | 1.912 | 1 | 0.640 | 0.96 | 0.96 |
| Fe2–F4 | 1.932 | 1 | 0.604 | 0.97 | 0.97 |
| Fe1–F7 | 1.944 | 1 | 0.580 | 0.97 | 0.97 |
| Fe1–F42 | 1.979 | 1 | 0.521 | 0.99 | 0.99 |
| Fe2–F6 | 1.979 | 1 | 0.515 | 0.99 | 0.99 |
| Fe1–F44 | 1.983 | 1 | 0.516 | 0.99 | 0.99 |
| Fe1–F5 | 1.986 | 1 | 0.503 | 0.99 | 0.99 |
| Fe2–F43 | 1.993 | 1 | 0.508 | 1.00 | 1.00 |
| Fe2–F41 | 2.033 | 1 | 0.455 | 1.00 | 1.04 |
| Zr1–F10 | 1.900 | 1 | 0.980 | 1.01 | 0.89 |
| Zr2–F14 | 1.901 | 1 | 0.981 | 1.01 | 0.89 |
| Zr1–F23 | 2.034 | 1 | 0.650 | 1.08 | 0.96 |
| Zr1–F17 | 2.051 | 1 | 0.627 | 1.09 | 0.96 |
| Zr2–F37 | 2.075 | 1 | 0.619 | 1.10 | 0.98 |
| Zr2–F4 | 2.129 | 1 | 0.514 | 1.11 | 1.02 |
| Zr1–F33 | 2.131 | 1 | 0.527 | 1.11 | 1.02 |
| Zr2–F19 | 2.136 | 1 | 0.482 | 1.13 | 1.00 |
| Zr2–F21 | 2.138 | 1 | 0.479 | 1.11 | 1.03 |
| Zr1–F31 | 2.163 | 1 | 0.462 | 1.12 | 1.04 |
| Zr2–F32 | 2.187 | 1 | 0.436 | 1.14 | 1.05 |
| Zr1–F8 | 2.196 | 1 | 0.429 | 1.14 | 1.05 |
| Zr2–F27 | 2.219 | 1 | 0.391 | 1.15 | 1.07 |
| Zr1–F28 | 2.233 | 1 | 0.376 | 1.16 | 1.07 |
| Zr2–F40 | 2.239 | 1 | 0.402 | 1.16 | 1.07 |
| Zr1–F36 | 2.275 | 1 | 0.362 | 1.18 | 1.09 |

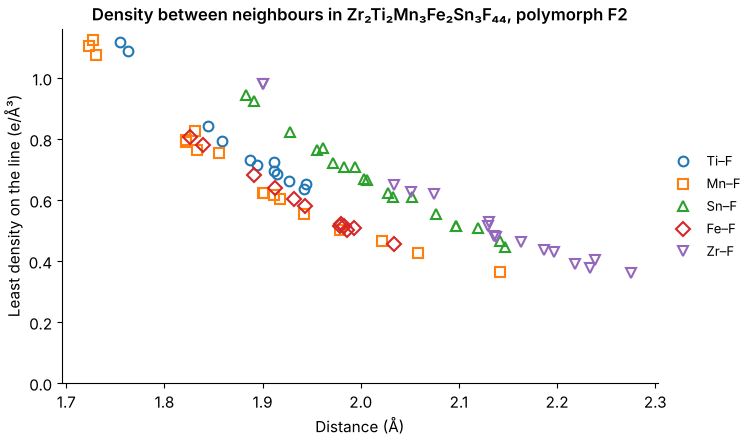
Ordering F2-1 (P1). The least electron density on the straight line between each pair of neighbours, against their distance.

This is the density in e/Å³ along the densest contact of each pair of elements, against the share of the way from the first atom to the second.

| Share | Ti–F, 1.76 Å | Mn–F, 1.73 Å | Sn–F, 1.88 Å | Fe–F, 1.83 Å | Zr–F, 1.90 Å |
| --- | --- | --- | --- | --- | --- |
| 0.15 | 18.8 | 23.2 | 39.8 | 28.7 | 54 |
| 0.20 | 10.5 | 16.1 | 24.8 | 19.1 | 13.8 |
| 0.25 | 7.95 | 10.3 | 15.3 | 10.7 | 6.34 |
| 0.30 | 5.29 | 5.75 | 7.92 | 5.37 | 4.23 |
| 0.35 | 3.24 | 3.14 | 3.9 | 2.68 | 2.86 |
| 0.40 | 2 | 1.84 | 2.02 | 1.45 | 1.89 |
| 0.45 | 1.35 | 1.28 | 1.23 | 0.939 | 1.3 |
| 0.50 | 1.13 | 1.12 | 0.961 | 0.807 | 1.02 |
| 0.55 | 1.2 | 1.24 | 0.987 | 0.912 | 1 |
| 0.60 | 1.55 | 1.61 | 1.24 | 1.24 | 1.24 |
| 0.65 | 2.22 | 2.26 | 1.75 | 1.85 | 1.76 |
| 0.70 | 3.32 | 3.32 | 2.62 | 2.87 | 2.69 |
| 0.75 | 5.07 | 4.97 | 4.05 | 4.5 | 4.23 |
| 0.80 | 7.62 | 7.31 | 6.27 | 6.98 | 6.66 |
| 0.85 | 10.9 | 10.3 | 9.25 | 10.3 | 9.98 |

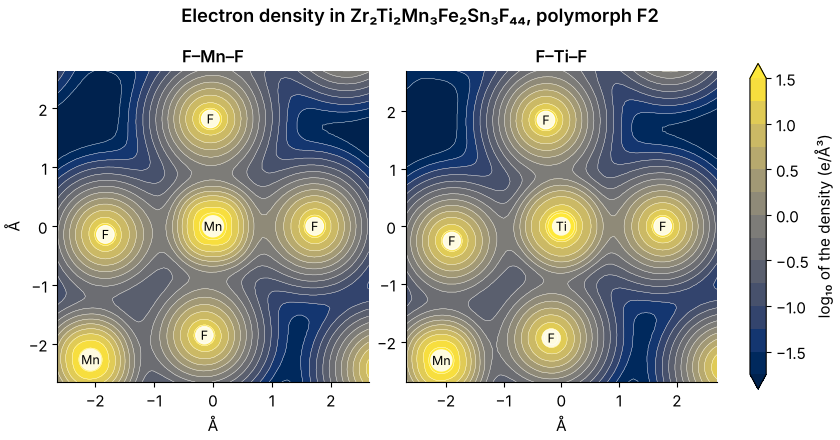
Ordering F2-1 (P1). The density of all electrons in planes through F–Mn–F and F–Ti–F, with contours a quarter of a decade apart. Atoms within 0.35 Å of a plane are labelled.

The electron localisation function, ELF, is near 1 where electrons pair, 0.5 in a uniform gas, and near 0 between closed shells. It was found from the smooth valence orbitals, as the mean of the two spins', on a grid of 48×60×64 points, so it is only qualitative near a nucleus, and means nothing inside the cores. These are its values along the same lines.

| Share | Ti–F | Mn–F | Sn–F | Fe–F | Zr–F |
| --- | --- | --- | --- | --- | --- |
| 0.25 | 0.82 | 0.66 | 0.02 | 0.67 | 0.84 |
| 0.30 | 0.80 | 0.58 | 0.07 | 0.59 | 0.85 |
| 0.35 | 0.70 | 0.43 | 0.14 | 0.41 | 0.80 |
| 0.40 | 0.48 | 0.27 | 0.21 | 0.22 | 0.63 |
| 0.45 | 0.27 | 0.18 | 0.25 | 0.13 | 0.39 |
| 0.50 | 0.21 | 0.24 | 0.29 | 0.18 | 0.25 |
| 0.55 | 0.33 | 0.43 | 0.41 | 0.36 | 0.29 |
| 0.60 | 0.57 | 0.64 | 0.58 | 0.59 | 0.48 |
| 0.65 | 0.75 | 0.77 | 0.73 | 0.76 | 0.69 |
| 0.70 | 0.80 | 0.79 | 0.78 | 0.82 | 0.79 |
| 0.75 | 0.78 | 0.75 | 0.76 | 0.80 | 0.80 |

| Pair | Mean ELF where the density is least |
| --- | --- |
| Ti–F | 0.17 |
| Mn–F | 0.15 |
| Sn–F | 0.22 |
| Fe–F | 0.16 |
| Zr–F | 0.14 |

Its maxima above 0.6 that lie over 0.45 Å from every nucleus mark bonding pairs, lone pairs, or the closed outer shell of an anion or a cation. One this close to a heavy atom can lie inside its core. In a void with almost no density the function is unreliable. Those over 0.5 Å beyond the nearest atom's covalent radius aren't listed. This is the highest beside each site.

| Nearest site | ELF | Fractional position | Distance (Å) | Next nearest | Its distance (Å) |
| --- | --- | --- | --- | --- | --- |
| Zr1 | 0.90 | 0.875 0.083 0.406 | 0.61 | F36 | 1.73 |
| Zr2 | 0.89 | 0.542 0.300 0.906 | 0.61 | F32 | 1.61 |
| F38 | 0.86 | 0.917 0.367 0.047 | 0.56 | Mn1 | 2.02 |
| F40 | 0.86 | 0.354 0.633 0.875 | 0.53 | Sn2 | 2.32 |
| F37 | 0.86 | 0.479 0.383 0.125 | 0.54 | F30 | 2.25 |
| F36 | 0.86 | 0.979 0.850 0.375 | 0.55 | Sn1 | 2.19 |
| F33 | 0.86 | 0.854 0.100 0.625 | 0.57 | F26 | 2.24 |
| F18 | 0.86 | 0.167 0.517 0.125 | 0.54 | Mn3 | 2.07 |
| F28 | 0.86 | 0.562 0.250 0.516 | 0.57 | Sn3 | 2.20 |
| F11 | 0.86 | 0.250 0.767 0.281 | 0.54 | Sn2 | 2.15 |
| F39 | 0.86 | 0.896 0.650 0.906 | 0.53 | Mn1 | 2.09 |
| F19 | 0.86 | 0.667 0.500 0.859 | 0.55 | Mn1 | 1.94 |
| F29 | 0.86 | 0.271 0.717 0.484 | 0.53 | Sn3 | 2.13 |
| F15 | 0.86 | 0.083 0.750 0.781 | 0.56 | Sn1 | 2.15 |
| F21 | 0.86 | 0.167 0.483 0.828 | 0.52 | Mn1 | 1.98 |
| F20 | 0.86 | 0.646 0.533 0.172 | 0.54 | Mn3 | 2.05 |
| F30 | 0.86 | 0.333 0.483 0.297 | 0.55 | Sn3 | 2.13 |
| F5 | 0.86 | 0.854 0.550 0.688 | 0.54 | Mn1 | 2.06 |
| F35 | 0.86 | 0.458 0.833 0.438 | 0.56 | Ti1 | 2.26 |
| F27 | 0.86 | 0.458 0.517 0.703 | 0.52 | Sn3 | 2.15 |
| F42 | 0.86 | 0.208 0.383 0.562 | 0.57 | Fe1 | 2.17 |
| F3 | 0.86 | 0.438 0.783 0.953 | 0.57 | Fe2 | 2.19 |
| F44 | 0.86 | 0.625 0.600 0.453 | 0.57 | Fe1 | 2.14 |
| F13 | 0.86 | 0.958 0.250 0.797 | 0.54 | Mn1 | 1.91 |
| F12 | 0.86 | 0.729 0.767 0.219 | 0.56 | Mn3 | 1.95 |
| F7 | 0.86 | 0.854 0.717 0.469 | 0.52 | Fe1 | 2.15 |
| F9 | 0.86 | 0.250 0.267 0.281 | 0.57 | Mn2 | 1.99 |
| F34 | 0.85 | 0.333 0.167 0.594 | 0.56 | Ti1 | 2.35 |
| F22 | 0.85 | 0.688 0.967 0.656 | 0.53 | Ti1 | 2.07 |
| F24 | 0.85 | 0.167 0.967 0.672 | 0.55 | Ti1 | 2.03 |
| F17 | 0.85 | 0.688 0.000 0.359 | 0.53 | F36 | 2.14 |
| F4 | 0.85 | 0.354 0.233 0.031 | 0.58 | Fe2 | 2.17 |
| F8 | 0.85 | 0.000 0.250 0.516 | 0.56 | Fe1 | 2.21 |
| F32 | 0.85 | 0.729 0.233 0.031 | 0.58 | Ti2 | 2.17 |
| F43 | 0.85 | 0.104 0.117 0.031 | 0.53 | Ti2 | 2.14 |
| F23 | 0.85 | 0.146 0.033 0.312 | 0.57 | Mn2 | 2.08 |
| F14 | 0.85 | 0.583 0.150 0.734 | 0.55 | F22 | 2.37 |
| F10 | 0.85 | 0.729 0.367 0.266 | 0.55 | F20 | 2.33 |
| F16 | 0.85 | 0.521 0.683 0.703 | 0.54 | Ti1 | 2.25 |
| F2 | 0.85 | 0.979 0.433 0.297 | 0.57 | Fe1 | 2.08 |
| F41 | 0.85 | 0.708 0.900 0.969 | 0.56 | Fe2 | 2.15 |
| F25 | 0.85 | 0.042 0.783 0.000 | 0.56 | Ti2 | 2.08 |
| F6 | 0.85 | 0.375 0.050 0.797 | 0.55 | Ti1 | 1.98 |
| F26 | 0.85 | 0.917 0.050 0.797 | 0.55 | Ti2 | 2.09 |
| F1 | 0.85 | 0.500 0.950 0.203 | 0.53 | Fe2 | 2.09 |
| F31 | 0.85 | 0.896 0.983 0.203 | 0.57 | Ti2 | 2.09 |
| Ti2 | 0.85 | 0.958 0.033 0.000 | 0.51 | F43 | 1.45 |
| Ti1 | 0.85 | 0.458 0.883 0.609 | 0.48 | F35 | 1.56 |
| Mn3 | 0.74 | 0.812 0.617 0.141 | 0.47 | F12 | 1.48 |
| Mn1 | 0.74 | 0.917 0.417 0.828 | 0.45 | F13 | 1.52 |
| Mn2 | 0.74 | 0.333 0.100 0.344 | 0.46 | F9 | 1.50 |

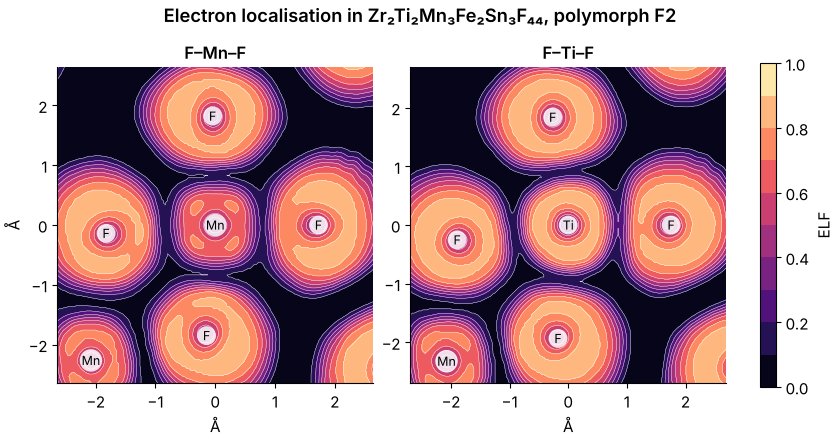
Ordering F2-1 (P1). The electron localisation function of the valence electrons in planes through F–Mn–F and F–Ti–F. Atoms within 0.35 Å of a plane are labelled, and values inside their cores mean nothing. Any specks or ragged edges where the density is low are numerical noise.

VASP averages an electron's electrostatic energy in the smooth density over a small sphere round each nucleus. Between atoms of one element, a lower energy tends to bind the core electrons more tightly. It isn't a core level, which also feels exchange and correlation, and the true shape of the atom's own shells inside its sphere. So calculated core levels can split by more or less. These are VASP's values in eV, with the atoms in order of atomic number.

```
 average (electrostatic) potential at core
       1-120.0845       2-120.0430       3-120.2059       4-120.3780       5-121.1227
       6-121.2706       7-120.5459       8-120.2375       9-119.4358      10-119.4131
      11-119.2335      12-119.4168      13-120.0878      14-119.5216      15-119.5138
      16-120.4720      17-120.4822      18-120.5740      19-121.2724      20-120.5940
      21-121.2587      22-121.2029      23-120.6132      24-121.1249      25-120.5770
      26-120.3688      27-120.7342      28-120.7862      29-120.9561      30-120.1186
      31-120.3606      32-120.5285      33-120.3229      34-120.2122      35-120.8575
      36-120.2452      37-120.1239      38-121.1480      39-120.3158      40-120.2896
      41-120.6477      42-121.0036      43-120.5958      44-121.0115      45-109.8059
      46-109.6770      47-101.0859      48 -98.4614      49 -98.5843      50 -97.9557
      51 -97.8959      52-112.8347      53-113.2279      54 -84.7490      55 -84.5640
      56 -84.7995
```

| Site | Energy at the core (eV) | Below the element's mean (eV) | Madelung potential of the Bader charges (V) | Of the nominal charges (V) |
| --- | --- | --- | --- | --- |
| Zr1 | -112.835 | -0.20 | -26.17 | -35.73 |
| Zr2 | -113.228 | +0.20 | -25.93 | -36.62 |
| Ti1 | -109.806 | +0.06 | -24.69 | -37.87 |
| Ti2 | -109.677 | -0.06 | -25.43 | -39.61 |
| Mn1 | -101.086 | +1.71 | -23.86 | -38.90 |
| Mn2 | -98.461 | -0.92 | -21.56 | -35.65 |
| Mn3 | -98.584 | -0.79 | -21.46 | -35.54 |
| Fe1 | -97.956 | +0.03 | -22.38 | -25.65 |
| Fe2 | -97.896 | -0.03 | -22.51 | -25.82 |
| Sn1 | -84.749 | +0.04 | -25.99 | -37.11 |
| Sn2 | -84.564 | -0.14 | -26.45 | -36.54 |
| Sn3 | -84.799 | +0.10 | -26.13 | -37.29 |
| F1 | -120.085 | -0.35 | +9.27 | +12.37 |
| F2 | -120.043 | -0.40 | +9.25 | +12.14 |
| F3 | -120.206 | -0.23 | +9.94 | +10.75 |
| F4 | -120.378 | -0.06 | +10.04 | +10.45 |
| F5 | -121.123 | +0.68 | +9.79 | +12.21 |
| F6 | -121.271 | +0.83 | +10.26 | +11.87 |
| F7 | -120.546 | +0.11 | +10.44 | +11.20 |
| F8 | -120.237 | -0.20 | +9.99 | +10.53 |
| F9 | -119.436 | -1.00 | +6.58 | +13.82 |
| F10 | -119.413 | -1.03 | +7.61 | +11.43 |
| F11 | -119.234 | -1.21 | +7.12 | +11.04 |
| F12 | -119.417 | -1.02 | +6.09 | +13.61 |
| F13 | -120.088 | -0.35 | +6.49 | +11.47 |
| F14 | -119.522 | -0.92 | +7.65 | +9.98 |
| F15 | -119.514 | -0.93 | +7.41 | +10.10 |
| F16 | -120.472 | +0.03 | +7.18 | +11.62 |
| F17 | -120.482 | +0.04 | +10.28 | +17.68 |
| F18 | -120.574 | +0.14 | +10.04 | +17.55 |
| F19 | -121.272 | +0.83 | +10.31 | +16.41 |
| F20 | -120.594 | +0.16 | +10.11 | +17.33 |
| F21 | -121.259 | +0.82 | +10.23 | +15.94 |
| F22 | -121.203 | +0.76 | +10.63 | +15.61 |
| F23 | -120.613 | +0.17 | +10.32 | +17.37 |
| F24 | -121.125 | +0.69 | +10.57 | +15.63 |
| F25 | -120.577 | +0.14 | +9.41 | +14.56 |
| F26 | -120.369 | -0.07 | +7.44 | +11.42 |
| F27 | -120.734 | +0.30 | +10.31 | +12.97 |
| F28 | -120.786 | +0.35 | +10.67 | +14.63 |
| F29 | -120.956 | +0.52 | +10.99 | +14.58 |
| F30 | -120.119 | -0.32 | +9.14 | +12.93 |
| F31 | -120.361 | -0.08 | +9.54 | +14.54 |
| F32 | -120.528 | +0.09 | +9.96 | +14.24 |
| F33 | -120.323 | -0.12 | +9.54 | +13.09 |
| F34 | -120.212 | -0.23 | +9.36 | +16.39 |
| F35 | -120.858 | +0.42 | +9.57 | +17.81 |
| F36 | -120.245 | -0.19 | +9.24 | +13.68 |
| F37 | -120.124 | -0.31 | +9.24 | +13.43 |
| F38 | -121.148 | +0.71 | +9.08 | +18.19 |
| F39 | -120.316 | -0.12 | +8.64 | +16.57 |
| F40 | -120.290 | -0.15 | +9.35 | +12.97 |
| F41 | -120.648 | +0.21 | +9.72 | +11.75 |
| F42 | -121.004 | +0.56 | +10.81 | +11.87 |
| F43 | -120.596 | +0.16 | +9.74 | +11.39 |
| F44 | -121.011 | +0.57 | +10.64 | +11.43 |

The Madelung potentials are Ewald sums over point charges at the other nuclei. A higher one binds electrons more tightly, but it leaves out the atom's own charge and the shapes of its neighbours, so it need not follow small shifts. Their energy, E = ½ Σ qV, is -9.23 eV per atom with the Bader charges and -19.49 with the nominal ones.

### Means over the orderings

The weights are scaled to add to one: 0.830 and 0.170. The spread is the weighted standard deviation.

| Element | Bader charge (e) | Spread between orderings (e) | Volume (Å³) |
| --- | --- | --- | --- |
| Zr | +2.902 | 0.001 | 9.39 |
| Ti | +2.551 | 0.001 | 6.59 |
| Mn | +2.172 | 0.000 | 7.09 |
| Fe | +2.219 | 0.000 | 7.19 |
| Sn | +2.855 | 0.000 | 9.11 |
| F | -0.691 | 0.000 | 13.90 |

| Pair | Distance (Å) | Least density (e/Å³) | Orderings that have it |
| --- | --- | --- | --- |
| Ti–F | 1.877 | 0.782 | F2-70 (P1) and F2-1 (P1) |
| Mn–F | 1.891 | 0.703 | F2-70 (P1) and F2-1 (P1) |
| Sn–F | 2.047 | 0.624 | F2-70 (P1) and F2-1 (P1) |
| Fe–F | 1.940 | 0.594 | F2-70 (P1) and F2-1 (P1) |
| Zr–F | 2.122 | 0.548 | F2-70 (P1) and F2-1 (P1) |

## Thermal expansion and heat capacity of polymorph F2

The phonons here are calculated in the learned interatomic potential that was used for the structure search.

A harmonic crystal doesn't expand. A real one does because its frequencies change with strain, so that straining it can lower the phonons' free energy at the cost of some elastic energy. Two routes are taken. The first expands to first order about the static structure, which gives every direction. The second finds the least of the free energy over several volumes, which also gives the bulk modulus against temperature, but it keeps the static shape of the cell at each volume. Neither includes the change of frequency that the phonons' own amplitudes bring.

Polymorph F2 is an ensemble of orderings. The values are for ordering F2-70 (P1, 56 atoms), ordering F2-1 (P1, 56 atoms) and ordering F2-190 (P1, 56 atoms), which stand for 79%, 16% and 5% of its weight at 300 K, each for itself and for any uncalculated orderings that are assigned to it. Its values are their averages with those weights, scaled to add up to one, at every temperature, and a spread is their weighted standard deviation. Each is a periodic ordering, so disorder within a crystal isn't included.

### Ordering F2-70

The ordering (P1, 56 atoms) was taken from DFT and relaxed again in the learned potential, since phonons need a structure at rest in the forces that are used. Its volume went from 12.601 to 12.628 Å³ per atom, a change of 0.2%, and the furthest that an atom moved within the cell was 0.125 Å. The conventional cell is then a = 7.595, b = 9.911 and c = 10.107 Å, with α = 89.1°, β = 89.9° and γ = 68.4°.

The force constants come from moving each of the 56 atoms of the primitive cell by ±0.02 Å along three axes, in a supercell of 448 atoms whose shortest repeat is 18.2 Å. On a mesh of 8×6×6 wave vectors, which avoids Γ, the frequencies reach 23.34 THz and average 9.41 THz. The lowest is 0.26 THz, so none on this mesh is imaginary.

The softest interpolated modes were calculated again in supercells that hold their wave vectors, which are given in the conventional cell's reciprocal axes.

| q | Atoms in the supercell | Lowest mode as interpolated (THz) | Calculated directly (THz) |
| --- | --- | --- | --- |
| (0, 0, 1/4) | 224 | 0.29i | 0.59 |

The mesh's modes are spread as follows, per atom of the crystal. Each mode is divided among the elements by their shares of its kinetic energy.

| Frequency (THz) | All | F | Mn | Ti | Fe | Zr | Sn |
| --- | --- | --- | --- | --- | --- | --- | --- |
| 0.00 to 0.78 | 0.0040 | 0.0019 | 0.0004 | 0.0002 | 0.0002 | 0.0004 | 0.0009 |
| 0.78 to 1.56 | 0.0417 | 0.0206 | 0.0027 | 0.0018 | 0.0019 | 0.0029 | 0.0118 |
| 1.56 to 2.33 | 0.1204 | 0.0756 | 0.0108 | 0.0047 | 0.0042 | 0.0066 | 0.0185 |
| 2.33 to 3.11 | 0.1658 | 0.1181 | 0.0112 | 0.0053 | 0.0050 | 0.0092 | 0.0170 |
| 3.11 to 3.89 | 0.1851 | 0.1405 | 0.0086 | 0.0045 | 0.0061 | 0.0081 | 0.0174 |
| 3.89 to 4.67 | 0.1731 | 0.1326 | 0.0070 | 0.0044 | 0.0080 | 0.0076 | 0.0135 |
| 4.67 to 5.45 | 0.1879 | 0.1465 | 0.0073 | 0.0058 | 0.0083 | 0.0082 | 0.0117 |
| 5.45 to 6.22 | 0.1612 | 0.1277 | 0.0055 | 0.0033 | 0.0057 | 0.0086 | 0.0104 |
| 6.22 to 7.00 | 0.2091 | 0.1689 | 0.0072 | 0.0034 | 0.0056 | 0.0115 | 0.0125 |
| 7.00 to 7.78 | 0.1680 | 0.1366 | 0.0076 | 0.0034 | 0.0051 | 0.0074 | 0.0079 |
| 7.78 to 8.56 | 0.1395 | 0.1199 | 0.0042 | 0.0028 | 0.0058 | 0.0025 | 0.0043 |
| 8.56 to 9.34 | 0.1877 | 0.1615 | 0.0059 | 0.0052 | 0.0075 | 0.0035 | 0.0042 |
| 9.34 to 10.11 | 0.1715 | 0.1380 | 0.0111 | 0.0065 | 0.0088 | 0.0036 | 0.0034 |
| 10.11 to 10.89 | 0.1344 | 0.1012 | 0.0116 | 0.0056 | 0.0089 | 0.0036 | 0.0035 |
| 10.89 to 11.67 | 0.0889 | 0.0583 | 0.0112 | 0.0035 | 0.0072 | 0.0048 | 0.0039 |
| 11.67 to 12.45 | 0.0604 | 0.0418 | 0.0075 | 0.0038 | 0.0012 | 0.0052 | 0.0010 |
| 12.45 to 13.22 | 0.0443 | 0.0371 | 0.0008 | 0.0034 | 0.0006 | 0.0017 | 0.0006 |
| 13.22 to 14.00 | 0.0781 | 0.0668 | 0.0013 | 0.0056 | 0.0022 | 0.0013 | 0.0009 |
| 14.00 to 14.78 | 0.0606 | 0.0517 | 0.0014 | 0.0022 | 0.0034 | 0.0013 | 0.0006 |
| 14.78 to 15.56 | 0.0735 | 0.0641 | 0.0021 | 0.0017 | 0.0043 | 0.0006 | 0.0007 |
| 15.56 to 16.34 | 0.0789 | 0.0689 | 0.0033 | 0.0032 | 0.0012 | 0.0004 | 0.0018 |
| 16.34 to 17.11 | 0.0616 | 0.0493 | 0.0066 | 0.0034 | 0.0007 | 0.0003 | 0.0013 |
| 17.11 to 17.89 | 0.0651 | 0.0543 | 0.0025 | 0.0040 | 0.0010 | 0.0004 | 0.0029 |
| 17.89 to 18.67 | 0.0511 | 0.0436 | 0.0014 | 0.0026 | 0.0014 | 0.0009 | 0.0012 |
| 18.67 to 19.45 | 0.0562 | 0.0482 | 0.0018 | 0.0017 | 0.0013 | 0.0019 | 0.0013 |
| 19.45 to 20.23 | 0.0732 | 0.0624 | 0.0022 | 0.0027 | 0.0011 | 0.0018 | 0.0030 |
| 20.23 to 21.00 | 0.0398 | 0.0345 | 0.0005 | 0.0012 | 0.0002 | 0.0008 | 0.0025 |
| 21.00 to 21.78 | 0.0378 | 0.0302 | 0.0032 | 0.0013 | 0.0002 | 0.0013 | 0.0017 |
| 21.78 to 22.56 | 0.0453 | 0.0313 | 0.0122 | 0.0014 | 0.0001 | 0.0002 | 0.0001 |
| 22.56 to 23.34 | 0.0357 | 0.0249 | 0.0016 | 0.0087 | 0.0001 | 0.0002 | 0.0002 |

#### Heat capacity and entropy

With x = hν/kT, a mode adds k·x²eˣ/(eˣ − 1)² to the heat capacity, k[x/(eˣ − 1) − ln(1 − e⁻ˣ)] to the entropy, and hν/2 + kT ln(1 − e⁻ˣ) to the free energy. These are averaged over the mesh, and given per atom. The mean square frequency is 120.29 THz², which corresponds to a Debye temperature of (h/k)·√(5⟨ν²⟩/3) = 680 K.

| T (K) | Free energy (meV) | Energy (meV) | Entropy (k) | Cv (k) | Cv (J/(g K)) |
| --- | --- | --- | --- | --- | --- |
| 0 | 58.35 | 58.35 | 0.0000 | 0.0000 | 0.0000 |
| 30 | 58.31 | 58.47 | 0.0643 | 0.1671 | 0.0445 |
| 40 | 58.23 | 58.67 | 0.1298 | 0.2972 | 0.0792 |
| 50 | 58.08 | 58.99 | 0.2112 | 0.4388 | 0.1170 |
| 75 | 57.37 | 60.33 | 0.4575 | 0.7984 | 0.2128 |
| 100 | 56.09 | 62.41 | 0.7331 | 1.1259 | 0.3001 |
| 125 | 54.20 | 65.14 | 1.0154 | 1.4059 | 0.3748 |
| 150 | 51.72 | 68.43 | 1.2931 | 1.6408 | 0.4374 |
| 200 | 45.00 | 76.32 | 1.8174 | 1.9998 | 0.5331 |
| 250 | 36.13 | 85.51 | 2.2921 | 2.2485 | 0.5994 |
| 300 | 25.32 | 95.59 | 2.7183 | 2.4224 | 0.6457 |
| 350 | 12.76 | 106.31 | 3.1015 | 2.5460 | 0.6787 |
| 400 | −1.36 | 117.48 | 3.4477 | 2.6358 | 0.7026 |
| 450 | −16.90 | 128.99 | 3.7622 | 2.7024 | 0.7203 |
| 500 | −33.74 | 140.75 | 4.0496 | 2.7529 | 0.7338 |
| 600 | −70.88 | 164.79 | 4.5582 | 2.8226 | 0.7524 |
| 700 | −112.10 | 189.32 | 4.9969 | 2.8669 | 0.7642 |
| 800 | −156.85 | 214.16 | 5.3818 | 2.8967 | 0.7721 |
| 900 | −204.73 | 239.22 | 5.7242 | 2.9176 | 0.7777 |
| 1000 | −255.41 | 264.43 | 6.0324 | 2.9328 | 0.7818 |

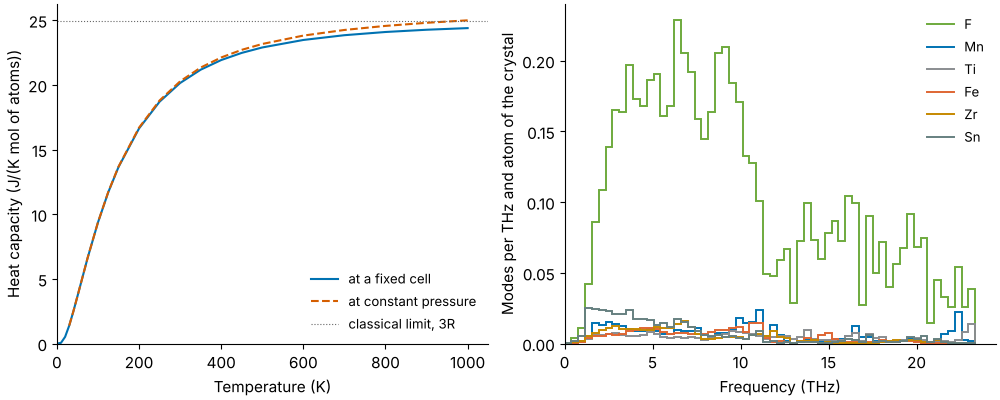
The lattice's heat capacity in ordering F2-70 (left), and the density of the phonons from which it comes, divided among the elements by their shares of each mode's kinetic energy (right).

#### Stiffness

The cell was strained by ±0.6% in each of the six Voigt directions, with shears as engineering strains, and its atoms were relaxed each time. x, y and z are the Cartesian axes in which the conventional cell's unit vectors are a = (1.000, 0.001, 0.001), b = (0.367, 0.930, 0.003), c = (0.001, 0.013, 1.000). Stresses are in GPa, and positive in tension.

| Strain | xx | yy | zz | yz | xz | xy | Energy (meV/atom) | Largest shift (Å) |
| --- | --- | --- | --- | --- | --- | --- | --- | --- |
| +xx | 1.346 | 0.170 | 0.178 | 0.003 | 0.000 | 0.020 | 0.323 | 0.018 |
| −xx | −1.382 | −0.175 | −0.172 | −0.001 | −0.002 | −0.017 | 0.328 | 0.020 |
| +yy | 0.174 | 0.475 | 0.139 | −0.020 | 0.000 | −0.020 | 0.116 | 0.024 |
| −yy | −0.172 | −0.492 | −0.143 | 0.025 | 0.001 | 0.024 | 0.118 | 0.024 |
| +zz | 0.176 | 0.135 | 0.636 | −0.006 | −0.003 | −0.012 | 0.152 | 0.024 |
| −zz | −0.173 | −0.146 | −0.680 | 0.016 | 0.006 | 0.009 | 0.159 | 0.024 |
| +yz | 0.001 | −0.023 | −0.012 | 0.161 | −0.001 | −0.008 | 0.041 | 0.012 |
| −yz | −0.002 | 0.022 | 0.012 | −0.161 | 0.001 | 0.008 | 0.041 | 0.012 |
| +xz | −0.001 | −0.003 | −0.008 | −0.001 | 0.146 | 0.008 | 0.037 | 0.020 |
| −xz | −0.003 | −0.001 | 0.003 | 0.001 | −0.148 | −0.006 | 0.038 | 0.020 |
| +xy | 0.015 | −0.024 | −0.011 | −0.007 | 0.005 | 0.200 | 0.050 | 0.019 |
| −xy | −0.023 | 0.020 | 0.011 | 0.010 | −0.009 | −0.193 | 0.049 | 0.019 |

Each column of the stiffness is the difference between two such stresses over 0.012. So C₁₁ = (1.346 − (−1.382))/0.012 = 227.3 GPa. Making the matrix symmetric and giving it the relaxed structure's symmetry changes no entry by more than 0.1 GPa.

| C (GPa) | xx | yy | zz | yz | xz | xy |
| --- | --- | --- | --- | --- | --- | --- |
| xx | 227.3 | 28.8 | 29.2 | 0.3 | 0.2 | 3.1 |
| yy | 28.8 | 80.6 | 23.4 | −3.7 | −0.2 | −3.7 |
| zz | 29.2 | 23.4 | 109.6 | −1.9 | −0.8 | −1.8 |
| yz | 0.3 | −3.7 | −1.9 | 26.9 | −0.1 | −1.4 |
| xz | 0.2 | −0.2 | −0.8 | −0.1 | 24.5 | 1.2 |
| xy | 3.1 | −3.7 | −1.8 | −1.4 | 1.2 | 32.8 |

Its least eigenvalue is 24.3 GPa, so it resists every strain. Its inverse is the compliance S, and one over the sum of S's upper left nine entries is the static bulk modulus under even pressure, 53.7 GPa.

#### Grüneisen parameters

The force constants were calculated again in each of the twelve strained cells. A mode with eigenvector e and angular frequency ω then has γᵢ = −⟨e|∂D/∂εᵢ|e⟩/(2ω²) = −∂ln ω/∂εᵢ, where D is the dynamical matrix, and its volume parameter is the mean of γ along x, y and z. The optical modes at Γ are these. Modes within 0.005 THz share their mean. No separate long-range electric term is added to the phonons, so the splitting of longitudinal from transverse optical modes is missing at Γ and rough near it.

| Mode | THz | Mostly | γ xx | γ yy | γ zz | γ volume |
| --- | --- | --- | --- | --- | --- | --- |
| 4 | 1.30 | F 44% | 7.88 | 7.67 | 8.34 | 7.96 |
| 5 | 1.56 | F 46% | 0.49 | 1.87 | 0.89 | 1.09 |
| 6 | 1.73 | F 72% | −4.47 | −0.15 | −1.25 | −1.96 |
| 7 | 1.79 | F 71% | −7.79 | 0.06 | −0.30 | −2.68 |
| 8 | 1.88 | F 73% | −0.43 | 1.46 | −0.32 | 0.24 |
| 9 | 1.94 | F 44% | 1.86 | 1.28 | 0.03 | 1.05 |
| 10 | 2.06 | F 72% | −0.83 | −1.24 | 0.36 | −0.57 |
| 11 | 2.10 | F 76% | −2.82 | −0.64 | 0.77 | −0.90 |
| 12 | 2.26 | F 85% | −6.48 | −0.08 | −0.11 | −2.23 |
| 13 | 2.31 | F 51% | −0.28 | 0.55 | 0.36 | 0.21 |
| 14 | 2.42 | F 61% | −1.59 | 0.54 | −0.23 | −0.43 |
| 15 | 2.52 | F 78% | −1.91 | 1.49 | −0.79 | −0.41 |
| 16 | 2.58 | F 62% | −1.27 | 0.28 | −0.68 | −0.56 |
| 17 | 2.66 | F 60% | −0.81 | 0.75 | −0.18 | −0.08 |
| 18 | 2.79 | F 67% | 1.01 | 1.01 | −1.03 | 0.33 |
| 19 | 2.85 | F 59% | −0.18 | 1.58 | 1.11 | 0.84 |
| 20 | 2.91 | F 77% | −1.17 | 1.41 | 0.17 | 0.14 |
| 21 | 3.05 | F 66% | −0.82 | 2.58 | 2.51 | 1.42 |
| 22 | 3.10 | F 62% | −1.09 | 0.93 | 0.11 | −0.02 |
| 23 | 3.20 | F 72% | −0.36 | 0.82 | −0.60 | −0.05 |
| 24 | 3.28 | F 45% | 0.40 | 1.23 | 0.26 | 0.63 |
| 25 | 3.41 | F 73% | 1.13 | 0.68 | 0.36 | 0.72 |
| 26 | 3.48 | F 76% | 0.42 | 0.92 | −0.55 | 0.27 |
| 27 | 3.57 | F 83% | −0.13 | 1.11 | 0.32 | 0.43 |
| 28 | 3.64 | F 89% | 0.19 | 1.14 | 0.43 | 0.58 |
| 29 | 3.70 | F 78% | −0.35 | 0.53 | −0.19 | 0.00 |
| 30 | 3.85 | F 80% | −0.06 | 0.67 | −0.10 | 0.17 |
| 31 | 3.86 | F 85% | −0.22 | 0.78 | −0.07 | 0.16 |
| 32 | 4.07 | F 91% | 0.02 | 1.02 | 0.44 | 0.49 |
| 33 | 4.15 | F 81% | 1.00 | 0.35 | 0.07 | 0.47 |
| 34 | 4.23 | F 74% | 0.24 | 0.54 | 0.63 | 0.47 |
| 35 | 4.34 | F 83% | 0.73 | 0.70 | −0.01 | 0.47 |
| 36 | 4.61 | F 70% | 0.42 | 0.95 | 1.04 | 0.80 |
| 37 | 4.61 | F 77% | 0.42 | 0.95 | 1.04 | 0.80 |
| 38 | 4.72 | F 71% | 0.10 | 0.60 | 0.20 | 0.30 |
| 39 | 4.77 | F 79% | 2.37 | 0.87 | −0.04 | 1.06 |
| 40 | 4.88 | F 75% | 0.90 | 0.62 | 0.37 | 0.63 |
| 41 | 4.91 | F 79% | 0.55 | 0.13 | 0.12 | 0.27 |
| 42 | 5.00 | F 80% | 0.24 | 0.73 | 0.44 | 0.47 |
| 43 | 5.01 | F 77% | 0.47 | 0.02 | −0.16 | 0.11 |
| 44 | 5.14 | F 85% | 0.12 | 0.26 | −0.09 | 0.10 |
| 45 | 5.23 | F 87% | 0.66 | 0.85 | 0.03 | 0.51 |
| 46 | 5.29 | F 91% | 0.68 | 0.09 | −0.24 | 0.18 |
| 47 | 5.34 | F 82% | 0.12 | 0.55 | 0.10 | 0.26 |
| 48 | 5.37 | F 75% | 0.12 | 0.57 | 0.00 | 0.23 |
| 49 | 5.42 | F 81% | 1.22 | 0.55 | 0.09 | 0.62 |
| 50 | 5.53 | F 83% | 1.47 | 0.57 | 0.29 | 0.78 |
| 51 | 5.67 | F 83% | 0.97 | 0.73 | 0.18 | 0.63 |
| 52 | 5.73 | F 76% | 1.71 | 0.40 | 0.36 | 0.82 |
| 53 | 5.78 | F 84% | 0.32 | 0.37 | 0.08 | 0.26 |
| 54 | 5.84 | F 79% | 0.93 | 0.67 | 0.09 | 0.56 |
| 55 | 5.90 | F 82% | 0.11 | 0.49 | 0.13 | 0.25 |
| 56 | 6.00 | F 77% | 0.66 | 0.37 | −0.18 | 0.28 |
| 57 | 6.10 | F 79% | 0.73 | 0.98 | 0.16 | 0.62 |
| 58 | 6.11 | F 85% | 1.25 | 0.82 | 0.34 | 0.80 |
| 59 | 6.20 | F 82% | 0.46 | 0.92 | 0.70 | 0.69 |
| 60 | 6.27 | F 76% | 0.45 | 0.91 | 0.15 | 0.50 |
| 61 | 6.28 | F 83% | 1.18 | 0.42 | −0.09 | 0.51 |
| 62 | 6.33 | F 82% | 0.87 | 0.62 | 0.07 | 0.52 |
| 63 | 6.38 | F 80% | 0.68 | 1.25 | 0.34 | 0.76 |
| 64 | 6.54 | F 83% | 1.02 | 0.71 | −0.04 | 0.56 |
| 65 | 6.54 | F 88% | 0.87 | 0.69 | 0.17 | 0.58 |
| 66 | 6.58 | F 84% | 0.64 | 0.38 | 0.27 | 0.43 |
| 67 | 6.63 | F 77% | 0.70 | 1.38 | 0.27 | 0.78 |
| 68 | 6.76 | F 82% | 0.76 | 0.72 | 0.56 | 0.68 |
| 69 | 6.79 | F 82% | 0.67 | 1.15 | 0.63 | 0.81 |
| 70 | 6.90 | F 90% | 1.43 | 1.31 | 0.42 | 1.06 |
| 71 | 6.92 | F 86% | 1.28 | 0.77 | 0.14 | 0.73 |
| 72 | 7.03 | F 84% | 0.96 | 0.56 | 0.31 | 0.61 |
| 73 | 7.19 | F 84% | −0.04 | 0.61 | 0.46 | 0.35 |
| 74 | 7.20 | F 82% | 0.13 | 0.86 | 0.32 | 0.44 |
| 75 | 7.23 | F 84% | 0.96 | 0.81 | 0.79 | 0.85 |
| 76 | 7.30 | F 91% | 0.48 | 0.79 | 0.45 | 0.57 |
| 77 | 7.34 | F 89% | 0.57 | 0.60 | 0.39 | 0.52 |
| 78 | 7.49 | F 85% | 0.44 | 0.81 | 1.04 | 0.76 |
| 79 | 7.50 | F 80% | 0.34 | 0.64 | 0.91 | 0.63 |
| 80 | 7.69 | F 75% | 0.15 | 0.79 | 1.58 | 0.84 |
| 81 | 7.81 | F 80% | 1.09 | 0.89 | 0.60 | 0.86 |
| 82 | 8.00 | F 87% | 0.77 | 0.50 | 1.11 | 0.79 |
| 83 | 8.11 | F 94% | 0.46 | 0.67 | 0.57 | 0.57 |
| 84 | 8.21 | F 88% | 0.60 | 0.54 | 0.40 | 0.51 |
| 85 | 8.28 | F 87% | 0.89 | 0.80 | 1.15 | 0.95 |
| 86 | 8.45 | F 89% | 1.22 | 0.49 | 0.56 | 0.76 |
| 87 | 8.52 | F 80% | 0.56 | 0.91 | 0.70 | 0.72 |
| 88 | 8.55 | F 87% | 0.34 | 1.25 | 0.66 | 0.75 |
| 89 | 8.66 | F 78% | 0.20 | 0.83 | 0.88 | 0.63 |
| 90 | 8.70 | F 91% | 0.66 | 0.75 | 0.36 | 0.59 |
| 91 | 8.80 | F 90% | 0.66 | 1.00 | 0.58 | 0.75 |
| 92 | 8.86 | F 88% | 0.67 | 0.23 | 0.37 | 0.42 |
| 93 | 8.94 | F 80% | 0.72 | 0.51 | 0.15 | 0.46 |
| 94 | 9.00 | F 82% | 0.56 | 0.43 | 0.20 | 0.40 |
| 95 | 9.03 | F 80% | 0.59 | 0.75 | 0.61 | 0.65 |
| 96 | 9.13 | F 93% | 0.56 | 0.55 | 0.45 | 0.52 |
| 97 | 9.22 | F 87% | 0.70 | 0.62 | 0.33 | 0.55 |
| 98 | 9.25 | F 87% | 0.46 | 0.52 | 0.77 | 0.58 |
| 99 | 9.32 | F 91% | 0.71 | 0.63 | 0.33 | 0.56 |
| 100 | 9.42 | F 90% | 0.63 | 0.69 | 0.41 | 0.58 |
| 101 | 9.59 | F 74% | 0.32 | 0.63 | 0.91 | 0.62 |
| 102 | 9.63 | F 91% | 0.89 | 0.17 | −0.11 | 0.32 |
| 103 | 9.73 | F 76% | 0.29 | 0.68 | 0.24 | 0.40 |
| 104 | 9.77 | F 72% | 0.84 | 0.60 | 0.47 | 0.64 |
| 105 | 9.82 | F 88% | 0.69 | 0.65 | −0.05 | 0.43 |
| 106 | 9.86 | F 86% | 0.99 | 0.61 | −0.07 | 0.51 |
| 107 | 9.97 | F 79% | 0.14 | 0.86 | 0.19 | 0.40 |
| 108 | 10.05 | F 83% | 0.05 | 0.91 | 0.37 | 0.45 |
| 109 | 10.19 | F 71% | 0.22 | 0.54 | 0.76 | 0.51 |
| 110 | 10.37 | F 81% | 0.42 | 0.31 | 0.74 | 0.49 |
| 111 | 10.57 | F 81% | 0.51 | 2.04 | 0.51 | 1.02 |
| 112 | 10.71 | F 69% | 1.79 | 0.73 | 0.54 | 1.02 |
| 113 | 10.80 | F 70% | 1.01 | 0.69 | 0.78 | 0.83 |
| 114 | 10.91 | F 78% | 1.90 | 1.25 | 0.76 | 1.30 |
| 115 | 10.92 | F 72% | 2.58 | 0.79 | 0.18 | 1.18 |
| 116 | 11.02 | F 54% | 2.67 | 0.38 | 0.21 | 1.08 |
| 117 | 11.10 | F 55% | 1.43 | 0.50 | 1.54 | 1.15 |
| 118 | 11.21 | F 53% | 2.04 | 0.55 | 1.28 | 1.29 |
| 119 | 11.32 | F 77% | 1.31 | 1.09 | 0.60 | 1.00 |
| 120 | 11.60 | F 91% | 0.53 | 1.78 | 1.16 | 1.16 |
| 121 | 12.09 | F 39% | 2.57 | 0.32 | 0.27 | 1.05 |
| 122 | 12.24 | F 81% | 1.35 | 0.38 | 0.03 | 0.59 |
| 123 | 12.52 | F 72% | 2.77 | 0.60 | 0.50 | 1.29 |
| 124 | 12.68 | F 61% | 2.98 | 0.37 | 0.26 | 1.20 |
| 125 | 12.81 | F 88% | 0.75 | 0.88 | 0.56 | 0.73 |
| 126 | 13.19 | F 93% | 1.12 | 1.01 | 1.23 | 1.12 |
| 127 | 13.52 | F 86% | 1.43 | 0.26 | 0.94 | 0.88 |
| 128 | 13.71 | F 91% | 1.85 | 1.23 | 0.15 | 1.08 |
| 129 | 13.76 | F 76% | 1.44 | 0.20 | 0.56 | 0.73 |
| 130 | 13.88 | F 71% | 1.66 | 0.41 | 0.69 | 0.92 |
| 131 | 14.09 | F 86% | 1.62 | 0.86 | 0.98 | 1.15 |
| 132 | 14.33 | F 85% | 1.02 | 0.38 | 1.20 | 0.87 |
| 133 | 14.56 | F 84% | 1.18 | 1.23 | 1.04 | 1.15 |
| 134 | 14.79 | F 84% | 1.04 | 1.32 | 0.42 | 0.93 |
| 135 | 14.92 | F 85% | 1.36 | 0.84 | 0.65 | 0.95 |
| 136 | 15.35 | F 85% | 1.70 | 0.48 | 0.71 | 0.96 |
| 137 | 15.40 | F 93% | 1.16 | 0.73 | 1.34 | 1.08 |
| 138 | 15.62 | F 89% | 1.49 | 0.50 | 0.66 | 0.88 |
| 139 | 15.96 | F 86% | 1.02 | 0.75 | 0.76 | 0.84 |
| 140 | 16.14 | F 89% | 3.42 | 0.17 | 0.07 | 1.22 |
| 141 | 16.40 | F 87% | 1.20 | 0.04 | 0.90 | 0.71 |
| 142 | 16.49 | F 84% | 0.88 | 0.14 | 0.47 | 0.49 |
| 143 | 16.58 | F 81% | 1.95 | 0.39 | 0.97 | 1.10 |
| 144 | 16.62 | F 85% | 2.07 | 0.26 | 0.99 | 1.10 |
| 145 | 16.77 | F 77% | 4.33 | 0.43 | 0.37 | 1.71 |
| 146 | 16.99 | F 81% | 2.36 | 0.40 | 0.64 | 1.13 |
| 147 | 17.07 | F 77% | 2.98 | 0.45 | 0.59 | 1.34 |
| 148 | 17.29 | F 76% | 2.27 | 0.47 | 0.73 | 1.15 |
| 149 | 17.43 | F 78% | 2.40 | 0.54 | 0.69 | 1.21 |
| 150 | 17.79 | F 85% | 1.68 | 0.50 | 0.88 | 1.02 |
| 151 | 17.94 | F 88% | 1.41 | 0.41 | 1.06 | 0.96 |
| 152 | 18.14 | F 88% | 0.92 | 0.78 | 1.19 | 0.96 |
| 153 | 18.29 | F 89% | 1.31 | 0.56 | 0.73 | 0.87 |
| 154 | 18.75 | F 89% | 0.54 | 0.61 | 0.93 | 0.69 |
| 155 | 19.26 | F 88% | 0.85 | 0.53 | 0.92 | 0.77 |
| 156 | 19.44 | F 85% | 0.78 | 0.27 | 0.75 | 0.60 |
| 157 | 19.64 | F 89% | 0.94 | 0.34 | 0.63 | 0.64 |
| 158 | 19.69 | F 85% | 0.73 | 0.59 | 0.62 | 0.64 |
| 159 | 19.95 | F 87% | 0.50 | 0.35 | 0.85 | 0.57 |
| 160 | 20.12 | F 88% | 0.28 | 0.18 | 0.26 | 0.24 |
| 161 | 20.51 | F 89% | 0.72 | 0.20 | 0.24 | 0.39 |
| 162 | 20.67 | F 85% | 0.30 | 0.11 | 0.14 | 0.19 |
| 163 | 21.14 | F 86% | 0.59 | 0.18 | 0.16 | 0.31 |
| 164 | 21.73 | F 72% | −0.25 | −0.11 | 0.15 | −0.07 |
| 165 | 22.18 | F 70% | −0.17 | 0.00 | 0.26 | 0.03 |
| 166 | 22.38 | F 67% | −0.02 | −0.12 | 0.09 | −0.02 |
| 167 | 22.64 | F 70% | 0.32 | −0.76 | −0.61 | −0.35 |
| 168 | 23.07 | F 71% | −0.13 | 0.01 | 0.25 | 0.04 |

Over the whole mesh, with the branches numbered by frequency at each wave vector:

| Branch | Range (THz) | Mean γ | Its standard deviation | Heat capacity at 300 K (k) | Mostly |
| --- | --- | --- | --- | --- | --- |
| 1 | 0.26 to 1.49 | 4.27 | 4.08 | 0.997 | F 47% |
| 2 | 0.44 to 1.81 | 1.35 | 1.62 | 0.996 | F 51% |
| 3 | 0.64 to 1.86 | 1.44 | 2.17 | 0.995 | F 53% |
| 4 | 1.32 to 1.96 | 0.05 | 1.64 | 0.994 | F 58% |
| 5 | 1.50 to 2.05 | −0.18 | 1.23 | 0.993 | F 60% |
| 6 | 1.62 to 2.20 | −0.44 | 1.20 | 0.992 | F 62% |
| 7 | 1.73 to 2.32 | −0.21 | 1.14 | 0.991 | F 65% |
| 8 | 1.86 to 2.41 | 0.03 | 0.79 | 0.990 | F 65% |
| 9 | 1.93 to 2.60 | −0.05 | 0.58 | 0.989 | F 68% |
| 10 | 2.07 to 2.70 | −0.03 | 0.66 | 0.988 | F 70% |
| 11 | 2.13 to 2.74 | 0.11 | 0.78 | 0.987 | F 69% |
| 12 | 2.26 to 2.84 | 0.08 | 0.52 | 0.986 | F 70% |
| 13 | 2.30 to 2.93 | −0.06 | 0.48 | 0.985 | F 72% |
| 14 | 2.38 to 2.99 | 0.03 | 0.60 | 0.984 | F 73% |
| 15 | 2.47 to 3.07 | 0.13 | 0.44 | 0.983 | F 74% |
| 16 | 2.59 to 3.13 | 0.09 | 0.48 | 0.983 | F 74% |
| 17 | 2.67 to 3.22 | 0.20 | 0.39 | 0.982 | F 73% |
| 18 | 2.73 to 3.30 | 0.30 | 0.40 | 0.981 | F 74% |
| 19 | 2.81 to 3.37 | 0.36 | 0.34 | 0.980 | F 73% |
| 20 | 2.89 to 3.43 | 0.39 | 0.26 | 0.979 | F 74% |
| 21 | 2.96 to 3.50 | 0.39 | 0.24 | 0.978 | F 73% |
| 22 | 3.08 to 3.57 | 0.34 | 0.23 | 0.977 | F 74% |
| 23 | 3.12 to 3.61 | 0.38 | 0.19 | 0.976 | F 74% |
| 24 | 3.27 to 3.67 | 0.41 | 0.18 | 0.975 | F 74% |
| 25 | 3.37 to 3.73 | 0.42 | 0.20 | 0.973 | F 76% |
| 26 | 3.46 to 3.81 | 0.40 | 0.18 | 0.972 | F 77% |
| 27 | 3.54 to 3.86 | 0.35 | 0.18 | 0.971 | F 76% |
| 28 | 3.64 to 3.89 | 0.39 | 0.20 | 0.970 | F 77% |
| 29 | 3.71 to 3.96 | 0.33 | 0.18 | 0.969 | F 77% |
| 30 | 3.78 to 4.04 | 0.25 | 0.22 | 0.968 | F 78% |
| 31 | 3.89 to 4.09 | 0.31 | 0.21 | 0.966 | F 77% |
| 32 | 4.01 to 4.18 | 0.34 | 0.18 | 0.965 | F 77% |
| 33 | 4.11 to 4.28 | 0.31 | 0.25 | 0.963 | F 77% |
| 34 | 4.18 to 4.37 | 0.34 | 0.21 | 0.962 | F 77% |
| 35 | 4.23 to 4.44 | 0.37 | 0.18 | 0.961 | F 76% |
| 36 | 4.28 to 4.60 | 0.42 | 0.24 | 0.959 | F 75% |
| 37 | 4.35 to 4.66 | 0.43 | 0.22 | 0.958 | F 76% |
| 38 | 4.44 to 4.73 | 0.47 | 0.17 | 0.956 | F 76% |
| 39 | 4.52 to 4.85 | 0.43 | 0.16 | 0.955 | F 77% |
| 40 | 4.58 to 4.90 | 0.41 | 0.14 | 0.954 | F 75% |
| 41 | 4.65 to 4.96 | 0.38 | 0.13 | 0.952 | F 78% |
| 42 | 4.73 to 5.00 | 0.35 | 0.16 | 0.951 | F 76% |
| 43 | 4.84 to 5.06 | 0.48 | 0.17 | 0.949 | F 77% |
| 44 | 4.93 to 5.12 | 0.46 | 0.14 | 0.948 | F 78% |
| 45 | 5.01 to 5.22 | 0.51 | 0.12 | 0.946 | F 79% |
| 46 | 5.08 to 5.30 | 0.48 | 0.13 | 0.945 | F 81% |
| 47 | 5.14 to 5.36 | 0.49 | 0.13 | 0.944 | F 79% |
| 48 | 5.21 to 5.42 | 0.54 | 0.16 | 0.942 | F 79% |
| 49 | 5.27 to 5.48 | 0.52 | 0.13 | 0.940 | F 79% |
| 50 | 5.35 to 5.54 | 0.59 | 0.17 | 0.939 | F 78% |
| 51 | 5.45 to 5.67 | 0.55 | 0.14 | 0.937 | F 77% |
| 52 | 5.56 to 5.74 | 0.51 | 0.15 | 0.935 | F 78% |
| 53 | 5.63 to 5.83 | 0.54 | 0.15 | 0.933 | F 77% |
| 54 | 5.73 to 5.88 | 0.55 | 0.13 | 0.931 | F 79% |
| 55 | 5.82 to 6.01 | 0.62 | 0.17 | 0.929 | F 80% |
| 56 | 5.91 to 6.12 | 0.61 | 0.13 | 0.927 | F 81% |
| 57 | 5.99 to 6.27 | 0.63 | 0.12 | 0.924 | F 80% |
| 58 | 6.06 to 6.38 | 0.62 | 0.12 | 0.922 | F 80% |
| 59 | 6.13 to 6.41 | 0.59 | 0.10 | 0.921 | F 80% |
| 60 | 6.18 to 6.46 | 0.60 | 0.11 | 0.919 | F 81% |
| 61 | 6.25 to 6.54 | 0.59 | 0.12 | 0.918 | F 81% |
| 62 | 6.34 to 6.57 | 0.56 | 0.11 | 0.916 | F 82% |
| 63 | 6.39 to 6.63 | 0.60 | 0.11 | 0.914 | F 82% |
| 64 | 6.44 to 6.68 | 0.60 | 0.09 | 0.913 | F 81% |
| 65 | 6.51 to 6.77 | 0.59 | 0.10 | 0.911 | F 81% |
| 66 | 6.55 to 6.80 | 0.57 | 0.10 | 0.910 | F 81% |
| 67 | 6.62 to 6.87 | 0.57 | 0.12 | 0.908 | F 80% |
| 68 | 6.69 to 6.95 | 0.60 | 0.13 | 0.907 | F 79% |
| 69 | 6.77 to 7.08 | 0.64 | 0.11 | 0.904 | F 81% |
| 70 | 6.84 to 7.17 | 0.66 | 0.12 | 0.902 | F 80% |
| 71 | 6.92 to 7.27 | 0.63 | 0.11 | 0.900 | F 81% |
| 72 | 6.96 to 7.32 | 0.63 | 0.09 | 0.898 | F 82% |
| 73 | 7.03 to 7.40 | 0.61 | 0.10 | 0.896 | F 82% |
| 74 | 7.15 to 7.45 | 0.60 | 0.09 | 0.894 | F 81% |
| 75 | 7.18 to 7.53 | 0.55 | 0.10 | 0.892 | F 81% |
| 76 | 7.25 to 7.59 | 0.57 | 0.09 | 0.891 | F 82% |
| 77 | 7.30 to 7.70 | 0.62 | 0.09 | 0.888 | F 82% |
| 78 | 7.41 to 7.79 | 0.65 | 0.13 | 0.886 | F 82% |
| 79 | 7.50 to 7.89 | 0.62 | 0.11 | 0.883 | F 82% |
| 80 | 7.56 to 7.96 | 0.65 | 0.15 | 0.881 | F 81% |
| 81 | 7.77 to 8.05 | 0.65 | 0.14 | 0.877 | F 84% |
| 82 | 7.91 to 8.14 | 0.65 | 0.11 | 0.873 | F 87% |
| 83 | 7.98 to 8.24 | 0.63 | 0.11 | 0.871 | F 88% |
| 84 | 8.10 to 8.33 | 0.64 | 0.09 | 0.868 | F 86% |
| 85 | 8.21 to 8.39 | 0.67 | 0.09 | 0.865 | F 87% |
| 86 | 8.38 to 8.50 | 0.62 | 0.10 | 0.861 | F 87% |
| 87 | 8.44 to 8.58 | 0.61 | 0.09 | 0.859 | F 87% |
| 88 | 8.49 to 8.65 | 0.63 | 0.07 | 0.857 | F 85% |
| 89 | 8.58 to 8.72 | 0.61 | 0.08 | 0.854 | F 86% |
| 90 | 8.66 to 8.79 | 0.57 | 0.09 | 0.852 | F 87% |
| 91 | 8.74 to 8.87 | 0.55 | 0.09 | 0.850 | F 86% |
| 92 | 8.80 to 8.94 | 0.54 | 0.08 | 0.848 | F 86% |
| 93 | 8.89 to 9.00 | 0.57 | 0.08 | 0.845 | F 85% |
| 94 | 8.97 to 9.09 | 0.54 | 0.07 | 0.843 | F 86% |
| 95 | 9.03 to 9.20 | 0.55 | 0.06 | 0.840 | F 87% |
| 96 | 9.09 to 9.25 | 0.49 | 0.05 | 0.838 | F 87% |
| 97 | 9.17 to 9.33 | 0.50 | 0.06 | 0.836 | F 85% |
| 98 | 9.24 to 9.40 | 0.50 | 0.07 | 0.833 | F 83% |
| 99 | 9.29 to 9.47 | 0.49 | 0.08 | 0.831 | F 84% |
| 100 | 9.42 to 9.54 | 0.51 | 0.08 | 0.828 | F 84% |
| 101 | 9.51 to 9.63 | 0.50 | 0.09 | 0.825 | F 81% |
| 102 | 9.59 to 9.73 | 0.50 | 0.08 | 0.823 | F 81% |
| 103 | 9.63 to 9.79 | 0.60 | 0.09 | 0.821 | F 80% |
| 104 | 9.72 to 9.90 | 0.60 | 0.09 | 0.818 | F 81% |
| 105 | 9.79 to 9.98 | 0.64 | 0.09 | 0.816 | F 78% |
| 106 | 9.86 to 10.06 | 0.64 | 0.08 | 0.813 | F 76% |
| 107 | 9.97 to 10.13 | 0.60 | 0.09 | 0.810 | F 78% |
| 108 | 10.04 to 10.20 | 0.66 | 0.13 | 0.807 | F 77% |
| 109 | 10.15 to 10.29 | 0.62 | 0.15 | 0.804 | F 80% |
| 110 | 10.21 to 10.37 | 0.63 | 0.12 | 0.801 | F 82% |
| 111 | 10.26 to 10.75 | 0.89 | 0.10 | 0.794 | F 73% |
| 112 | 10.34 to 10.88 | 0.97 | 0.21 | 0.791 | F 72% |
| 113 | 10.47 to 10.94 | 1.01 | 0.17 | 0.788 | F 72% |
| 114 | 10.56 to 11.03 | 1.07 | 0.10 | 0.785 | F 72% |
| 115 | 10.70 to 11.11 | 1.04 | 0.11 | 0.783 | F 72% |
| 116 | 10.79 to 11.17 | 1.03 | 0.14 | 0.780 | F 69% |
| 117 | 10.90 to 11.20 | 1.11 | 0.07 | 0.775 | F 62% |
| 118 | 11.02 to 11.26 | 1.16 | 0.09 | 0.772 | F 60% |
| 119 | 11.14 to 11.52 | 1.05 | 0.04 | 0.765 | F 68% |
| 120 | 11.43 to 11.75 | 1.09 | 0.08 | 0.757 | F 73% |
| 121 | 11.60 to 12.07 | 1.06 | 0.07 | 0.747 | F 58% |
| 122 | 11.74 to 12.38 | 0.86 | 0.19 | 0.740 | F 71% |
| 123 | 12.09 to 12.57 | 0.85 | 0.28 | 0.731 | F 72% |
| 124 | 12.25 to 12.67 | 0.93 | 0.24 | 0.724 | F 80% |
| 125 | 12.69 to 12.91 | 1.08 | 0.28 | 0.715 | F 91% |
| 126 | 13.01 to 13.35 | 1.06 | 0.12 | 0.699 | F 85% |
| 127 | 13.32 to 13.59 | 1.06 | 0.10 | 0.689 | F 87% |
| 128 | 13.50 to 13.77 | 1.04 | 0.14 | 0.683 | F 87% |
| 129 | 13.64 to 13.88 | 0.96 | 0.12 | 0.677 | F 82% |
| 130 | 13.74 to 14.00 | 0.94 | 0.11 | 0.673 | F 85% |
| 131 | 14.04 to 14.32 | 0.95 | 0.10 | 0.663 | F 86% |
| 132 | 14.24 to 14.50 | 1.08 | 0.18 | 0.656 | F 88% |
| 133 | 14.49 to 14.78 | 1.11 | 0.09 | 0.646 | F 83% |
| 134 | 14.67 to 14.92 | 1.07 | 0.13 | 0.640 | F 84% |
| 135 | 14.85 to 15.19 | 1.06 | 0.10 | 0.632 | F 86% |
| 136 | 14.94 to 15.34 | 1.05 | 0.16 | 0.626 | F 87% |
| 137 | 15.19 to 15.56 | 1.10 | 0.09 | 0.619 | F 89% |
| 138 | 15.40 to 15.82 | 0.97 | 0.11 | 0.610 | F 89% |
| 139 | 15.49 to 15.92 | 1.01 | 0.13 | 0.605 | F 89% |
| 140 | 15.87 to 16.16 | 1.04 | 0.10 | 0.595 | F 87% |
| 141 | 16.02 to 16.42 | 0.89 | 0.15 | 0.588 | F 85% |
| 142 | 16.09 to 16.53 | 0.85 | 0.17 | 0.584 | F 86% |
| 143 | 16.21 to 16.67 | 1.00 | 0.26 | 0.581 | F 85% |
| 144 | 16.34 to 16.73 | 1.00 | 0.26 | 0.575 | F 80% |
| 145 | 16.54 to 17.00 | 1.10 | 0.30 | 0.569 | F 75% |
| 146 | 16.95 to 17.34 | 1.00 | 0.20 | 0.552 | F 82% |
| 147 | 17.03 to 17.52 | 1.00 | 0.13 | 0.548 | F 84% |
| 148 | 17.20 to 17.83 | 1.02 | 0.17 | 0.541 | F 83% |
| 149 | 17.34 to 18.03 | 1.05 | 0.11 | 0.533 | F 84% |
| 150 | 17.72 to 18.24 | 0.95 | 0.04 | 0.523 | F 85% |
| 151 | 17.89 to 18.36 | 0.99 | 0.05 | 0.517 | F 87% |
| 152 | 18.05 to 18.92 | 0.85 | 0.09 | 0.502 | F 83% |
| 153 | 18.35 to 19.15 | 0.75 | 0.09 | 0.494 | F 86% |
| 154 | 18.68 to 19.45 | 0.74 | 0.04 | 0.486 | F 86% |
| 155 | 19.14 to 19.64 | 0.75 | 0.05 | 0.474 | F 86% |
| 156 | 19.22 to 19.77 | 0.71 | 0.06 | 0.470 | F 85% |
| 157 | 19.37 to 19.91 | 0.67 | 0.08 | 0.465 | F 85% |
| 158 | 19.63 to 20.20 | 0.66 | 0.09 | 0.459 | F 83% |
| 159 | 19.88 to 20.32 | 0.54 | 0.06 | 0.450 | F 86% |
| 160 | 20.13 to 20.45 | 0.35 | 0.15 | 0.445 | F 87% |
| 161 | 20.48 to 20.65 | 0.40 | 0.05 | 0.436 | F 88% |
| 162 | 20.68 to 21.43 | 0.35 | 0.11 | 0.418 | F 82% |
| 163 | 21.04 to 21.61 | 0.39 | 0.06 | 0.410 | F 82% |
| 164 | 21.70 to 21.88 | −0.06 | 0.04 | 0.396 | F 72% |
| 165 | 22.10 to 22.39 | 0.04 | 0.02 | 0.383 | F 69% |
| 166 | 22.31 to 22.50 | 0.02 | 0.02 | 0.378 | F 67% |
| 167 | 22.64 to 23.07 | −0.19 | 0.10 | 0.365 | F 69% |
| 168 | 23.02 to 23.34 | 0.03 | 0.02 | 0.355 | F 70% |

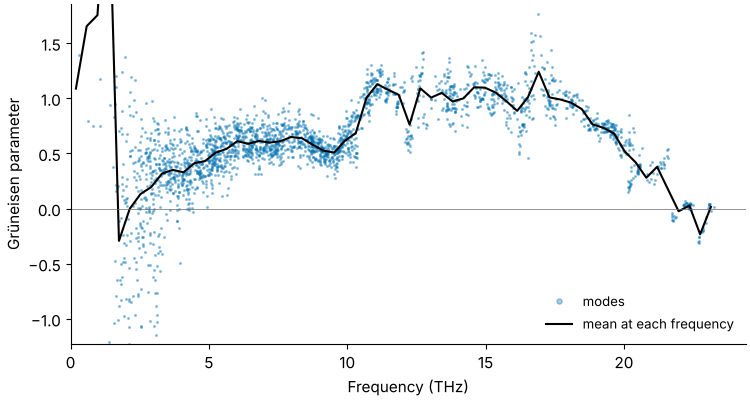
The volume Grüneisen parameters of 2,500 modes of ordering F2-70 picked at random from the mesh, of which 35 lie outside the plot. A positive one softens as the crystal swells. Modes with a negative one hold 6.6% of the heat capacity at 300 K.

#### Expansion to first order

Warming at a fixed cell builds up a thermal pressure, positive in compression, whose slope with temperature is Σ c·γᵢ/V over the modes, where c is a mode's heat capacity. Letting the cell yield turns that into α = S·Σ c·γ/V. At 300 K, Cv = 2.4224 k per atom and V = 12.628 Å³ per atom, so Cv/V = 2.6484 MPa/K.

| Direction | γ, weighted by heat capacity | Thermal pressure's slope (MPa/K) | α (10⁻⁶/K) |
| --- | --- | --- | --- |
| xx | 0.578 | 1.531 | 3.33 |
| yy | 0.738 | 1.955 | 20.79 |
| zz | 0.486 | 1.286 | 6.25 |
| yz | −0.122 | −0.323 | −8.76 |
| xz | 0.021 | 0.057 | 2.64 |
| xy | −0.038 | −0.102 | −1.21 |

The first three add up to a volume coefficient of 30.4×10⁻⁶/K, and the shears are engineering strains. The tensor's principal values are 2.7, 5.6, 22.1×10⁻⁶/K. Zero-point motion alone swells the static cell by 0.81% in volume. The heat capacity at constant pressure adds T·V·α·C·α, which is 0.0156 k per atom at 300 K.

| T (K) | γ = αBV/Cv | α along a (10⁻⁶/K) | along b | along c | α volume | Volume over the static one (%) | Cp (J/(K mol of atoms)) |
| --- | --- | --- | --- | --- | --- | --- | --- |
| 30 | 0.873 | −0.91 | 1.23 | 1.20 | 2.97 | 0.813 | 1.389 |
| 40 | 0.741 | −1.32 | 2.47 | 1.50 | 4.48 | 0.817 | 2.472 |
| 50 | 0.678 | −1.53 | 3.78 | 1.71 | 6.05 | 0.822 | 3.651 |
| 75 | 0.621 | −1.47 | 6.90 | 2.16 | 10.09 | 0.843 | 6.645 |
| 100 | 0.610 | −0.96 | 9.52 | 2.69 | 13.97 | 0.873 | 9.374 |
| 125 | 0.610 | −0.29 | 11.64 | 3.27 | 17.45 | 0.912 | 11.712 |
| 150 | 0.612 | 0.41 | 13.31 | 3.84 | 20.45 | 0.960 | 13.676 |
| 200 | 0.616 | 1.67 | 15.65 | 4.83 | 25.06 | 1.074 | 16.689 |
| 250 | 0.616 | 2.63 | 17.09 | 5.59 | 28.21 | 1.208 | 18.790 |
| 300 | 0.616 | 3.33 | 18.00 | 6.14 | 30.37 | 1.355 | 20.271 |
| 350 | 0.615 | 3.83 | 18.61 | 6.54 | 31.88 | 1.510 | 21.334 |
| 400 | 0.614 | 4.20 | 19.03 | 6.84 | 32.96 | 1.673 | 22.115 |
| 450 | 0.614 | 4.48 | 19.33 | 7.06 | 33.75 | 1.840 | 22.704 |
| 500 | 0.613 | 4.68 | 19.55 | 7.22 | 34.34 | 2.010 | 23.158 |
| 600 | 0.612 | 4.97 | 19.85 | 7.45 | 35.16 | 2.358 | 23.806 |
| 700 | 0.611 | 5.15 | 20.03 | 7.60 | 35.67 | 2.712 | 24.242 |
| 800 | 0.611 | 5.28 | 20.15 | 7.70 | 36.01 | 3.070 | 24.555 |
| 900 | 0.610 | 5.36 | 20.23 | 7.77 | 36.25 | 3.432 | 24.795 |
| 1000 | 0.610 | 5.42 | 20.29 | 7.82 | 36.42 | 3.795 | 24.986 |

Under 30 K the mesh is too coarse for the few modes that count.

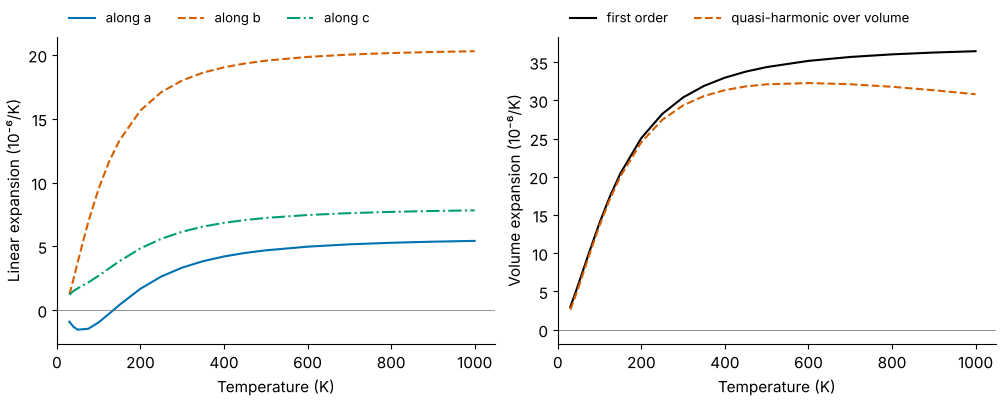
The coefficients of thermal expansion of ordering F2-70, along the conventional cell's axes to first order (left) and of its volume (right). The quasi-harmonic curve ends where its least free energy leaves the volumes in the fit, or at 1,000 K.

#### The quasi-harmonic approximation over volume

At each of these volumes the cell's shape and the atoms were relaxed in the static potential, and the phonons were calculated again. Energies are in meV per atom, the static one being measured from the static minimum.

| Change (%) | Volume (Å³/atom) | Static energy | Static pressure (GPa) | Lowest mode (THz) | Mean (THz) | Phonons' free energy at 0 K | 300 K | 600 K | 900 K | In the fit |
| --- | --- | --- | --- | --- | --- | --- | --- | --- | --- | --- |
| −3.5 | 12.186 | 2.71 | 2.010 | 0.28 | 9.609 | 59.61 | 27.44 | −67.17 | −199.32 | yes |
| −2.0 | 12.376 | 0.87 | 1.112 | 0.27 | 9.520 | 59.06 | 26.50 | −68.82 | −201.72 | yes |
| −1.0 | 12.502 | 0.21 | 0.548 | 0.27 | 9.462 | 58.70 | 25.90 | −69.87 | −203.26 | yes |
| 0.0 | 12.628 | 0.00 | 0.000 | 0.26 | 9.406 | 58.35 | 25.32 | −70.88 | −204.73 | yes |
| 1.0 | 12.754 | 0.21 | −0.526 | 0.26 | 9.352 | 58.01 | 24.75 | −71.87 | −206.17 | yes |
| 2.0 | 12.881 | 0.82 | −1.010 | 0.26 | 9.298 | 57.68 | 24.13 | −72.96 | −207.76 | yes |
| 3.5 | 13.070 | 2.39 | −1.645 | 0.25 | 9.229 | 57.25 | 23.49 | −74.06 | −209.35 | yes |
| 5.0 | 13.260 | 4.68 | −2.221 | 0.23 | 9.161 | 56.83 | 22.83 | −75.20 | −211.02 | yes |
| 7.0 | 13.512 | 8.74 | −2.932 | 0.19 | 9.072 | 56.28 | 21.95 | −76.75 | −213.26 | yes |
| 9.5 | 13.828 | 15.31 | −3.697 | 0.14i | 8.963 | 55.60 | 20.67 | −79.03 | −216.60 | no |

Modes that are imaginary or under 0.1 THz are left out of the sums, and take their entropy with them. So the fit uses the longest run of volumes round the static one in which a real lowest mode keeps a third of its frequency, the share that is left out changes by under 0.05%, the cell relaxed, and the results lie on smooth curves.

The static energy is fitted by a third-order Birch–Murnaghan curve, which gives the calculated pressures within 0.05 GPa, and the phonons' free energy by a parabola, which misses it at 300 K by at most 0.083 meV per atom. Their sum F is least at the equilibrium volume. There B = V·∂²F/∂V², α = (∂s/∂V)/B with s the entropy, and Cp = Cv + T·V·B·α².

| T (K) | Volume (Å³/atom) | B (GPa) | α volume (10⁻⁶/K) | The same to first order | Cp (J/(K mol of atoms)) |
| --- | --- | --- | --- | --- | --- |
| 0 | 12.7281 | 51.6 | 0.0 | 0.0 | 0.000 |
| 50 | 12.7295 | 51.7 | 5.6 | 6.1 | 3.673 |
| 75 | 12.7318 | 51.7 | 9.7 | 10.1 | 6.679 |
| 100 | 12.7358 | 51.8 | 13.6 | 14.0 | 9.417 |
| 125 | 12.7404 | 51.8 | 17.1 | 17.5 | 11.761 |
| 150 | 12.7464 | 51.8 | 20.1 | 20.4 | 13.728 |
| 200 | 12.7606 | 51.9 | 24.5 | 25.1 | 16.738 |
| 250 | 12.7775 | 51.8 | 27.4 | 28.2 | 18.831 |
| 300 | 12.7958 | 51.8 | 29.3 | 30.4 | 20.300 |
| 350 | 12.8147 | 51.8 | 30.6 | 31.9 | 21.351 |
| 400 | 12.8345 | 51.8 | 31.3 | 33.0 | 22.119 |
| 450 | 12.8551 | 51.8 | 31.8 | 33.8 | 22.695 |
| 500 | 12.8757 | 51.8 | 32.1 | 34.3 | 23.135 |
| 600 | 12.9171 | 51.9 | 32.3 | 35.2 | 23.753 |
| 700 | 12.9589 | 51.9 | 32.1 | 35.7 | 24.158 |
| 800 | 13.0003 | 52.0 | 31.8 | 36.0 | 24.438 |
| 900 | 13.0414 | 52.2 | 31.3 | 36.2 | 24.642 |
| 1000 | 13.0818 | 52.3 | 30.8 | 36.4 | 24.795 |

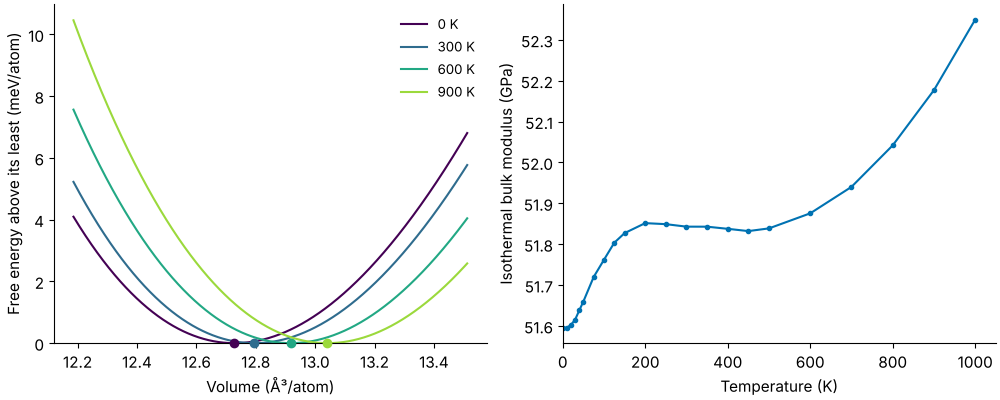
The fitted quasi-harmonic free energy of ordering F2-70 against volume, each curve measured from its own lowest value, with a dot on each minimum that lies inside the range (left). The bulk modulus is the curvature at the minimum (right).

#### Error bars

The first-order calculation was repeated with a supercell of 224 atoms, a mesh of 6×4×4 and strains of ±1.0%. Its lowest mode is 0.75i THz. At 300 K the two runs give the following.

| Run | α along a (10⁻⁶/K) | along b | along c | α volume | γ = αBV/Cv | Static B (GPa) | Cp (J/(K mol of atoms)) | Entropy (J/(K mol of atoms)) |
| --- | --- | --- | --- | --- | --- | --- | --- | --- |
| Main | 3.33 | 18.00 | 6.14 | 30.37 | 0.62 | 53.71 | 20.27 | 22.60 |
| Repeated | 3.63 | 16.37 | 6.28 | 29.93 | 0.61 | 53.63 | 20.27 | 22.62 |

The fit over volume was repeated without an outer volume.

| Fit | B (GPa) | α volume (10⁻⁶/K) |
| --- | --- | --- |
| All volumes | 51.84 | 29.33 |
| Without the smallest | 52.40 | 29.14 |
| Without the largest | 52.45 | 28.70 |

The potential was tested against r²SCAN+rVV10 (with parallel spins, and U = 4.00 eV on Fe and 4.00 eV on Mn, from the calculation of U) in a cell of 56 atoms of ordering F2-70, at rest and with every atom moved at random by about 0.06 Å along each axis, one way and then the opposite way. The part of the forces that changes sign is harmonic, and the part that keeps its sign is anharmonic.

| Part | DFT's rms force (eV/Å) | The potential's over DFT's, by least squares | Rms miss |
| --- | --- | --- | --- |
| Harmonic | 1.2181 | 0.98 | 5% |
| Anharmonic | 0.2983 | 0.99 | 5% |

Scaling each set of constants to match DFT gives a further row. The expansion goes as the cubic constants over the square of the harmonic ones, γ as their plain ratio, B as the harmonic ones, and the entropy as −1.5R times their logarithm.

| Value | Source | Arithmetic | Change |
| --- | --- | --- | --- |
| Volume expansion, first order (10⁻⁶/K) | supercell, mesh and strain | 29.93 − 30.37 | −0.44 |
| Volume expansion, first order (10⁻⁶/K) | the two theories | 29.33 − 30.37 | −1.04 |
| Volume expansion, first order (10⁻⁶/K) | the potential against DFT | 30.37 × (0.98²/0.99 − 1) | −0.91 |
| Volume expansion, quasi-harmonic over volume (10⁻⁶/K) | the two theories | 30.37 − 29.33 | 1.04 |
| Volume expansion, quasi-harmonic over volume (10⁻⁶/K) | the fit's range | 28.70 − 29.33 | −0.63 |
| Volume expansion, quasi-harmonic over volume (10⁻⁶/K) | the potential against DFT | 29.33 × (0.98²/0.99 − 1) | −0.88 |
| Grüneisen parameter, αBV/Cv | supercell, mesh and strain | 0.61 − 0.62 | −0.01 |
| Grüneisen parameter, αBV/Cv | the two theories | −1.04 × 0.0203, which is BV/Cv in 10⁶ K | −0.02 |
| Grüneisen parameter, αBV/Cv | the potential against DFT | 0.62 × (0.98/0.99 − 1) | −0.01 |
| Cp (J/(K mol of atoms)) | supercell, mesh and strain | 20.27 − 20.27 | 0.00 |
| Cp (J/(K mol of atoms)) | the expansion's bar | 2 × 1.45/30.37 × 0.13, which is Cp − Cv | 0.01 |
| Vibrational entropy (J/(K mol of atoms)) | supercell, mesh and strain | 22.62 − 22.60 | 0.02 |
| Vibrational entropy (J/(K mol of atoms)) | the potential against DFT | 1.5R × ln 0.98 | −0.25 |
| Static bulk modulus (GPa) | supercell, mesh and strain | 53.63 − 53.71 | −0.08 |
| Static bulk modulus (GPa) | the potential against DFT | 53.71 × (1/0.98 − 1) | 1.10 |
| Bulk modulus, quasi-harmonic over volume (GPa) | the fit's range | 52.45 − 51.84 | 0.61 |
| Bulk modulus, quasi-harmonic over volume (GPa) | the potential against DFT | 51.84 × (1/0.98 − 1) | 1.06 |

A value's bar is the root of the sum of the squares of its changes, and at least one in the last place that is printed.

### Ordering F2-1

The ordering (P1, 56 atoms) was taken from DFT and relaxed again in the learned potential, since phonons need a structure at rest in the forces that are used. Its volume went from 12.679 to 12.687 Å³ per atom, a change of 0.1%, and the furthest that an atom moved within the cell was 0.108 Å. The conventional cell is then a = 7.580, b = 9.944 and c = 10.135 Å, with α = 89.3°, β = 89.9° and γ = 68.5°.

The force constants come from moving each of the 56 atoms of the primitive cell by ±0.02 Å along three axes, in a supercell of 448 atoms whose shortest repeat is 18.2 Å. On a mesh of 8×6×6 wave vectors, which avoids Γ, the frequencies reach 23.52 THz and average 9.41 THz. The lowest is 0.27 THz, so none on this mesh is imaginary.

The softest interpolated modes were calculated again in supercells that hold their wave vectors, which are given in the conventional cell's reciprocal axes.

| q | Atoms in the supercell | Lowest mode as interpolated (THz) | Calculated directly (THz) |
| --- | --- | --- | --- |
| (0, 0, 1/5) | 280 | 0.24i | 0.47 |

The mesh's modes are spread as follows, per atom of the crystal. Each mode is divided among the elements by their shares of its kinetic energy.

| Frequency (THz) | All | F | Ti | Mn | Fe | Zr | Sn |
| --- | --- | --- | --- | --- | --- | --- | --- |
| 0.00 to 0.78 | 0.0046 | 0.0022 | 0.0002 | 0.0004 | 0.0003 | 0.0005 | 0.0010 |
| 0.78 to 1.57 | 0.0397 | 0.0187 | 0.0015 | 0.0028 | 0.0020 | 0.0028 | 0.0119 |
| 1.57 to 2.35 | 0.1274 | 0.0807 | 0.0051 | 0.0109 | 0.0044 | 0.0075 | 0.0189 |
| 2.35 to 3.14 | 0.1675 | 0.1201 | 0.0047 | 0.0121 | 0.0047 | 0.0084 | 0.0175 |
| 3.14 to 3.92 | 0.1802 | 0.1373 | 0.0042 | 0.0085 | 0.0058 | 0.0070 | 0.0173 |
| 3.92 to 4.70 | 0.1811 | 0.1380 | 0.0054 | 0.0065 | 0.0090 | 0.0078 | 0.0144 |
| 4.70 to 5.49 | 0.1882 | 0.1490 | 0.0053 | 0.0072 | 0.0084 | 0.0079 | 0.0103 |
| 5.49 to 6.27 | 0.1636 | 0.1308 | 0.0041 | 0.0054 | 0.0053 | 0.0090 | 0.0090 |
| 6.27 to 7.06 | 0.2068 | 0.1669 | 0.0034 | 0.0070 | 0.0057 | 0.0122 | 0.0117 |
| 7.06 to 7.84 | 0.1682 | 0.1370 | 0.0028 | 0.0076 | 0.0049 | 0.0085 | 0.0073 |
| 7.84 to 8.63 | 0.1559 | 0.1327 | 0.0034 | 0.0046 | 0.0067 | 0.0037 | 0.0048 |
| 8.63 to 9.41 | 0.1740 | 0.1490 | 0.0049 | 0.0063 | 0.0064 | 0.0031 | 0.0043 |
| 9.41 to 10.19 | 0.1820 | 0.1455 | 0.0075 | 0.0121 | 0.0094 | 0.0039 | 0.0036 |
| 10.19 to 10.98 | 0.1347 | 0.0962 | 0.0083 | 0.0104 | 0.0094 | 0.0048 | 0.0056 |
| 10.98 to 11.76 | 0.0800 | 0.0525 | 0.0031 | 0.0111 | 0.0062 | 0.0040 | 0.0031 |
| 11.76 to 12.55 | 0.0502 | 0.0363 | 0.0022 | 0.0065 | 0.0009 | 0.0034 | 0.0009 |
| 12.55 to 13.33 | 0.0460 | 0.0402 | 0.0024 | 0.0008 | 0.0011 | 0.0007 | 0.0007 |
| 13.33 to 14.11 | 0.0714 | 0.0614 | 0.0043 | 0.0015 | 0.0015 | 0.0019 | 0.0009 |
| 14.11 to 14.90 | 0.0657 | 0.0562 | 0.0027 | 0.0013 | 0.0040 | 0.0008 | 0.0007 |
| 14.90 to 15.68 | 0.0792 | 0.0693 | 0.0019 | 0.0022 | 0.0043 | 0.0006 | 0.0009 |
| 15.68 to 16.47 | 0.0743 | 0.0639 | 0.0046 | 0.0026 | 0.0012 | 0.0006 | 0.0015 |
| 16.47 to 17.25 | 0.0613 | 0.0488 | 0.0044 | 0.0059 | 0.0006 | 0.0003 | 0.0013 |
| 17.25 to 18.03 | 0.0639 | 0.0538 | 0.0025 | 0.0039 | 0.0010 | 0.0006 | 0.0021 |
| 18.03 to 18.82 | 0.0554 | 0.0474 | 0.0020 | 0.0017 | 0.0011 | 0.0017 | 0.0015 |
| 18.82 to 19.60 | 0.0568 | 0.0483 | 0.0021 | 0.0021 | 0.0012 | 0.0018 | 0.0012 |
| 19.60 to 20.39 | 0.0784 | 0.0677 | 0.0026 | 0.0019 | 0.0013 | 0.0012 | 0.0036 |
| 20.39 to 21.17 | 0.0305 | 0.0262 | 0.0003 | 0.0006 | 0.0002 | 0.0012 | 0.0020 |
| 21.17 to 21.96 | 0.0350 | 0.0272 | 0.0007 | 0.0039 | 0.0001 | 0.0008 | 0.0023 |
| 21.96 to 22.74 | 0.0424 | 0.0292 | 0.0007 | 0.0122 | 0.0001 | 0.0002 | 0.0001 |
| 22.74 to 23.52 | 0.0357 | 0.0247 | 0.0099 | 0.0008 | 0.0001 | 0.0002 | 0.0001 |

#### Heat capacity and entropy

With x = hν/kT, a mode adds k·x²eˣ/(eˣ − 1)² to the heat capacity, k[x/(eˣ − 1) − ln(1 − e⁻ˣ)] to the entropy, and hν/2 + kT ln(1 − e⁻ˣ) to the free energy. These are averaged over the mesh, and given per atom. The mean square frequency is 120.69 THz², which corresponds to a Debye temperature of (h/k)·√(5⟨ν²⟩/3) = 681 K.

| T (K) | Free energy (meV) | Energy (meV) | Entropy (k) | Cv (k) | Cv (J/(g K)) |
| --- | --- | --- | --- | --- | --- |
| 0 | 58.40 | 58.40 | 0.0000 | 0.0000 | 0.0000 |
| 30 | 58.36 | 58.53 | 0.0652 | 0.1680 | 0.0448 |
| 40 | 58.28 | 58.73 | 0.1309 | 0.2981 | 0.0795 |
| 50 | 58.13 | 59.04 | 0.2125 | 0.4397 | 0.1172 |
| 75 | 57.41 | 60.38 | 0.4592 | 0.7994 | 0.2131 |
| 100 | 56.13 | 62.46 | 0.7351 | 1.1267 | 0.3003 |
| 125 | 54.24 | 65.20 | 1.0174 | 1.4063 | 0.3749 |
| 150 | 51.75 | 68.49 | 1.2952 | 1.6408 | 0.4374 |
| 200 | 45.02 | 76.38 | 1.8194 | 1.9991 | 0.5329 |
| 250 | 36.14 | 85.56 | 2.2939 | 2.2476 | 0.5991 |
| 300 | 25.32 | 95.64 | 2.7199 | 2.4214 | 0.6454 |
| 350 | 12.77 | 106.35 | 3.1030 | 2.5451 | 0.6784 |
| 400 | −1.36 | 117.52 | 3.4490 | 2.6349 | 0.7024 |
| 450 | −16.91 | 129.03 | 3.7634 | 2.7017 | 0.7201 |
| 500 | −33.75 | 140.78 | 4.0508 | 2.7522 | 0.7336 |
| 600 | −70.91 | 164.82 | 4.5593 | 2.8221 | 0.7522 |
| 700 | −112.13 | 189.35 | 4.9979 | 2.8665 | 0.7641 |
| 800 | −156.89 | 214.19 | 5.3827 | 2.8964 | 0.7721 |
| 900 | −204.78 | 239.24 | 5.7251 | 2.9173 | 0.7776 |
| 1000 | −255.47 | 264.45 | 6.0333 | 2.9326 | 0.7817 |

#### Stiffness

The cell was strained by ±0.6% in each of the six Voigt directions, with shears as engineering strains, and its atoms were relaxed each time. x, y and z are the Cartesian axes in which the conventional cell's unit vectors are a = (1.000, 0.000, 0.000), b = (0.367, 0.930, 0.000), c = (0.001, 0.013, 1.000). Stresses are in GPa, and positive in tension.

| Strain | xx | yy | zz | yz | xz | xy | Energy (meV/atom) | Largest shift (Å) |
| --- | --- | --- | --- | --- | --- | --- | --- | --- |
| +xx | 1.254 | 0.160 | 0.200 | −0.026 | −0.008 | 0.046 | 0.300 | 0.026 |
| −xx | −1.292 | −0.172 | −0.188 | 0.025 | 0.005 | −0.035 | 0.306 | 0.031 |
| +yy | 0.165 | 0.463 | 0.143 | 0.001 | 0.000 | −0.012 | 0.114 | 0.024 |
| −yy | −0.170 | −0.473 | −0.135 | 0.006 | 0.002 | 0.018 | 0.113 | 0.026 |
| +zz | 0.193 | 0.139 | 0.617 | 0.034 | 0.012 | −0.026 | 0.151 | 0.025 |
| −zz | −0.197 | −0.138 | −0.647 | −0.023 | −0.010 | 0.029 | 0.153 | 0.024 |
| +yz | −0.025 | −0.002 | 0.030 | 0.154 | −0.005 | 0.007 | 0.039 | 0.012 |
| −yz | 0.026 | −0.002 | −0.034 | −0.152 | 0.006 | −0.008 | 0.039 | 0.012 |
| +xz | −0.007 | −0.002 | 0.010 | −0.005 | 0.144 | 0.003 | 0.037 | 0.013 |
| −xz | 0.006 | −0.002 | −0.014 | 0.005 | −0.144 | −0.003 | 0.037 | 0.013 |
| +xy | 0.033 | −0.017 | −0.024 | 0.007 | 0.002 | 0.183 | 0.046 | 0.019 |
| −xy | −0.048 | 0.010 | 0.028 | −0.009 | −0.004 | −0.173 | 0.045 | 0.019 |

Each column of the stiffness is the difference between two such stresses over 0.012. So C₁₁ = (1.254 − (−1.292))/0.012 = 212.1 GPa. Making the matrix symmetric and giving it the relaxed structure's symmetry changes no entry by more than 0.3 GPa.

| C (GPa) | xx | yy | zz | yz | xz | xy |
| --- | --- | --- | --- | --- | --- | --- |
| xx | 212.1 | 27.8 | 32.4 | −4.2 | −1.1 | 6.8 |
| yy | 27.8 | 78.0 | 23.1 | −0.2 | −0.1 | −2.4 |
| zz | 32.4 | 23.1 | 105.3 | 5.0 | 2.0 | −4.4 |
| yz | −4.2 | −0.2 | 5.0 | 25.5 | −0.9 | 1.3 |
| xz | −1.1 | −0.1 | 2.0 | −0.9 | 24.0 | 0.5 |
| xy | 6.8 | −2.4 | −4.4 | 1.3 | 0.5 | 29.7 |

Its least eigenvalue is 22.8 GPa, so it resists every strain. Its inverse is the compliance S, and one over the sum of S's upper left nine entries is the static bulk modulus under even pressure, 52.5 GPa.

#### Grüneisen parameters

The force constants were calculated again in each of the twelve strained cells. A mode with eigenvector e and angular frequency ω then has γᵢ = −⟨e|∂D/∂εᵢ|e⟩/(2ω²) = −∂ln ω/∂εᵢ, where D is the dynamical matrix, and its volume parameter is the mean of γ along x, y and z. The optical modes at Γ are these. Modes within 0.005 THz share their mean. No separate long-range electric term is added to the phonons, so the splitting of longitudinal from transverse optical modes is missing at Γ and rough near it.

| Mode | THz | Mostly | γ xx | γ yy | γ zz | γ volume |
| --- | --- | --- | --- | --- | --- | --- |
| 4 | 1.36 | Sn 42% | 7.39 | 1.70 | −2.67 | 2.14 |
| 5 | 1.55 | F 47% | 0.90 | 1.46 | 0.75 | 1.03 |
| 6 | 1.74 | F 78% | −4.87 | 1.05 | 1.38 | −0.81 |
| 7 | 1.78 | F 70% | −1.38 | 0.84 | −0.12 | −0.22 |
| 8 | 1.83 | F 51% | 1.29 | 0.65 | −0.26 | 0.56 |
| 9 | 1.92 | F 57% | −0.64 | 0.13 | −1.33 | −0.61 |
| 10 | 2.04 | F 76% | −5.20 | −1.95 | −1.40 | −2.85 |
| 11 | 2.12 | F 80% | −3.79 | −1.80 | −0.25 | −1.95 |
| 12 | 2.24 | F 78% | −3.05 | −0.78 | 0.52 | −1.10 |
| 13 | 2.37 | F 62% | −0.57 | 0.90 | −0.34 | 0.00 |
| 14 | 2.41 | F 68% | −1.50 | −0.12 | −1.30 | −0.97 |
| 15 | 2.54 | F 60% | −0.36 | 0.17 | −0.68 | −0.29 |
| 16 | 2.59 | F 66% | −1.17 | 0.91 | −0.63 | −0.30 |
| 17 | 2.63 | F 68% | −1.05 | 1.41 | −0.24 | 0.04 |
| 18 | 2.70 | F 54% | 0.73 | 0.08 | −0.48 | 0.11 |
| 19 | 2.83 | F 65% | −0.64 | 0.64 | −0.20 | −0.07 |
| 20 | 2.97 | F 74% | 0.33 | 1.77 | −0.46 | 0.55 |
| 21 | 3.06 | F 65% | −0.48 | −0.03 | −0.93 | −0.48 |
| 22 | 3.11 | F 65% | 0.14 | 1.10 | −0.95 | 0.09 |
| 23 | 3.24 | F 70% | 1.14 | 0.07 | −0.64 | 0.19 |
| 24 | 3.32 | F 55% | 0.24 | 1.26 | 0.18 | 0.56 |
| 25 | 3.38 | F 78% | 0.35 | 0.57 | 0.17 | 0.36 |
| 26 | 3.47 | F 74% | 0.53 | 0.57 | −0.04 | 0.35 |
| 27 | 3.60 | F 87% | −0.24 | 0.57 | 0.11 | 0.14 |
| 28 | 3.66 | F 83% | −0.27 | 0.91 | −0.43 | 0.07 |
| 29 | 3.76 | F 81% | −0.19 | 0.54 | −0.43 | −0.02 |
| 30 | 3.80 | F 71% | −0.60 | 0.60 | −0.07 | −0.02 |
| 31 | 3.94 | F 84% | −0.44 | 0.23 | −0.41 | −0.21 |
| 32 | 3.98 | F 86% | −0.27 | 0.69 | 0.61 | 0.34 |
| 33 | 4.21 | F 76% | 1.71 | 0.40 | −0.20 | 0.63 |
| 34 | 4.24 | F 77% | 0.85 | 0.57 | 0.40 | 0.61 |
| 35 | 4.37 | F 82% | 0.57 | 0.64 | 0.31 | 0.51 |
| 36 | 4.43 | F 76% | 0.90 | 1.24 | 0.26 | 0.80 |
| 37 | 4.50 | F 71% | 1.38 | 0.56 | 0.37 | 0.77 |
| 38 | 4.63 | F 78% | 1.31 | 0.87 | 0.25 | 0.81 |
| 39 | 4.78 | F 72% | 1.27 | 0.60 | 0.72 | 0.86 |
| 40 | 4.88 | F 84% | 0.52 | 0.53 | 0.30 | 0.45 |
| 41 | 4.94 | F 80% | 2.79 | 0.71 | −0.24 | 1.09 |
| 42 | 4.96 | F 78% | 0.11 | 0.76 | 0.11 | 0.33 |
| 43 | 5.03 | F 90% | −0.61 | 0.27 | −0.12 | −0.15 |
| 44 | 5.08 | F 80% | 0.13 | 0.90 | 0.22 | 0.42 |
| 45 | 5.18 | F 84% | 0.06 | 0.12 | 0.03 | 0.07 |
| 46 | 5.21 | F 84% | 0.66 | 0.52 | 0.16 | 0.45 |
| 47 | 5.31 | F 89% | 0.83 | 0.52 | −0.35 | 0.33 |
| 48 | 5.44 | F 80% | 0.71 | 0.60 | −0.20 | 0.37 |
| 49 | 5.50 | F 77% | 0.17 | 0.57 | 0.11 | 0.29 |
| 50 | 5.56 | F 83% | 0.44 | 0.51 | −0.20 | 0.25 |
| 51 | 5.65 | F 84% | 0.64 | 0.64 | 0.09 | 0.46 |
| 52 | 5.70 | F 85% | 1.33 | 0.47 | 0.44 | 0.74 |
| 53 | 5.77 | F 81% | 0.52 | 0.75 | 0.56 | 0.61 |
| 54 | 5.84 | F 80% | 0.55 | 0.35 | −0.02 | 0.30 |
| 55 | 5.95 | F 82% | −0.16 | 0.56 | 0.23 | 0.21 |
| 56 | 5.98 | F 81% | 0.99 | 0.83 | −0.07 | 0.58 |
| 57 | 6.10 | F 77% | 0.54 | 0.46 | 0.19 | 0.40 |
| 58 | 6.15 | F 76% | 1.03 | 0.86 | 0.41 | 0.77 |
| 59 | 6.18 | F 87% | 1.33 | 0.10 | −0.28 | 0.38 |
| 60 | 6.27 | F 82% | 0.84 | 0.42 | 0.13 | 0.46 |
| 61 | 6.36 | F 85% | 0.51 | 0.88 | 0.28 | 0.56 |
| 62 | 6.37 | F 74% | 0.45 | 0.85 | 0.60 | 0.63 |
| 63 | 6.41 | F 88% | 1.45 | 0.52 | −0.53 | 0.48 |
| 64 | 6.55 | F 91% | 0.76 | 0.78 | 0.34 | 0.63 |
| 65 | 6.58 | F 76% | 0.15 | 0.81 | 0.30 | 0.42 |
| 66 | 6.65 | F 77% | 0.53 | 0.97 | 1.01 | 0.84 |
| 67 | 6.66 | F 77% | 0.89 | 0.96 | 0.81 | 0.88 |
| 68 | 6.74 | F 83% | 0.57 | 0.96 | 0.73 | 0.76 |
| 69 | 6.84 | F 88% | 0.49 | 0.84 | 0.33 | 0.56 |
| 70 | 6.87 | F 82% | 0.85 | 1.03 | 0.98 | 0.95 |
| 71 | 6.96 | F 92% | 0.89 | 0.96 | 0.24 | 0.70 |
| 72 | 7.01 | F 74% | 0.97 | 0.87 | 0.43 | 0.76 |
| 73 | 7.10 | F 83% | 0.32 | 0.85 | 0.46 | 0.54 |
| 74 | 7.27 | F 82% | 0.70 | 0.74 | 0.68 | 0.71 |
| 75 | 7.30 | F 90% | 0.64 | 0.88 | 0.74 | 0.75 |
| 76 | 7.33 | F 87% | 0.06 | 0.79 | 0.41 | 0.42 |
| 77 | 7.39 | F 82% | 0.45 | 0.56 | 0.75 | 0.59 |
| 78 | 7.44 | F 81% | 0.16 | 0.34 | 0.95 | 0.48 |
| 79 | 7.49 | F 88% | 0.38 | 0.69 | 0.80 | 0.62 |
| 80 | 7.67 | F 78% | 0.24 | 0.66 | 1.16 | 0.69 |
| 81 | 7.83 | F 85% | 0.57 | 0.62 | 1.11 | 0.77 |
| 82 | 7.94 | F 83% | 1.15 | 1.08 | 0.68 | 0.97 |
| 83 | 8.07 | F 87% | 0.72 | 0.68 | 0.89 | 0.76 |
| 84 | 8.21 | F 84% | 0.68 | 1.25 | 0.06 | 0.66 |
| 85 | 8.29 | F 85% | 0.62 | 0.44 | 0.84 | 0.63 |
| 86 | 8.35 | F 87% | 0.50 | 0.75 | 0.73 | 0.66 |
| 87 | 8.38 | F 92% | 0.16 | 1.02 | 1.04 | 0.74 |
| 88 | 8.46 | F 82% | 0.90 | 0.55 | 0.70 | 0.71 |
| 89 | 8.68 | F 87% | 0.47 | 0.99 | 0.84 | 0.77 |
| 90 | 8.69 | F 90% | 0.91 | 0.52 | 0.56 | 0.66 |
| 91 | 8.71 | F 80% | 0.42 | 0.38 | 0.30 | 0.37 |
| 92 | 8.78 | F 88% | 0.52 | 0.56 | 0.61 | 0.56 |
| 93 | 8.90 | F 90% | 0.54 | 0.56 | 0.35 | 0.48 |
| 94 | 8.98 | F 76% | 0.24 | 1.22 | 0.94 | 0.80 |
| 95 | 9.06 | F 85% | 0.52 | 0.64 | 0.63 | 0.60 |
| 96 | 9.18 | F 88% | 0.43 | 0.96 | 0.29 | 0.56 |
| 97 | 9.21 | F 83% | 0.38 | 0.32 | 0.43 | 0.38 |
| 98 | 9.27 | F 93% | 0.62 | 0.59 | 0.61 | 0.61 |
| 99 | 9.36 | F 90% | 1.15 | 0.62 | 0.02 | 0.60 |
| 100 | 9.40 | F 88% | 0.72 | 0.68 | 0.14 | 0.51 |
| 101 | 9.55 | F 80% | 1.11 | 1.30 | −0.17 | 0.75 |
| 102 | 9.64 | F 88% | 0.21 | 0.57 | 0.35 | 0.38 |
| 103 | 9.76 | F 64% | 0.64 | 0.63 | 0.48 | 0.59 |
| 104 | 9.79 | F 83% | 0.26 | 0.75 | 0.39 | 0.47 |
| 105 | 9.84 | F 85% | 0.24 | 0.33 | 0.55 | 0.37 |
| 106 | 9.92 | F 94% | 1.36 | 0.30 | 0.13 | 0.60 |
| 107 | 9.94 | F 77% | 0.53 | 0.52 | 0.29 | 0.45 |
| 108 | 10.00 | F 80% | 0.51 | 0.37 | 0.33 | 0.41 |
| 109 | 10.16 | F 69% | 0.08 | 0.44 | 0.93 | 0.48 |
| 110 | 10.31 | F 90% | 0.48 | 0.44 | 0.43 | 0.45 |
| 111 | 10.50 | F 73% | 0.64 | 1.92 | 0.40 | 0.99 |
| 112 | 10.63 | F 65% | 1.25 | 0.70 | 0.87 | 0.94 |
| 113 | 10.72 | F 77% | 0.77 | 0.43 | 1.15 | 0.78 |
| 114 | 10.86 | F 49% | 2.44 | 0.77 | 0.50 | 1.24 |
| 115 | 10.98 | F 73% | 0.83 | 0.46 | 1.92 | 1.07 |
| 116 | 11.06 | F 53% | 3.35 | 0.03 | −0.13 | 1.08 |
| 117 | 11.09 | F 55% | 2.74 | 0.32 | 0.41 | 1.16 |
| 118 | 11.22 | F 61% | 2.45 | 0.58 | 0.60 | 1.21 |
| 119 | 11.33 | F 82% | 0.89 | 1.09 | 1.41 | 1.13 |
| 120 | 11.70 | F 90% | 1.45 | 1.03 | 0.98 | 1.15 |
| 121 | 11.86 | F 51% | 2.93 | 0.34 | 0.17 | 1.15 |
| 122 | 12.34 | F 48% | 2.21 | 0.24 | 0.22 | 0.89 |
| 123 | 12.42 | F 80% | 1.60 | 0.58 | 0.34 | 0.84 |
| 124 | 12.59 | F 82% | 1.12 | 0.78 | 0.15 | 0.68 |
| 125 | 12.84 | F 94% | 1.87 | 1.38 | 0.11 | 1.12 |
| 126 | 13.24 | F 91% | 0.62 | 1.09 | 0.89 | 0.87 |
| 127 | 13.44 | F 83% | 1.27 | 0.19 | 1.56 | 1.00 |
| 128 | 13.72 | F 70% | 1.95 | 0.56 | 0.54 | 1.01 |
| 129 | 13.91 | F 85% | 1.30 | 0.26 | 1.24 | 0.93 |
| 130 | 13.96 | F 95% | 1.74 | 1.16 | 0.32 | 1.08 |
| 131 | 14.21 | F 75% | 1.64 | 0.48 | 0.53 | 0.88 |
| 132 | 14.29 | F 85% | 1.75 | 0.81 | 0.45 | 1.01 |
| 133 | 14.64 | F 87% | 1.28 | 1.27 | 0.63 | 1.06 |
| 134 | 14.87 | F 83% | 1.02 | 1.23 | 0.40 | 0.88 |
| 135 | 15.03 | F 89% | 1.48 | 1.03 | 0.59 | 1.04 |
| 136 | 15.28 | F 90% | 0.97 | 0.82 | 1.04 | 0.94 |
| 137 | 15.60 | F 87% | 1.31 | 0.43 | 0.79 | 0.84 |
| 138 | 15.72 | F 89% | 1.20 | 0.28 | 0.90 | 0.79 |
| 139 | 15.88 | F 86% | 1.17 | 0.77 | 0.38 | 0.77 |
| 140 | 16.12 | F 89% | 3.32 | 0.32 | 0.27 | 1.30 |
| 141 | 16.36 | F 85% | 1.11 | 0.32 | 0.67 | 0.70 |
| 142 | 16.45 | F 81% | 1.00 | 0.15 | 1.08 | 0.74 |
| 143 | 16.61 | F 77% | 0.69 | 0.33 | 1.13 | 0.72 |
| 144 | 16.73 | F 79% | 2.22 | 0.23 | 0.71 | 1.05 |
| 145 | 17.01 | F 73% | 3.67 | 0.55 | 0.77 | 1.66 |
| 146 | 17.05 | F 80% | 3.63 | 0.32 | 0.51 | 1.49 |
| 147 | 17.31 | F 82% | 2.98 | 0.48 | 0.74 | 1.40 |
| 148 | 17.38 | F 83% | 2.20 | 0.81 | 0.91 | 1.31 |
| 149 | 17.49 | F 83% | 1.23 | 0.45 | 0.49 | 0.73 |
| 150 | 17.70 | F 87% | 1.54 | 0.38 | 1.31 | 1.08 |
| 151 | 18.03 | F 89% | 1.45 | 0.38 | 0.55 | 0.79 |
| 152 | 18.27 | F 85% | 0.51 | 0.42 | 0.91 | 0.61 |
| 153 | 18.57 | F 91% | 1.64 | 0.34 | 0.50 | 0.83 |
| 154 | 18.82 | F 87% | 0.67 | 0.65 | 1.02 | 0.78 |
| 155 | 19.15 | F 84% | 0.62 | 0.36 | 0.89 | 0.62 |
| 156 | 19.50 | F 87% | 0.73 | 0.39 | 0.88 | 0.66 |
| 157 | 19.65 | F 87% | 0.83 | 0.29 | 0.59 | 0.57 |
| 158 | 19.81 | F 90% | 0.77 | 0.54 | 1.02 | 0.77 |
| 159 | 19.94 | F 85% | 0.55 | −0.07 | 0.17 | 0.22 |
| 160 | 20.19 | F 91% | 0.80 | 0.16 | 0.33 | 0.43 |
| 161 | 20.32 | F 89% | 0.33 | 0.28 | 0.24 | 0.28 |
| 162 | 20.69 | F 85% | 0.25 | 0.08 | 0.09 | 0.14 |
| 163 | 21.19 | F 82% | 0.06 | 0.06 | 0.18 | 0.10 |
| 164 | 21.80 | F 71% | −0.22 | −0.05 | 0.16 | −0.04 |
| 165 | 22.09 | F 69% | −0.20 | −0.04 | 0.23 | 0.00 |
| 166 | 22.29 | F 69% | −0.18 | −0.03 | 0.28 | 0.03 |
| 167 | 23.09 | F 71% | 0.40 | −0.63 | −0.24 | −0.16 |
| 168 | 23.20 | F 68% | −0.02 | −0.04 | 0.12 | 0.02 |

Over the whole mesh, with the branches numbered by frequency at each wave vector:

| Branch | Range (THz) | Mean γ | Its standard deviation | Heat capacity at 300 K (k) | Mostly |
| --- | --- | --- | --- | --- | --- |
| 1 | 0.27 to 1.43 | 4.20 | 2.68 | 0.997 | F 45% |
| 2 | 0.42 to 1.84 | 1.07 | 1.55 | 0.996 | F 50% |
| 3 | 0.64 to 1.93 | 0.40 | 1.21 | 0.995 | F 53% |
| 4 | 1.35 to 1.98 | −0.37 | 1.04 | 0.994 | F 58% |
| 5 | 1.48 to 2.08 | −0.42 | 0.95 | 0.993 | F 59% |
| 6 | 1.65 to 2.20 | −0.52 | 0.70 | 0.992 | F 61% |
| 7 | 1.76 to 2.32 | −0.27 | 0.75 | 0.991 | F 65% |
| 8 | 1.84 to 2.42 | −0.46 | 0.83 | 0.990 | F 67% |
| 9 | 1.92 to 2.55 | −0.28 | 0.58 | 0.989 | F 66% |
| 10 | 2.05 to 2.63 | −0.41 | 0.76 | 0.988 | F 71% |
| 11 | 2.14 to 2.72 | −0.36 | 0.65 | 0.987 | F 71% |
| 12 | 2.25 to 2.82 | −0.30 | 0.52 | 0.987 | F 71% |
| 13 | 2.34 to 2.92 | −0.23 | 0.46 | 0.986 | F 73% |
| 14 | 2.38 to 2.98 | −0.10 | 0.42 | 0.985 | F 73% |
| 15 | 2.47 to 3.07 | −0.13 | 0.35 | 0.984 | F 73% |
| 16 | 2.56 to 3.14 | −0.04 | 0.40 | 0.983 | F 73% |
| 17 | 2.65 to 3.19 | 0.05 | 0.34 | 0.982 | F 74% |
| 18 | 2.71 to 3.30 | 0.09 | 0.34 | 0.981 | F 74% |
| 19 | 2.80 to 3.37 | 0.12 | 0.33 | 0.980 | F 74% |
| 20 | 2.91 to 3.43 | 0.20 | 0.22 | 0.979 | F 73% |
| 21 | 2.95 to 3.50 | 0.21 | 0.23 | 0.978 | F 74% |
| 22 | 3.06 to 3.54 | 0.26 | 0.22 | 0.977 | F 75% |
| 23 | 3.17 to 3.62 | 0.30 | 0.23 | 0.976 | F 76% |
| 24 | 3.26 to 3.68 | 0.28 | 0.20 | 0.975 | F 75% |
| 25 | 3.38 to 3.73 | 0.29 | 0.20 | 0.974 | F 76% |
| 26 | 3.48 to 3.79 | 0.29 | 0.19 | 0.972 | F 76% |
| 27 | 3.57 to 3.86 | 0.29 | 0.17 | 0.971 | F 76% |
| 28 | 3.65 to 3.93 | 0.25 | 0.17 | 0.970 | F 76% |
| 29 | 3.73 to 3.98 | 0.24 | 0.22 | 0.969 | F 76% |
| 30 | 3.81 to 4.02 | 0.25 | 0.21 | 0.967 | F 78% |
| 31 | 3.91 to 4.09 | 0.23 | 0.19 | 0.966 | F 77% |
| 32 | 4.00 to 4.17 | 0.30 | 0.17 | 0.965 | F 76% |
| 33 | 4.12 to 4.26 | 0.33 | 0.20 | 0.964 | F 76% |
| 34 | 4.17 to 4.36 | 0.37 | 0.21 | 0.962 | F 76% |
| 35 | 4.24 to 4.44 | 0.41 | 0.16 | 0.961 | F 75% |
| 36 | 4.31 to 4.52 | 0.40 | 0.23 | 0.960 | F 76% |
| 37 | 4.36 to 4.61 | 0.38 | 0.24 | 0.958 | F 75% |
| 38 | 4.45 to 4.71 | 0.32 | 0.18 | 0.957 | F 77% |
| 39 | 4.52 to 4.80 | 0.35 | 0.19 | 0.955 | F 77% |
| 40 | 4.61 to 4.89 | 0.32 | 0.16 | 0.954 | F 78% |
| 41 | 4.67 to 4.93 | 0.35 | 0.16 | 0.952 | F 79% |
| 42 | 4.75 to 4.99 | 0.36 | 0.15 | 0.951 | F 79% |
| 43 | 4.82 to 5.03 | 0.39 | 0.16 | 0.950 | F 80% |
| 44 | 4.90 to 5.11 | 0.39 | 0.13 | 0.948 | F 80% |
| 45 | 4.98 to 5.16 | 0.45 | 0.14 | 0.947 | F 80% |
| 46 | 5.03 to 5.27 | 0.36 | 0.12 | 0.945 | F 81% |
| 47 | 5.11 to 5.34 | 0.36 | 0.10 | 0.944 | F 80% |
| 48 | 5.19 to 5.43 | 0.42 | 0.12 | 0.942 | F 78% |
| 49 | 5.30 to 5.53 | 0.46 | 0.13 | 0.940 | F 78% |
| 50 | 5.36 to 5.56 | 0.53 | 0.16 | 0.939 | F 78% |
| 51 | 5.46 to 5.67 | 0.50 | 0.13 | 0.937 | F 79% |
| 52 | 5.56 to 5.73 | 0.46 | 0.13 | 0.934 | F 79% |
| 53 | 5.68 to 5.84 | 0.57 | 0.14 | 0.932 | F 79% |
| 54 | 5.77 to 5.93 | 0.62 | 0.16 | 0.930 | F 79% |
| 55 | 5.84 to 6.03 | 0.65 | 0.20 | 0.928 | F 80% |
| 56 | 5.90 to 6.15 | 0.62 | 0.12 | 0.926 | F 81% |
| 57 | 5.97 to 6.20 | 0.64 | 0.14 | 0.925 | F 80% |
| 58 | 6.07 to 6.31 | 0.61 | 0.11 | 0.923 | F 81% |
| 59 | 6.12 to 6.41 | 0.65 | 0.12 | 0.921 | F 81% |
| 60 | 6.21 to 6.43 | 0.63 | 0.11 | 0.919 | F 81% |
| 61 | 6.28 to 6.45 | 0.61 | 0.12 | 0.918 | F 81% |
| 62 | 6.35 to 6.53 | 0.61 | 0.12 | 0.916 | F 81% |
| 63 | 6.40 to 6.62 | 0.61 | 0.10 | 0.915 | F 80% |
| 64 | 6.48 to 6.67 | 0.60 | 0.11 | 0.913 | F 79% |
| 65 | 6.53 to 6.77 | 0.60 | 0.09 | 0.911 | F 81% |
| 66 | 6.57 to 6.88 | 0.56 | 0.11 | 0.909 | F 81% |
| 67 | 6.66 to 6.92 | 0.61 | 0.12 | 0.908 | F 79% |
| 68 | 6.69 to 7.04 | 0.62 | 0.11 | 0.906 | F 81% |
| 69 | 6.80 to 7.10 | 0.64 | 0.11 | 0.904 | F 80% |
| 70 | 6.87 to 7.16 | 0.65 | 0.11 | 0.902 | F 81% |
| 71 | 6.92 to 7.22 | 0.63 | 0.11 | 0.900 | F 81% |
| 72 | 6.96 to 7.28 | 0.64 | 0.14 | 0.899 | F 80% |
| 73 | 7.04 to 7.38 | 0.65 | 0.11 | 0.896 | F 80% |
| 74 | 7.14 to 7.43 | 0.60 | 0.09 | 0.894 | F 80% |
| 75 | 7.20 to 7.51 | 0.59 | 0.10 | 0.892 | F 81% |
| 76 | 7.26 to 7.57 | 0.57 | 0.09 | 0.890 | F 82% |
| 77 | 7.38 to 7.63 | 0.56 | 0.10 | 0.888 | F 83% |
| 78 | 7.41 to 7.74 | 0.58 | 0.13 | 0.886 | F 84% |
| 79 | 7.50 to 7.88 | 0.61 | 0.13 | 0.883 | F 83% |
| 80 | 7.58 to 8.01 | 0.65 | 0.15 | 0.880 | F 81% |
| 81 | 7.77 to 8.06 | 0.66 | 0.11 | 0.877 | F 83% |
| 82 | 7.89 to 8.11 | 0.73 | 0.16 | 0.874 | F 84% |
| 83 | 8.00 to 8.18 | 0.65 | 0.07 | 0.871 | F 86% |
| 84 | 8.14 to 8.28 | 0.61 | 0.10 | 0.868 | F 86% |
| 85 | 8.21 to 8.34 | 0.62 | 0.09 | 0.866 | F 87% |
| 86 | 8.31 to 8.44 | 0.56 | 0.09 | 0.863 | F 85% |
| 87 | 8.38 to 8.50 | 0.61 | 0.08 | 0.861 | F 85% |
| 88 | 8.42 to 8.62 | 0.60 | 0.07 | 0.858 | F 86% |
| 89 | 8.53 to 8.69 | 0.62 | 0.07 | 0.856 | F 86% |
| 90 | 8.64 to 8.78 | 0.57 | 0.06 | 0.853 | F 86% |
| 91 | 8.70 to 8.84 | 0.58 | 0.07 | 0.851 | F 87% |
| 92 | 8.76 to 8.91 | 0.54 | 0.07 | 0.849 | F 87% |
| 93 | 8.85 to 8.97 | 0.52 | 0.08 | 0.846 | F 87% |
| 94 | 8.95 to 9.11 | 0.56 | 0.05 | 0.843 | F 86% |
| 95 | 9.03 to 9.17 | 0.55 | 0.06 | 0.841 | F 84% |
| 96 | 9.13 to 9.25 | 0.51 | 0.06 | 0.838 | F 85% |
| 97 | 9.21 to 9.34 | 0.54 | 0.08 | 0.836 | F 85% |
| 98 | 9.26 to 9.42 | 0.55 | 0.15 | 0.833 | F 84% |
| 99 | 9.36 to 9.50 | 0.58 | 0.09 | 0.830 | F 83% |
| 100 | 9.40 to 9.59 | 0.55 | 0.09 | 0.828 | F 83% |
| 101 | 9.53 to 9.67 | 0.57 | 0.06 | 0.825 | F 82% |
| 102 | 9.60 to 9.76 | 0.53 | 0.07 | 0.822 | F 80% |
| 103 | 9.68 to 9.83 | 0.56 | 0.09 | 0.820 | F 79% |
| 104 | 9.72 to 9.91 | 0.59 | 0.11 | 0.817 | F 78% |
| 105 | 9.82 to 9.98 | 0.57 | 0.11 | 0.814 | F 80% |
| 106 | 9.92 to 10.06 | 0.63 | 0.12 | 0.812 | F 80% |
| 107 | 9.95 to 10.12 | 0.59 | 0.16 | 0.810 | F 80% |
| 108 | 10.01 to 10.20 | 0.63 | 0.11 | 0.808 | F 80% |
| 109 | 10.08 to 10.33 | 0.66 | 0.14 | 0.805 | F 79% |
| 110 | 10.12 to 10.39 | 0.75 | 0.17 | 0.802 | F 79% |
| 111 | 10.18 to 10.58 | 0.89 | 0.20 | 0.798 | F 74% |
| 112 | 10.33 to 10.77 | 0.92 | 0.19 | 0.794 | F 71% |
| 113 | 10.44 to 10.84 | 0.97 | 0.12 | 0.791 | F 69% |
| 114 | 10.52 to 10.95 | 0.96 | 0.13 | 0.788 | F 67% |
| 115 | 10.65 to 11.03 | 1.01 | 0.16 | 0.784 | F 67% |
| 116 | 10.72 to 11.16 | 0.99 | 0.11 | 0.781 | F 63% |
| 117 | 10.86 to 11.21 | 1.05 | 0.11 | 0.777 | F 65% |
| 118 | 10.97 to 11.30 | 1.05 | 0.09 | 0.773 | F 65% |
| 119 | 11.16 to 11.46 | 1.00 | 0.07 | 0.766 | F 71% |
| 120 | 11.26 to 11.74 | 1.02 | 0.06 | 0.757 | F 67% |
| 121 | 11.49 to 11.86 | 1.07 | 0.05 | 0.753 | F 62% |
| 122 | 11.84 to 12.31 | 0.96 | 0.06 | 0.740 | F 61% |
| 123 | 12.19 to 12.58 | 0.70 | 0.18 | 0.728 | F 85% |
| 124 | 12.29 to 12.69 | 0.73 | 0.20 | 0.723 | F 84% |
| 125 | 12.77 to 12.97 | 1.08 | 0.18 | 0.711 | F 87% |
| 126 | 13.14 to 13.32 | 1.07 | 0.11 | 0.698 | F 88% |
| 127 | 13.39 to 13.62 | 0.99 | 0.09 | 0.688 | F 86% |
| 128 | 13.45 to 13.75 | 1.00 | 0.07 | 0.684 | F 84% |
| 129 | 13.71 to 13.96 | 0.87 | 0.06 | 0.676 | F 86% |
| 130 | 13.90 to 14.15 | 1.04 | 0.07 | 0.668 | F 87% |
| 131 | 14.09 to 14.40 | 1.02 | 0.07 | 0.662 | F 85% |
| 132 | 14.30 to 14.61 | 1.09 | 0.10 | 0.652 | F 88% |
| 133 | 14.63 to 14.77 | 1.10 | 0.08 | 0.643 | F 84% |
| 134 | 14.75 to 14.99 | 1.07 | 0.08 | 0.637 | F 85% |
| 135 | 14.85 to 15.17 | 1.08 | 0.11 | 0.631 | F 85% |
| 136 | 15.12 to 15.33 | 0.98 | 0.14 | 0.624 | F 88% |
| 137 | 15.23 to 15.67 | 0.99 | 0.08 | 0.617 | F 89% |
| 138 | 15.35 to 15.74 | 0.97 | 0.15 | 0.611 | F 89% |
| 139 | 15.51 to 16.04 | 0.94 | 0.10 | 0.604 | F 89% |
| 140 | 15.86 to 16.17 | 0.98 | 0.14 | 0.594 | F 86% |
| 141 | 15.99 to 16.34 | 0.87 | 0.08 | 0.590 | F 87% |
| 142 | 16.10 to 16.56 | 0.76 | 0.12 | 0.584 | F 86% |
| 143 | 16.28 to 16.79 | 1.01 | 0.12 | 0.577 | F 78% |
| 144 | 16.50 to 16.91 | 0.92 | 0.15 | 0.571 | F 78% |
| 145 | 16.74 to 17.14 | 1.09 | 0.34 | 0.564 | F 79% |
| 146 | 17.05 to 17.35 | 1.17 | 0.16 | 0.551 | F 84% |
| 147 | 17.21 to 17.80 | 1.12 | 0.11 | 0.543 | F 83% |
| 148 | 17.33 to 17.96 | 1.01 | 0.20 | 0.535 | F 84% |
| 149 | 17.42 to 18.17 | 0.85 | 0.09 | 0.530 | F 85% |
| 150 | 17.67 to 18.41 | 0.89 | 0.07 | 0.521 | F 86% |
| 151 | 18.07 to 18.58 | 0.79 | 0.08 | 0.510 | F 86% |
| 152 | 18.28 to 18.94 | 0.71 | 0.07 | 0.501 | F 84% |
| 153 | 18.57 to 19.13 | 0.75 | 0.09 | 0.493 | F 85% |
| 154 | 18.78 to 19.22 | 0.77 | 0.10 | 0.488 | F 85% |
| 155 | 19.02 to 19.66 | 0.67 | 0.06 | 0.476 | F 85% |
| 156 | 19.20 to 19.85 | 0.65 | 0.04 | 0.468 | F 86% |
| 157 | 19.46 to 19.98 | 0.62 | 0.09 | 0.462 | F 85% |
| 158 | 19.74 to 20.13 | 0.66 | 0.11 | 0.456 | F 86% |
| 159 | 19.89 to 20.28 | 0.47 | 0.15 | 0.452 | F 84% |
| 160 | 20.16 to 20.44 | 0.42 | 0.08 | 0.444 | F 90% |
| 161 | 20.33 to 20.62 | 0.27 | 0.03 | 0.438 | F 88% |
| 162 | 20.71 to 21.40 | 0.31 | 0.10 | 0.418 | F 82% |
| 163 | 21.13 to 21.65 | 0.25 | 0.11 | 0.409 | F 81% |
| 164 | 21.80 to 22.10 | 0.00 | 0.03 | 0.392 | F 71% |
| 165 | 21.99 to 22.18 | 0.00 | 0.02 | 0.387 | F 70% |
| 166 | 22.20 to 22.45 | 0.01 | 0.01 | 0.381 | F 67% |
| 167 | 23.08 to 23.25 | −0.04 | 0.08 | 0.355 | F 70% |
| 168 | 23.18 to 23.52 | −0.02 | 0.05 | 0.350 | F 68% |

#### Expansion to first order

Warming at a fixed cell builds up a thermal pressure, positive in compression, whose slope with temperature is Σ c·γᵢ/V over the modes, where c is a mode's heat capacity. Letting the cell yield turns that into α = S·Σ c·γ/V. At 300 K, Cv = 2.4214 k per atom and V = 12.687 Å³ per atom, so Cv/V = 2.6351 MPa/K.

| Direction | γ, weighted by heat capacity | Thermal pressure's slope (MPa/K) | α (10⁻⁶/K) |
| --- | --- | --- | --- |
| xx | 0.651 | 1.716 | 5.53 |
| yy | 0.637 | 1.677 | 18.65 |
| zz | 0.327 | 0.862 | 2.16 |
| yz | −0.040 | −0.105 | −2.97 |
| xz | 0.019 | 0.049 | 2.27 |
| xy | −0.097 | −0.257 | −8.01 |

The first three add up to a volume coefficient of 26.3×10⁻⁶/K, and the shears are engineering strains. The tensor's principal values are 1.8, 4.6, 19.9×10⁻⁶/K. Zero-point motion alone swells the static cell by 0.79% in volume. The heat capacity at constant pressure adds T·V·α·C·α, which is 0.0124 k per atom at 300 K.

| T (K) | γ = αBV/Cv | α along a (10⁻⁶/K) | along b | along c | α volume | Volume over the static one (%) | Cp (J/(K mol of atoms)) |
| --- | --- | --- | --- | --- | --- | --- | --- |
| 30 | 0.433 | 0.19 | 0.04 | −0.86 | 1.51 | 0.788 | 1.397 |
| 40 | 0.372 | 0.10 | 0.68 | −1.19 | 2.30 | 0.789 | 2.480 |
| 50 | 0.369 | 0.10 | 1.56 | −1.41 | 3.36 | 0.792 | 3.657 |
| 75 | 0.406 | 0.44 | 3.99 | −1.49 | 6.72 | 0.805 | 6.650 |
| 100 | 0.442 | 1.06 | 6.27 | −1.15 | 10.32 | 0.826 | 9.376 |
| 125 | 0.468 | 1.80 | 8.18 | −0.65 | 13.66 | 0.856 | 11.708 |
| 150 | 0.487 | 2.54 | 9.72 | −0.12 | 16.57 | 0.894 | 13.667 |
| 200 | 0.509 | 3.84 | 11.90 | 0.84 | 21.10 | 0.989 | 16.669 |
| 250 | 0.519 | 4.82 | 13.27 | 1.58 | 24.20 | 1.103 | 18.762 |
| 300 | 0.524 | 5.53 | 14.14 | 2.12 | 26.33 | 1.229 | 20.236 |
| 350 | 0.527 | 6.04 | 14.72 | 2.52 | 27.82 | 1.365 | 21.294 |
| 400 | 0.529 | 6.41 | 15.13 | 2.81 | 28.89 | 1.507 | 22.070 |
| 450 | 0.530 | 6.69 | 15.42 | 3.03 | 29.67 | 1.653 | 22.654 |
| 500 | 0.530 | 6.90 | 15.63 | 3.19 | 30.26 | 1.803 | 23.103 |
| 600 | 0.531 | 7.19 | 15.91 | 3.42 | 31.06 | 2.110 | 23.741 |
| 700 | 0.531 | 7.38 | 16.09 | 3.57 | 31.57 | 2.424 | 24.166 |
| 800 | 0.531 | 7.50 | 16.21 | 3.67 | 31.91 | 2.741 | 24.470 |
| 900 | 0.531 | 7.59 | 16.29 | 3.74 | 32.15 | 3.061 | 24.698 |
| 1000 | 0.531 | 7.65 | 16.35 | 3.79 | 32.32 | 3.384 | 24.879 |

Under 30 K the mesh is too coarse for the few modes that count.

#### The quasi-harmonic approximation over volume

At each of these volumes the cell's shape and the atoms were relaxed in the static potential, and the phonons were calculated again. Energies are in meV per atom, the static one being measured from the static minimum.

| Change (%) | Volume (Å³/atom) | Static energy | Static pressure (GPa) | Lowest mode (THz) | Mean (THz) | Phonons' free energy at 0 K | 300 K | 600 K | 900 K | In the fit |
| --- | --- | --- | --- | --- | --- | --- | --- | --- | --- | --- |
| −3.5 | 12.243 | 2.68 | 1.985 | 0.28 | 9.611 | 59.62 | 27.32 | −67.45 | −199.75 | yes |
| −2.0 | 12.433 | 0.85 | 1.098 | 0.28 | 9.524 | 59.08 | 26.43 | −68.99 | −201.99 | yes |
| −1.0 | 12.560 | 0.21 | 0.533 | 0.27 | 9.467 | 58.73 | 25.84 | −70.03 | −203.51 | yes |
| 0.0 | 12.687 | 0.00 | 0.000 | 0.27 | 9.414 | 58.40 | 25.32 | −70.91 | −204.78 | yes |
| 1.0 | 12.814 | 0.21 | −0.516 | 0.25 | 9.360 | 58.07 | 24.78 | −71.85 | −206.15 | yes |
| 2.0 | 12.941 | 0.81 | −0.998 | 0.24 | 9.308 | 57.75 | 24.26 | −72.75 | −207.46 | yes |
| 3.5 | 13.131 | 2.40 | −1.677 | 0.22 | 9.232 | 57.27 | 23.51 | −74.05 | −209.34 | yes |
| 5.0 | 13.321 | 4.77 | −2.315 | 0.18 | 9.159 | 56.82 | 22.81 | −75.26 | −211.10 | yes |
| 7.0 | 13.575 | 9.05 | −3.068 | 0.07 | 9.061 | 56.21 | 21.70 | −77.23 | −213.99 | no |
| 9.5 | 13.892 | 15.61 | −3.569 | 0.39i | 8.971 | 55.65 | 20.32 | −79.79 | −217.75 | no |

Modes that are imaginary or under 0.1 THz are left out of the sums, and take their entropy with them. So the fit uses the longest run of volumes round the static one in which a real lowest mode keeps a third of its frequency, the share that is left out changes by under 0.05%, the cell relaxed, and the results lie on smooth curves.

The static energy is fitted by a third-order Birch–Murnaghan curve, which gives the calculated pressures within 0.02 GPa, and the phonons' free energy by a parabola, which misses it at 300 K by at most 0.026 meV per atom. Their sum F is least at the equilibrium volume. There B = V·∂²F/∂V², α = (∂s/∂V)/B with s the entropy, and Cp = Cv + T·V·B·α².

| T (K) | Volume (Å³/atom) | B (GPa) | α volume (10⁻⁶/K) | The same to first order | Cp (J/(K mol of atoms)) |
| --- | --- | --- | --- | --- | --- |
| 0 | 12.7892 | 51.5 | 0.0 | 0.0 | 0.000 |
| 50 | 12.7903 | 51.6 | 4.1 | 3.4 | 3.681 |
| 75 | 12.7921 | 51.6 | 8.0 | 6.7 | 6.688 |
| 100 | 12.7954 | 51.7 | 11.9 | 10.3 | 9.424 |
| 125 | 12.7997 | 51.7 | 15.4 | 13.7 | 11.763 |
| 150 | 12.8051 | 51.7 | 18.3 | 16.6 | 13.724 |
| 200 | 12.8183 | 51.7 | 22.9 | 21.1 | 16.726 |
| 250 | 12.8339 | 51.7 | 25.9 | 24.2 | 18.814 |
| 300 | 12.8515 | 51.7 | 27.9 | 26.3 | 20.282 |
| 350 | 12.8698 | 51.7 | 29.2 | 27.8 | 21.332 |
| 400 | 12.8889 | 51.7 | 30.1 | 28.9 | 22.100 |
| 450 | 12.9086 | 51.7 | 30.8 | 29.7 | 22.676 |
| 500 | 12.9286 | 51.7 | 31.2 | 30.3 | 23.117 |
| 600 | 12.9693 | 51.6 | 31.6 | 31.1 | 23.739 |
| 700 | 13.0105 | 51.6 | 31.7 | 31.6 | 24.147 |
| 800 | 13.0518 | 51.6 | 31.7 | 31.9 | 24.432 |
| 900 | 13.0930 | 51.7 | 31.5 | 32.1 | 24.642 |
| 1000 | 13.1343 | 51.7 | 31.3 | 32.3 | 24.802 |

#### Error bars

The first-order calculation was repeated with a supercell of 224 atoms, a mesh of 6×4×4 and strains of ±1.0%. Its lowest mode is 0.82i THz. At 300 K the two runs give the following.

| Run | α along a (10⁻⁶/K) | along b | along c | α volume | γ = αBV/Cv | Static B (GPa) | Cp (J/(K mol of atoms)) | Entropy (J/(K mol of atoms)) |
| --- | --- | --- | --- | --- | --- | --- | --- | --- |
| Main | 5.53 | 14.14 | 2.12 | 26.33 | 0.52 | 52.48 | 20.24 | 22.61 |
| Repeated | 4.94 | 16.25 | 4.38 | 30.24 | 0.60 | 52.44 | 20.24 | 22.61 |

The fit over volume was repeated without an outer volume.

| Fit | B (GPa) | α volume (10⁻⁶/K) |
| --- | --- | --- |
| All volumes | 51.71 | 27.90 |
| Without the smallest | 51.60 | 27.89 |
| Without the largest | 51.81 | 27.79 |

The potential was tested against r²SCAN+rVV10 (with parallel spins, and U = 4.00 eV on Fe and 4.00 eV on Mn, from the calculation of U) in a cell of 56 atoms of ordering F2-1, at rest and with every atom moved at random by about 0.06 Å along each axis, one way and then the opposite way. The part of the forces that changes sign is harmonic, and the part that keeps its sign is anharmonic.

| Part | DFT's rms force (eV/Å) | The potential's over DFT's, by least squares | Rms miss |
| --- | --- | --- | --- |
| Harmonic | 1.3021 | 0.98 | 5% |
| Anharmonic | 0.3489 | 1.00 | 3% |

Scaling each set of constants to match DFT gives a further row. The expansion goes as the cubic constants over the square of the harmonic ones, γ as their plain ratio, B as the harmonic ones, and the entropy as −1.5R times their logarithm.

| Value | Source | Arithmetic | Change |
| --- | --- | --- | --- |
| Volume expansion, first order (10⁻⁶/K) | supercell, mesh and strain | 30.24 − 26.33 | 3.91 |
| Volume expansion, first order (10⁻⁶/K) | the two theories | 27.90 − 26.33 | 1.57 |
| Volume expansion, first order (10⁻⁶/K) | the potential against DFT | 26.33 × (0.98²/1.00 − 1) | −1.04 |
| Volume expansion, quasi-harmonic over volume (10⁻⁶/K) | the two theories | 26.33 − 27.90 | −1.57 |
| Volume expansion, quasi-harmonic over volume (10⁻⁶/K) | the fit's range | 27.79 − 27.90 | −0.11 |
| Volume expansion, quasi-harmonic over volume (10⁻⁶/K) | the potential against DFT | 27.90 × (0.98²/1.00 − 1) | −1.10 |
| Grüneisen parameter, αBV/Cv | supercell, mesh and strain | 0.60 − 0.52 | 0.08 |
| Grüneisen parameter, αBV/Cv | the two theories | 1.57 × 0.0199, which is BV/Cv in 10⁶ K | 0.03 |
| Grüneisen parameter, αBV/Cv | the potential against DFT | 0.52 × (0.98/1.00 − 1) | −0.01 |
| Cp (J/(K mol of atoms)) | supercell, mesh and strain | 20.24 − 20.24 | 0.00 |
| Cp (J/(K mol of atoms)) | the expansion's bar | 2 × 4.34/26.33 × 0.10, which is Cp − Cv | 0.03 |
| Vibrational entropy (J/(K mol of atoms)) | supercell, mesh and strain | 22.61 − 22.61 | 0.00 |
| Vibrational entropy (J/(K mol of atoms)) | the potential against DFT | 1.5R × ln 0.98 | −0.25 |
| Static bulk modulus (GPa) | supercell, mesh and strain | 52.44 − 52.48 | −0.04 |
| Static bulk modulus (GPa) | the potential against DFT | 52.48 × (1/0.98 − 1) | 1.07 |
| Bulk modulus, quasi-harmonic over volume (GPa) | the fit's range | 51.60 − 51.71 | −0.11 |
| Bulk modulus, quasi-harmonic over volume (GPa) | the potential against DFT | 51.71 × (1/0.98 − 1) | 1.06 |

A value's bar is the root of the sum of the squares of its changes, and at least one in the last place that is printed.

### Ordering F2-190

The ordering (P1, 56 atoms) was taken from DFT and relaxed again in the learned potential, since phonons need a structure at rest in the forces that are used. Its volume went from 12.688 to 12.911 Å³ per atom, a change of 1.8%, and the furthest that an atom moved within the cell was 0.194 Å. The conventional cell is then a = 7.705, b = 9.964 and c = 10.111 Å, with α = 88.9°, β = 68.7° and γ = 89.6°.

The force constants come from moving each of the 56 atoms of the primitive cell by ±0.02 Å along three axes, in a supercell of 3360 atoms whose shortest repeat is 36.4 Å. On a mesh of 8×6×6 wave vectors, which avoids Γ, the frequencies reach 24.30 THz and average 9.38 THz. The lowest is 0.27 THz, so none on this mesh is imaginary.

The softest interpolated modes were calculated again in supercells that hold their wave vectors, which are given in the conventional cell's reciprocal axes.

| q | Atoms in the supercell | Lowest mode as interpolated (THz) | Calculated directly (THz) |
| --- | --- | --- | --- |
| (0, 0, 1/6) | 336 | 0.23i | 0.34 |

The mesh's modes are spread as follows, per atom of the crystal. Each mode is divided among the elements by their shares of its kinetic energy.

| Frequency (THz) | All | F | Ti | Mn | Fe | Zr | Sn |
| --- | --- | --- | --- | --- | --- | --- | --- |
| 0.00 to 0.81 | 0.0046 | 0.0022 | 0.0002 | 0.0004 | 0.0003 | 0.0005 | 0.0009 |
| 0.81 to 1.62 | 0.0451 | 0.0226 | 0.0021 | 0.0036 | 0.0023 | 0.0038 | 0.0107 |
| 1.62 to 2.43 | 0.1555 | 0.0987 | 0.0076 | 0.0091 | 0.0092 | 0.0075 | 0.0235 |
| 2.43 to 3.24 | 0.1818 | 0.1313 | 0.0065 | 0.0091 | 0.0095 | 0.0078 | 0.0175 |
| 3.24 to 4.05 | 0.2096 | 0.1642 | 0.0060 | 0.0076 | 0.0078 | 0.0094 | 0.0147 |
| 4.05 to 4.86 | 0.1928 | 0.1522 | 0.0035 | 0.0091 | 0.0078 | 0.0081 | 0.0121 |
| 4.86 to 5.67 | 0.1956 | 0.1561 | 0.0036 | 0.0094 | 0.0059 | 0.0098 | 0.0108 |
| 5.67 to 6.48 | 0.2046 | 0.1641 | 0.0033 | 0.0076 | 0.0070 | 0.0103 | 0.0122 |
| 6.48 to 7.29 | 0.1710 | 0.1379 | 0.0027 | 0.0064 | 0.0068 | 0.0093 | 0.0079 |
| 7.29 to 8.10 | 0.1579 | 0.1328 | 0.0037 | 0.0050 | 0.0064 | 0.0055 | 0.0044 |
| 8.10 to 8.91 | 0.2139 | 0.1845 | 0.0055 | 0.0082 | 0.0044 | 0.0052 | 0.0061 |
| 8.91 to 9.72 | 0.1724 | 0.1410 | 0.0056 | 0.0110 | 0.0034 | 0.0053 | 0.0060 |
| 9.72 to 10.53 | 0.1300 | 0.0951 | 0.0065 | 0.0143 | 0.0047 | 0.0045 | 0.0049 |
| 10.53 to 11.34 | 0.0862 | 0.0457 | 0.0080 | 0.0131 | 0.0093 | 0.0060 | 0.0040 |
| 11.34 to 12.15 | 0.0387 | 0.0245 | 0.0041 | 0.0038 | 0.0031 | 0.0013 | 0.0020 |
| 12.15 to 12.96 | 0.0515 | 0.0453 | 0.0014 | 0.0021 | 0.0015 | 0.0007 | 0.0005 |
| 12.96 to 13.77 | 0.0425 | 0.0370 | 0.0007 | 0.0017 | 0.0008 | 0.0012 | 0.0011 |
| 13.77 to 14.58 | 0.0479 | 0.0403 | 0.0019 | 0.0020 | 0.0020 | 0.0010 | 0.0007 |
| 14.58 to 15.39 | 0.1146 | 0.1038 | 0.0020 | 0.0048 | 0.0020 | 0.0012 | 0.0007 |
| 15.39 to 16.20 | 0.0698 | 0.0587 | 0.0035 | 0.0039 | 0.0016 | 0.0007 | 0.0013 |
| 16.20 to 17.01 | 0.0512 | 0.0448 | 0.0026 | 0.0012 | 0.0004 | 0.0005 | 0.0018 |
| 17.01 to 17.82 | 0.0671 | 0.0571 | 0.0028 | 0.0027 | 0.0006 | 0.0004 | 0.0035 |
| 17.82 to 18.63 | 0.0722 | 0.0612 | 0.0022 | 0.0028 | 0.0006 | 0.0015 | 0.0040 |
| 18.63 to 19.44 | 0.0605 | 0.0499 | 0.0029 | 0.0034 | 0.0008 | 0.0009 | 0.0025 |
| 19.44 to 20.25 | 0.0644 | 0.0548 | 0.0029 | 0.0019 | 0.0007 | 0.0012 | 0.0029 |
| 20.25 to 21.06 | 0.0792 | 0.0665 | 0.0022 | 0.0040 | 0.0013 | 0.0021 | 0.0031 |
| 21.06 to 21.87 | 0.0482 | 0.0366 | 0.0018 | 0.0021 | 0.0064 | 0.0008 | 0.0005 |
| 21.87 to 22.68 | 0.0356 | 0.0244 | 0.0004 | 0.0101 | 0.0003 | 0.0002 | 0.0002 |
| 23.49 to 24.30 | 0.0357 | 0.0239 | 0.0111 | 0.0002 | 0.0002 | 0.0002 | 0.0001 |

#### Heat capacity and entropy

With x = hν/kT, a mode adds k·x²eˣ/(eˣ − 1)² to the heat capacity, k[x/(eˣ − 1) − ln(1 − e⁻ˣ)] to the entropy, and hν/2 + kT ln(1 − e⁻ˣ) to the free energy. These are averaged over the mesh, and given per atom. The mean square frequency is 122.46 THz², which corresponds to a Debye temperature of (h/k)·√(5⟨ν²⟩/3) = 686 K.

| T (K) | Free energy (meV) | Energy (meV) | Entropy (k) | Cv (k) | Cv (J/(g K)) |
| --- | --- | --- | --- | --- | --- |
| 0 | 58.17 | 58.17 | 0.0000 | 0.0000 | 0.0000 |
| 30 | 58.12 | 58.30 | 0.0687 | 0.1798 | 0.0479 |
| 40 | 58.03 | 58.51 | 0.1391 | 0.3190 | 0.0850 |
| 50 | 57.88 | 58.85 | 0.2263 | 0.4684 | 0.1249 |
| 75 | 57.12 | 60.26 | 0.4870 | 0.8380 | 0.2234 |
| 100 | 55.76 | 62.43 | 0.7740 | 1.1634 | 0.3101 |
| 125 | 53.78 | 65.24 | 1.0637 | 1.4356 | 0.3827 |
| 150 | 51.18 | 68.58 | 1.3461 | 1.6618 | 0.4430 |
| 200 | 44.22 | 76.53 | 1.8745 | 2.0079 | 0.5352 |
| 250 | 35.10 | 85.74 | 2.3502 | 2.2500 | 0.5998 |
| 300 | 24.04 | 95.82 | 2.7764 | 2.4209 | 0.6453 |
| 350 | 11.24 | 106.53 | 3.1593 | 2.5434 | 0.6780 |
| 400 | −3.13 | 117.69 | 3.5051 | 2.6328 | 0.7018 |
| 450 | −18.92 | 129.18 | 3.8192 | 2.6994 | 0.7196 |
| 500 | −36.00 | 140.93 | 4.1063 | 2.7501 | 0.7331 |
| 600 | −73.63 | 164.95 | 4.6144 | 2.8202 | 0.7517 |
| 700 | −115.33 | 189.46 | 5.0528 | 2.8650 | 0.7637 |
| 800 | −160.56 | 214.29 | 5.4374 | 2.8951 | 0.7717 |
| 900 | −208.92 | 239.33 | 5.7797 | 2.9163 | 0.7774 |
| 1000 | −260.08 | 264.53 | 6.0878 | 2.9317 | 0.7815 |

#### Stiffness

The cell was strained by ±0.6% in each of the six Voigt directions, with shears as engineering strains, and its atoms were relaxed each time. x, y and z are the Cartesian axes in which the conventional cell's unit vectors are a = (1.000, −0.001, −0.001), b = (0.008, 1.000, 0.003), c = (0.365, 0.013, 0.931). Stresses are in GPa, and positive in tension.

| Strain | xx | yy | zz | yz | xz | xy | Energy (meV/atom) | Largest shift (Å) |
| --- | --- | --- | --- | --- | --- | --- | --- | --- |
| +xx | 1.191 | 0.045 | 0.026 | 0.021 | 0.019 | −0.010 | 0.290 | 0.020 |
| −xx | −1.243 | −0.064 | −0.065 | −0.014 | 0.003 | 0.006 | 0.302 | 0.021 |
| +yy | 0.047 | 0.625 | 0.036 | 0.004 | 0.004 | 0.014 | 0.154 | 0.031 |
| −yy | −0.061 | −0.687 | −0.085 | 0.009 | 0.011 | −0.015 | 0.167 | 0.022 |
| +zz | 0.034 | 0.043 | 0.222 | 0.016 | 0.020 | 0.008 | 0.054 | 0.027 |
| −zz | −0.065 | −0.086 | −0.300 | −0.001 | −0.009 | −0.009 | 0.073 | 0.023 |
| +yz | 0.012 | −0.010 | 0.000 | 0.126 | 0.006 | −0.003 | 0.033 | 0.014 |
| −yz | −0.018 | 0.001 | −0.012 | −0.125 | −0.002 | 0.002 | 0.033 | 0.015 |
| +xz | −0.002 | −0.013 | 0.003 | 0.006 | 0.099 | 0.010 | 0.027 | 0.025 |
| −xz | −0.020 | −0.008 | −0.037 | 0.003 | −0.082 | −0.013 | 0.021 | 0.027 |
| +xy | −0.008 | 0.015 | 0.008 | −0.002 | 0.011 | 0.143 | 0.037 | 0.014 |
| −xy | 0.006 | −0.016 | −0.011 | 0.003 | −0.010 | −0.143 | 0.037 | 0.014 |

Each column of the stiffness is the difference between two such stresses over 0.012. So C₁₁ = (1.191 − (−1.243))/0.012 = 202.8 GPa. Making the matrix symmetric and giving it the relaxed structure's symmetry changes no entry by more than 0.5 GPa.

| C (GPa) | xx | yy | zz | yz | xz | xy |
| --- | --- | --- | --- | --- | --- | --- |
| xx | 202.8 | 9.0 | 7.9 | 2.7 | 1.4 | −1.3 |
| yy | 9.0 | 109.3 | 10.4 | −0.6 | −0.5 | 2.5 |
| zz | 7.9 | 10.4 | 43.4 | 1.2 | 2.9 | 1.5 |
| yz | 2.7 | −0.6 | 1.2 | 20.9 | 0.4 | −0.4 |
| xz | 1.4 | −0.5 | 2.9 | 0.4 | 15.1 | 1.8 |
| xy | −1.3 | 2.5 | 1.5 | −0.4 | 1.8 | 23.8 |

Its least eigenvalue is 14.4 GPa, so it resists every strain. Its inverse is the compliance S, and one over the sum of S's upper left nine entries is the static bulk modulus under even pressure, 31.5 GPa.

#### Grüneisen parameters

The force constants were calculated again in each of the twelve strained cells. A mode with eigenvector e and angular frequency ω then has γᵢ = −⟨e|∂D/∂εᵢ|e⟩/(2ω²) = −∂ln ω/∂εᵢ, where D is the dynamical matrix, and its volume parameter is the mean of γ along x, y and z. The optical modes at Γ are these. Modes within 0.005 THz share their mean. No separate long-range electric term is added to the phonons, so the splitting of longitudinal from transverse optical modes is missing at Γ and rough near it.

| Mode | THz | Mostly | γ xx | γ yy | γ zz | γ volume |
| --- | --- | --- | --- | --- | --- | --- |
| 4 | 1.55 | F 47% | 1.19 | 1.60 | −0.19 | 0.86 |
| 5 | 1.57 | F 45% | 2.89 | 3.60 | 4.54 | 3.68 |
| 6 | 1.66 | F 62% | −1.07 | 1.26 | 2.30 | 0.83 |
| 7 | 1.82 | F 53% | −0.18 | −0.61 | 0.91 | 0.04 |
| 8 | 1.88 | F 71% | −4.84 | 0.09 | 1.49 | −1.08 |
| 9 | 1.94 | F 74% | −2.94 | −1.29 | 1.30 | −0.98 |
| 10 | 1.99 | F 68% | −1.92 | 1.36 | 1.78 | 0.41 |
| 11 | 2.14 | F 50% | −2.77 | 2.39 | 1.50 | 0.37 |
| 12 | 2.21 | F 64% | −0.26 | −0.98 | 0.38 | −0.29 |
| 13 | 2.27 | F 75% | −1.65 | −1.08 | 0.68 | −0.69 |
| 14 | 2.36 | F 55% | 0.64 | 0.59 | 2.06 | 1.10 |
| 15 | 2.45 | F 65% | −1.43 | 0.97 | 1.79 | 0.44 |
| 16 | 2.54 | F 79% | −3.20 | 0.26 | 0.52 | −0.80 |
| 17 | 2.61 | F 58% | −0.72 | −0.36 | 0.97 | −0.04 |
| 18 | 2.68 | F 52% | 1.38 | 0.14 | −0.64 | 0.29 |
| 19 | 2.75 | F 73% | −2.56 | 0.09 | 1.44 | −0.35 |
| 20 | 2.87 | F 68% | 0.44 | 2.73 | 3.50 | 2.22 |
| 21 | 2.96 | F 70% | −0.43 | 1.24 | 1.87 | 0.90 |
| 22 | 3.03 | F 80% | −1.04 | 0.91 | 1.40 | 0.42 |
| 23 | 3.06 | F 65% | 0.13 | 0.61 | 1.67 | 0.80 |
| 24 | 3.13 | F 72% | −1.10 | −0.39 | 1.09 | −0.14 |
| 25 | 3.28 | F 79% | 0.15 | 0.73 | 1.52 | 0.80 |
| 26 | 3.31 | F 72% | −0.64 | 0.88 | 0.49 | 0.24 |
| 27 | 3.50 | F 73% | 0.54 | 1.56 | 1.05 | 1.05 |
| 28 | 3.58 | F 85% | −0.56 | 0.07 | 0.96 | 0.16 |
| 29 | 3.61 | F 81% | 0.56 | 0.50 | 0.73 | 0.60 |
| 30 | 3.70 | F 86% | −0.44 | 0.54 | 1.19 | 0.43 |
| 31 | 3.72 | F 83% | 0.08 | 0.05 | 0.60 | 0.24 |
| 32 | 3.86 | F 77% | −0.09 | −0.18 | 1.52 | 0.42 |
| 33 | 3.95 | F 88% | −0.22 | 0.25 | 1.04 | 0.36 |
| 34 | 4.05 | F 76% | 0.08 | 0.31 | 1.05 | 0.48 |
| 35 | 4.08 | F 89% | 0.21 | −0.28 | 0.03 | −0.02 |
| 36 | 4.18 | F 83% | 1.19 | 0.58 | 0.92 | 0.90 |
| 37 | 4.25 | F 81% | 0.52 | 0.64 | 0.91 | 0.69 |
| 38 | 4.27 | F 89% | 1.47 | 0.60 | 0.66 | 0.91 |
| 39 | 4.44 | F 81% | 0.11 | 0.50 | 1.50 | 0.70 |
| 40 | 4.47 | F 81% | 0.47 | 0.26 | 1.28 | 0.67 |
| 41 | 4.52 | F 75% | 0.53 | −0.51 | 0.34 | 0.12 |
| 42 | 4.67 | F 70% | 0.08 | 0.40 | 1.23 | 0.57 |
| 43 | 4.73 | F 79% | 0.04 | 0.72 | 0.98 | 0.58 |
| 44 | 4.75 | F 70% | −0.22 | 0.78 | 1.55 | 0.70 |
| 45 | 4.84 | F 72% | 1.37 | 0.01 | 0.64 | 0.67 |
| 46 | 4.95 | F 81% | 0.25 | 0.17 | 0.84 | 0.42 |
| 47 | 5.01 | F 85% | 0.43 | −0.06 | 0.98 | 0.45 |
| 48 | 5.19 | F 80% | 0.25 | 0.36 | 0.89 | 0.50 |
| 49 | 5.23 | F 84% | 0.78 | 0.67 | 1.34 | 0.93 |
| 50 | 5.38 | F 85% | 1.08 | 0.03 | 0.80 | 0.64 |
| 51 | 5.41 | F 84% | 0.91 | 0.36 | 0.48 | 0.58 |
| 52 | 5.48 | F 85% | 0.25 | 0.58 | 1.20 | 0.68 |
| 53 | 5.53 | F 83% | 0.46 | 0.13 | 0.55 | 0.38 |
| 54 | 5.59 | F 83% | 1.15 | 0.86 | 0.97 | 0.99 |
| 55 | 5.67 | F 88% | 0.93 | 0.16 | 0.77 | 0.62 |
| 56 | 5.69 | F 90% | 1.04 | 0.42 | 0.79 | 0.75 |
| 57 | 5.80 | F 80% | 1.32 | 0.33 | 0.43 | 0.69 |
| 58 | 5.85 | F 84% | 1.10 | 0.39 | 1.00 | 0.83 |
| 59 | 5.88 | F 84% | 0.50 | 0.94 | 1.10 | 0.85 |
| 60 | 5.94 | F 86% | 0.64 | 0.33 | 0.29 | 0.42 |
| 61 | 6.01 | F 83% | 1.26 | 0.62 | 0.88 | 0.92 |
| 62 | 6.04 | F 85% | 0.87 | 0.54 | 1.02 | 0.81 |
| 63 | 6.08 | F 88% | 1.10 | 0.24 | 0.99 | 0.78 |
| 64 | 6.12 | F 78% | −0.09 | 0.82 | 1.21 | 0.64 |
| 65 | 6.21 | F 82% | 0.38 | 0.07 | 0.32 | 0.25 |
| 66 | 6.30 | F 81% | 1.15 | 0.01 | 0.47 | 0.54 |
| 67 | 6.45 | F 91% | 0.78 | 0.06 | 0.43 | 0.43 |
| 68 | 6.48 | F 87% | 1.06 | 0.39 | 0.37 | 0.61 |
| 69 | 6.56 | F 76% | 1.01 | 0.70 | 0.73 | 0.82 |
| 70 | 6.69 | F 86% | 0.70 | 0.49 | 0.53 | 0.58 |
| 71 | 6.77 | F 81% | 0.97 | 0.31 | 0.55 | 0.61 |
| 72 | 6.77 | F 82% | 0.63 | 0.05 | 0.77 | 0.48 |
| 73 | 6.88 | F 78% | 1.35 | 0.56 | 1.06 | 0.99 |
| 74 | 6.90 | F 85% | 0.91 | 0.19 | 0.55 | 0.55 |
| 75 | 6.98 | F 84% | 0.39 | 0.30 | 0.71 | 0.47 |
| 76 | 7.19 | F 78% | 0.61 | 0.48 | 0.39 | 0.49 |
| 77 | 7.24 | F 88% | 0.22 | 0.55 | 1.49 | 0.75 |
| 78 | 7.38 | F 92% | 0.14 | 0.93 | 1.12 | 0.73 |
| 79 | 7.42 | F 87% | 0.94 | 0.66 | 0.64 | 0.75 |
| 80 | 7.54 | F 83% | 0.65 | 0.80 | 0.82 | 0.76 |
| 81 | 7.59 | F 81% | 0.26 | 0.71 | 0.27 | 0.42 |
| 82 | 7.82 | F 89% | 0.64 | 0.35 | 0.24 | 0.41 |
| 83 | 7.92 | F 86% | 0.25 | 0.58 | 0.60 | 0.48 |
| 84 | 7.97 | F 81% | 0.71 | 0.27 | 0.47 | 0.48 |
| 85 | 8.00 | F 89% | 1.08 | 0.86 | 0.58 | 0.84 |
| 86 | 8.09 | F 86% | 0.72 | 0.64 | 0.89 | 0.75 |
| 87 | 8.27 | F 93% | 0.52 | 0.34 | 0.45 | 0.43 |
| 88 | 8.27 | F 86% | 0.54 | 0.36 | 0.50 | 0.47 |
| 89 | 8.34 | F 88% | −0.02 | 0.79 | 0.62 | 0.46 |
| 90 | 8.40 | F 90% | 0.67 | 0.91 | 0.79 | 0.79 |
| 91 | 8.42 | F 85% | 0.34 | 0.52 | 0.75 | 0.54 |
| 92 | 8.55 | F 89% | 0.05 | 0.68 | 0.78 | 0.50 |
| 93 | 8.58 | F 85% | −0.03 | 0.82 | 0.89 | 0.56 |
| 94 | 8.69 | F 80% | 1.01 | 0.10 | 0.52 | 0.54 |
| 95 | 8.71 | F 84% | 0.30 | 0.40 | 0.77 | 0.49 |
| 96 | 8.80 | F 84% | 0.62 | 0.79 | 0.73 | 0.71 |
| 97 | 8.84 | F 91% | 0.41 | 0.97 | 0.46 | 0.61 |
| 98 | 8.97 | F 86% | 0.28 | 1.00 | 0.50 | 0.59 |
| 99 | 9.05 | F 91% | 1.02 | 0.33 | 0.25 | 0.53 |
| 100 | 9.12 | F 80% | 0.31 | 0.93 | 0.49 | 0.58 |
| 101 | 9.14 | F 87% | 0.25 | 0.67 | 0.52 | 0.48 |
| 102 | 9.25 | F 89% | 0.80 | 0.44 | 0.56 | 0.60 |
| 103 | 9.36 | F 74% | −0.07 | 0.84 | 0.46 | 0.41 |
| 104 | 9.42 | F 80% | 0.50 | 1.05 | 0.76 | 0.77 |
| 105 | 9.49 | F 80% | 0.24 | 1.22 | 0.73 | 0.73 |
| 106 | 9.55 | F 77% | 0.28 | 0.63 | 0.42 | 0.44 |
| 107 | 9.76 | F 64% | 0.96 | 0.04 | 0.26 | 0.42 |
| 108 | 9.80 | F 89% | 0.42 | 0.79 | 0.74 | 0.65 |
| 109 | 9.89 | F 77% | 0.24 | 0.55 | 0.73 | 0.51 |
| 110 | 10.02 | F 64% | 0.52 | 0.27 | 0.35 | 0.38 |
| 111 | 10.17 | F 70% | 0.68 | 1.20 | 0.60 | 0.82 |
| 112 | 10.25 | F 63% | 0.85 | 0.37 | 0.23 | 0.49 |
| 113 | 10.41 | F 74% | 0.72 | 0.23 | 0.47 | 0.47 |
| 114 | 10.57 | F 67% | 1.53 | 0.17 | 0.33 | 0.68 |
| 115 | 10.64 | F 63% | 0.17 | 0.97 | 0.64 | 0.59 |
| 116 | 10.91 | F 53% | 2.21 | 0.38 | 0.09 | 0.90 |
| 117 | 11.03 | F 52% | 1.33 | 1.16 | 0.31 | 0.94 |
| 118 | 11.29 | F 31% | 3.27 | 0.06 | 0.15 | 1.16 |
| 119 | 11.31 | F 54% | 5.46 | 0.06 | 0.03 | 1.85 |
| 120 | 11.92 | F 94% | −0.34 | 0.83 | −0.06 | 0.14 |
| 121 | 12.17 | F 37% | 3.15 | −0.11 | −0.30 | 0.91 |
| 122 | 12.48 | F 92% | 0.42 | 1.02 | 0.25 | 0.56 |
| 123 | 12.65 | F 89% | −0.18 | 0.91 | 0.12 | 0.28 |
| 124 | 12.96 | F 86% | −0.10 | 1.83 | 0.09 | 0.61 |
| 125 | 13.17 | F 84% | 0.07 | 1.32 | 0.15 | 0.51 |
| 126 | 13.44 | F 89% | 0.45 | 1.51 | 0.27 | 0.74 |
| 127 | 13.65 | F 90% | 0.24 | 1.12 | 0.35 | 0.57 |
| 128 | 14.53 | F 93% | 0.90 | 0.38 | 0.77 | 0.68 |
| 129 | 14.55 | F 80% | 0.00 | 1.22 | 0.18 | 0.47 |
| 130 | 14.80 | F 86% | 0.42 | 1.04 | 0.16 | 0.54 |
| 131 | 14.93 | F 94% | 1.63 | 0.46 | 0.61 | 0.90 |
| 132 | 15.01 | F 90% | 1.54 | 0.67 | 0.43 | 0.88 |
| 133 | 15.09 | F 90% | 3.13 | 0.60 | 0.68 | 1.47 |
| 134 | 15.14 | F 92% | 1.39 | 0.81 | 0.23 | 0.81 |
| 135 | 15.21 | F 92% | 0.93 | 1.54 | 0.39 | 0.95 |
| 136 | 15.44 | F 71% | 3.14 | 0.67 | 0.40 | 1.41 |
| 137 | 15.56 | F 86% | 1.76 | 0.73 | 0.54 | 1.01 |
| 138 | 15.91 | F 59% | 3.64 | −0.24 | −0.09 | 1.10 |
| 139 | 16.03 | F 91% | 0.69 | 1.19 | 0.54 | 0.81 |
| 140 | 16.67 | F 90% | 0.86 | 1.15 | −0.11 | 0.64 |
| 141 | 16.80 | F 88% | 0.24 | 1.47 | −0.39 | 0.44 |
| 142 | 16.97 | F 84% | 0.60 | 1.29 | −0.06 | 0.61 |
| 143 | 17.16 | F 83% | 2.06 | −0.29 | −0.50 | 0.42 |
| 144 | 17.30 | F 90% | 1.01 | 0.73 | 0.12 | 0.62 |
| 145 | 17.56 | F 88% | 1.23 | 1.20 | 0.15 | 0.86 |
| 146 | 17.61 | F 83% | 2.05 | 0.39 | −0.17 | 0.76 |
| 147 | 17.72 | F 84% | 1.68 | 0.47 | 0.17 | 0.77 |
| 148 | 17.83 | F 87% | 1.81 | 0.40 | 0.08 | 0.76 |
| 149 | 18.15 | F 93% | 1.47 | 0.68 | 0.27 | 0.80 |
| 150 | 18.23 | F 88% | 0.97 | 1.26 | 0.36 | 0.87 |
| 151 | 18.34 | F 82% | 1.33 | −0.26 | −0.07 | 0.33 |
| 152 | 18.71 | F 77% | 0.64 | 1.03 | −0.04 | 0.54 |
| 153 | 19.10 | F 87% | 0.79 | 0.80 | 0.08 | 0.56 |
| 154 | 19.40 | F 86% | 0.50 | 0.57 | 0.27 | 0.45 |
| 155 | 19.68 | F 86% | 0.77 | 0.65 | −0.13 | 0.43 |
| 156 | 19.92 | F 87% | 0.55 | 0.68 | 0.18 | 0.47 |
| 157 | 20.07 | F 85% | −0.04 | 0.00 | −0.17 | −0.07 |
| 158 | 20.40 | F 83% | 0.06 | −0.02 | −0.18 | −0.05 |
| 159 | 20.44 | F 88% | 0.36 | 0.32 | 0.25 | 0.31 |
| 160 | 20.55 | F 78% | −0.19 | −0.14 | −0.20 | −0.18 |
| 161 | 20.69 | F 83% | 0.46 | 0.16 | −0.12 | 0.17 |
| 162 | 20.87 | F 89% | 0.83 | 0.02 | −0.19 | 0.22 |
| 163 | 21.05 | F 77% | 0.02 | 0.38 | 0.08 | 0.16 |
| 164 | 21.43 | F 75% | 0.10 | 0.38 | −0.01 | 0.16 |
| 165 | 21.89 | F 73% | 0.04 | −0.34 | −0.13 | −0.14 |
| 166 | 22.29 | F 66% | −0.01 | 0.19 | 0.07 | 0.08 |
| 167 | 23.84 | F 67% | −0.25 | −0.08 | −0.23 | −0.19 |
| 168 | 24.05 | F 67% | −0.19 | 0.05 | −0.16 | −0.10 |

Over the whole mesh, with the branches numbered by frequency at each wave vector:

| Branch | Range (THz) | Mean γ | Its standard deviation | Heat capacity at 300 K (k) | Mostly |
| --- | --- | --- | --- | --- | --- |
| 1 | 0.27 to 1.58 | 3.72 | 1.52 | 0.997 | F 49% |
| 2 | 0.48 to 1.70 | 2.61 | 1.59 | 0.996 | F 50% |
| 3 | 0.64 to 1.87 | 2.27 | 1.64 | 0.995 | F 52% |
| 4 | 1.34 to 1.98 | 0.89 | 0.93 | 0.994 | F 57% |
| 5 | 1.44 to 2.02 | 0.94 | 0.89 | 0.993 | F 59% |
| 6 | 1.68 to 2.11 | 0.52 | 0.86 | 0.992 | F 62% |
| 7 | 1.75 to 2.28 | 0.71 | 0.85 | 0.991 | F 64% |
| 8 | 1.81 to 2.37 | 0.49 | 0.65 | 0.991 | F 65% |
| 9 | 1.90 to 2.44 | 0.42 | 0.71 | 0.990 | F 66% |
| 10 | 2.02 to 2.50 | 0.59 | 0.62 | 0.989 | F 68% |
| 11 | 2.15 to 2.55 | 0.47 | 0.53 | 0.988 | F 69% |
| 12 | 2.21 to 2.65 | 0.36 | 0.46 | 0.987 | F 69% |
| 13 | 2.26 to 2.74 | 0.37 | 0.48 | 0.987 | F 70% |
| 14 | 2.34 to 2.83 | 0.45 | 0.38 | 0.986 | F 70% |
| 15 | 2.45 to 2.95 | 0.35 | 0.39 | 0.985 | F 71% |
| 16 | 2.56 to 3.03 | 0.26 | 0.43 | 0.984 | F 70% |
| 17 | 2.60 to 3.13 | 0.22 | 0.34 | 0.983 | F 73% |
| 18 | 2.69 to 3.17 | 0.23 | 0.33 | 0.982 | F 74% |
| 19 | 2.77 to 3.23 | 0.28 | 0.31 | 0.981 | F 75% |
| 20 | 2.85 to 3.29 | 0.38 | 0.38 | 0.980 | F 74% |
| 21 | 2.89 to 3.34 | 0.31 | 0.32 | 0.979 | F 75% |
| 22 | 2.98 to 3.42 | 0.36 | 0.33 | 0.978 | F 75% |
| 23 | 3.03 to 3.47 | 0.40 | 0.29 | 0.977 | F 75% |
| 24 | 3.14 to 3.53 | 0.33 | 0.23 | 0.976 | F 76% |
| 25 | 3.25 to 3.59 | 0.32 | 0.28 | 0.975 | F 77% |
| 26 | 3.32 to 3.63 | 0.23 | 0.28 | 0.974 | F 78% |
| 27 | 3.45 to 3.69 | 0.23 | 0.25 | 0.973 | F 78% |
| 28 | 3.53 to 3.73 | 0.26 | 0.22 | 0.972 | F 79% |
| 29 | 3.58 to 3.81 | 0.31 | 0.22 | 0.971 | F 78% |
| 30 | 3.63 to 3.88 | 0.39 | 0.22 | 0.970 | F 78% |
| 31 | 3.73 to 3.95 | 0.41 | 0.24 | 0.969 | F 78% |
| 32 | 3.79 to 4.00 | 0.42 | 0.20 | 0.968 | F 78% |
| 33 | 3.91 to 4.06 | 0.35 | 0.19 | 0.967 | F 80% |
| 34 | 3.97 to 4.11 | 0.39 | 0.19 | 0.966 | F 80% |
| 35 | 4.05 to 4.20 | 0.43 | 0.22 | 0.965 | F 80% |
| 36 | 4.14 to 4.25 | 0.54 | 0.25 | 0.963 | F 80% |
| 37 | 4.19 to 4.31 | 0.53 | 0.23 | 0.962 | F 80% |
| 38 | 4.28 to 4.41 | 0.58 | 0.21 | 0.961 | F 80% |
| 39 | 4.35 to 4.48 | 0.61 | 0.20 | 0.960 | F 80% |
| 40 | 4.42 to 4.52 | 0.54 | 0.18 | 0.958 | F 80% |
| 41 | 4.50 to 4.63 | 0.57 | 0.19 | 0.957 | F 79% |
| 42 | 4.56 to 4.71 | 0.59 | 0.18 | 0.955 | F 77% |
| 43 | 4.65 to 4.81 | 0.56 | 0.16 | 0.954 | F 77% |
| 44 | 4.72 to 4.89 | 0.61 | 0.17 | 0.952 | F 77% |
| 45 | 4.83 to 4.95 | 0.73 | 0.17 | 0.951 | F 78% |
| 46 | 4.87 to 5.03 | 0.70 | 0.18 | 0.949 | F 79% |
| 47 | 4.96 to 5.11 | 0.68 | 0.17 | 0.948 | F 79% |
| 48 | 5.04 to 5.21 | 0.72 | 0.19 | 0.946 | F 81% |
| 49 | 5.12 to 5.28 | 0.74 | 0.17 | 0.944 | F 81% |
| 50 | 5.20 to 5.36 | 0.69 | 0.15 | 0.943 | F 81% |
| 51 | 5.27 to 5.41 | 0.68 | 0.16 | 0.941 | F 80% |
| 52 | 5.33 to 5.49 | 0.69 | 0.13 | 0.940 | F 80% |
| 53 | 5.39 to 5.54 | 0.74 | 0.13 | 0.938 | F 80% |
| 54 | 5.46 to 5.64 | 0.77 | 0.15 | 0.937 | F 79% |
| 55 | 5.52 to 5.72 | 0.75 | 0.13 | 0.935 | F 80% |
| 56 | 5.59 to 5.83 | 0.68 | 0.14 | 0.933 | F 80% |
| 57 | 5.69 to 5.87 | 0.70 | 0.15 | 0.932 | F 80% |
| 58 | 5.77 to 5.96 | 0.67 | 0.10 | 0.930 | F 81% |
| 59 | 5.82 to 6.04 | 0.63 | 0.13 | 0.929 | F 81% |
| 60 | 5.89 to 6.08 | 0.61 | 0.13 | 0.927 | F 80% |
| 61 | 5.96 to 6.14 | 0.61 | 0.16 | 0.926 | F 80% |
| 62 | 6.02 to 6.20 | 0.59 | 0.15 | 0.924 | F 79% |
| 63 | 6.08 to 6.28 | 0.62 | 0.16 | 0.922 | F 79% |
| 64 | 6.13 to 6.37 | 0.60 | 0.14 | 0.921 | F 80% |
| 65 | 6.21 to 6.42 | 0.59 | 0.13 | 0.919 | F 81% |
| 66 | 6.29 to 6.54 | 0.60 | 0.13 | 0.917 | F 79% |
| 67 | 6.35 to 6.62 | 0.64 | 0.15 | 0.915 | F 79% |
| 68 | 6.44 to 6.68 | 0.69 | 0.14 | 0.913 | F 79% |
| 69 | 6.49 to 6.79 | 0.63 | 0.14 | 0.911 | F 79% |
| 70 | 6.62 to 6.88 | 0.60 | 0.12 | 0.909 | F 81% |
| 71 | 6.68 to 6.95 | 0.64 | 0.11 | 0.907 | F 81% |
| 72 | 6.76 to 7.05 | 0.58 | 0.13 | 0.905 | F 82% |
| 73 | 6.80 to 7.12 | 0.60 | 0.14 | 0.903 | F 81% |
| 74 | 6.88 to 7.20 | 0.60 | 0.11 | 0.901 | F 81% |
| 75 | 7.00 to 7.26 | 0.59 | 0.11 | 0.898 | F 82% |
| 76 | 7.07 to 7.37 | 0.57 | 0.10 | 0.896 | F 81% |
| 77 | 7.16 to 7.46 | 0.61 | 0.11 | 0.893 | F 83% |
| 78 | 7.26 to 7.51 | 0.67 | 0.14 | 0.891 | F 85% |
| 79 | 7.33 to 7.63 | 0.58 | 0.14 | 0.889 | F 84% |
| 80 | 7.43 to 7.69 | 0.55 | 0.13 | 0.886 | F 83% |
| 81 | 7.46 to 7.79 | 0.52 | 0.12 | 0.884 | F 83% |
| 82 | 7.61 to 7.87 | 0.59 | 0.12 | 0.881 | F 84% |
| 83 | 7.78 to 8.01 | 0.51 | 0.12 | 0.877 | F 84% |
| 84 | 7.86 to 8.06 | 0.53 | 0.11 | 0.875 | F 85% |
| 85 | 7.94 to 8.15 | 0.49 | 0.10 | 0.872 | F 86% |
| 86 | 8.05 to 8.22 | 0.49 | 0.11 | 0.870 | F 87% |
| 87 | 8.11 to 8.28 | 0.49 | 0.09 | 0.868 | F 87% |
| 88 | 8.20 to 8.36 | 0.48 | 0.08 | 0.866 | F 87% |
| 89 | 8.26 to 8.44 | 0.55 | 0.10 | 0.864 | F 87% |
| 90 | 8.35 to 8.50 | 0.57 | 0.07 | 0.862 | F 87% |
| 91 | 8.40 to 8.55 | 0.61 | 0.09 | 0.860 | F 87% |
| 92 | 8.48 to 8.62 | 0.60 | 0.10 | 0.858 | F 87% |
| 93 | 8.55 to 8.67 | 0.55 | 0.09 | 0.856 | F 86% |
| 94 | 8.60 to 8.74 | 0.57 | 0.09 | 0.854 | F 84% |
| 95 | 8.69 to 8.80 | 0.59 | 0.09 | 0.852 | F 86% |
| 96 | 8.75 to 8.87 | 0.64 | 0.08 | 0.850 | F 85% |
| 97 | 8.81 to 8.94 | 0.64 | 0.09 | 0.848 | F 86% |
| 98 | 8.89 to 9.02 | 0.63 | 0.08 | 0.845 | F 85% |
| 99 | 8.99 to 9.10 | 0.58 | 0.10 | 0.842 | F 84% |
| 100 | 9.08 to 9.16 | 0.63 | 0.12 | 0.840 | F 84% |
| 101 | 9.14 to 9.27 | 0.65 | 0.10 | 0.838 | F 84% |
| 102 | 9.21 to 9.36 | 0.66 | 0.12 | 0.836 | F 84% |
| 103 | 9.26 to 9.43 | 0.63 | 0.09 | 0.833 | F 82% |
| 104 | 9.32 to 9.49 | 0.61 | 0.10 | 0.831 | F 79% |
| 105 | 9.44 to 9.56 | 0.59 | 0.08 | 0.828 | F 79% |
| 106 | 9.53 to 9.68 | 0.59 | 0.09 | 0.824 | F 77% |
| 107 | 9.63 to 9.75 | 0.61 | 0.09 | 0.821 | F 80% |
| 108 | 9.73 to 9.85 | 0.51 | 0.11 | 0.818 | F 79% |
| 109 | 9.80 to 10.02 | 0.48 | 0.18 | 0.815 | F 76% |
| 110 | 9.90 to 10.15 | 0.54 | 0.14 | 0.811 | F 73% |
| 111 | 9.98 to 10.30 | 0.63 | 0.08 | 0.807 | F 69% |
| 112 | 10.09 to 10.45 | 0.56 | 0.09 | 0.802 | F 73% |
| 113 | 10.16 to 10.52 | 0.57 | 0.09 | 0.800 | F 72% |
| 114 | 10.28 to 10.67 | 0.61 | 0.10 | 0.795 | F 66% |
| 115 | 10.42 to 10.96 | 0.76 | 0.18 | 0.789 | F 59% |
| 116 | 10.49 to 11.04 | 0.82 | 0.19 | 0.785 | F 54% |
| 117 | 10.62 to 11.29 | 0.95 | 0.30 | 0.779 | F 51% |
| 118 | 10.86 to 11.32 | 1.02 | 0.29 | 0.775 | F 52% |
| 119 | 11.04 to 11.58 | 1.06 | 0.25 | 0.767 | F 46% |
| 120 | 11.07 to 11.92 | 0.67 | 0.39 | 0.756 | F 58% |
| 121 | 11.90 to 12.17 | 0.25 | 0.42 | 0.741 | F 76% |
| 122 | 12.45 to 12.53 | 0.47 | 0.11 | 0.725 | F 91% |
| 123 | 12.57 to 12.73 | 0.58 | 0.18 | 0.719 | F 89% |
| 124 | 12.72 to 13.00 | 0.46 | 0.21 | 0.710 | F 83% |
| 125 | 13.01 to 13.48 | 0.56 | 0.14 | 0.697 | F 87% |
| 126 | 13.47 to 13.65 | 0.78 | 0.19 | 0.685 | F 87% |
| 127 | 13.68 to 14.17 | 0.65 | 0.14 | 0.672 | F 87% |
| 128 | 14.26 to 14.55 | 0.73 | 0.07 | 0.654 | F 84% |
| 129 | 14.40 to 14.61 | 0.74 | 0.13 | 0.650 | F 82% |
| 130 | 14.70 to 14.88 | 0.83 | 0.10 | 0.641 | F 89% |
| 131 | 14.83 to 14.96 | 0.82 | 0.10 | 0.636 | F 92% |
| 132 | 14.91 to 15.07 | 0.71 | 0.19 | 0.633 | F 92% |
| 133 | 15.04 to 15.12 | 0.74 | 0.20 | 0.629 | F 92% |
| 134 | 15.09 to 15.29 | 0.84 | 0.19 | 0.625 | F 91% |
| 135 | 15.17 to 15.41 | 0.95 | 0.11 | 0.622 | F 89% |
| 136 | 15.31 to 15.58 | 1.19 | 0.18 | 0.616 | F 83% |
| 137 | 15.48 to 15.80 | 1.08 | 0.17 | 0.609 | F 86% |
| 138 | 15.59 to 15.98 | 1.01 | 0.09 | 0.602 | F 84% |
| 139 | 15.71 to 16.17 | 1.02 | 0.10 | 0.596 | F 85% |
| 140 | 16.05 to 16.69 | 0.83 | 0.26 | 0.580 | F 90% |
| 141 | 16.64 to 16.95 | 0.25 | 0.17 | 0.568 | F 89% |
| 142 | 16.81 to 17.16 | 0.64 | 0.11 | 0.561 | F 85% |
| 143 | 16.95 to 17.30 | 0.78 | 0.09 | 0.555 | F 83% |
| 144 | 17.20 to 17.49 | 0.54 | 0.19 | 0.546 | F 85% |
| 145 | 17.33 to 17.73 | 0.79 | 0.14 | 0.540 | F 85% |
| 146 | 17.52 to 18.00 | 0.86 | 0.10 | 0.532 | F 87% |
| 147 | 17.76 to 18.22 | 0.69 | 0.12 | 0.522 | F 84% |
| 148 | 17.90 to 18.46 | 0.73 | 0.07 | 0.516 | F 85% |
| 149 | 18.00 to 18.59 | 0.61 | 0.11 | 0.511 | F 85% |
| 150 | 18.21 to 18.80 | 0.59 | 0.08 | 0.504 | F 84% |
| 151 | 18.40 to 18.99 | 0.58 | 0.08 | 0.497 | F 81% |
| 152 | 18.72 to 19.30 | 0.53 | 0.05 | 0.485 | F 79% |
| 153 | 19.09 to 19.48 | 0.51 | 0.05 | 0.477 | F 86% |
| 154 | 19.24 to 19.74 | 0.47 | 0.07 | 0.470 | F 86% |
| 155 | 19.50 to 19.92 | 0.39 | 0.08 | 0.463 | F 85% |
| 156 | 19.76 to 20.14 | 0.42 | 0.08 | 0.456 | F 86% |
| 157 | 20.07 to 20.30 | 0.02 | 0.07 | 0.448 | F 85% |
| 158 | 20.30 to 20.53 | −0.09 | 0.21 | 0.441 | F 81% |
| 159 | 20.41 to 20.59 | 0.21 | 0.11 | 0.437 | F 85% |
| 160 | 20.52 to 20.72 | 0.23 | 0.11 | 0.433 | F 86% |
| 161 | 20.70 to 20.93 | 0.29 | 0.08 | 0.427 | F 85% |
| 162 | 20.88 to 21.27 | 0.17 | 0.07 | 0.418 | F 79% |
| 163 | 21.05 to 21.44 | 0.19 | 0.04 | 0.411 | F 76% |
| 164 | 21.39 to 21.59 | 0.14 | 0.06 | 0.405 | F 75% |
| 165 | 21.87 to 22.18 | −0.11 | 0.02 | 0.389 | F 71% |
| 166 | 22.29 to 22.57 | 0.11 | 0.02 | 0.378 | F 66% |
| 167 | 23.84 to 24.02 | −0.15 | 0.02 | 0.334 | F 67% |
| 168 | 23.99 to 24.30 | −0.10 | 0.01 | 0.329 | F 66% |

#### Expansion to first order

Warming at a fixed cell builds up a thermal pressure, positive in compression, whose slope with temperature is Σ c·γᵢ/V over the modes, where c is a mode's heat capacity. Letting the cell yield turns that into α = S·Σ c·γ/V. At 300 K, Cv = 2.4209 k per atom and V = 12.911 Å³ per atom, so Cv/V = 2.5889 MPa/K.

| Direction | γ, weighted by heat capacity | Thermal pressure's slope (MPa/K) | α (10⁻⁶/K) |
| --- | --- | --- | --- |
| xx | 0.449 | 1.163 | 3.89 |
| yy | 0.621 | 1.607 | 9.92 |
| zz | 0.775 | 2.007 | 44.94 |
| yz | −0.107 | −0.278 | −15.62 |
| xz | −0.075 | −0.193 | −20.87 |
| xy | 0.019 | 0.050 | −0.33 |

The first three add up to a volume coefficient of 58.8×10⁻⁶/K, and the shears are engineering strains. The tensor's principal values are 0.9, 9.0, 48.9×10⁻⁶/K. Zero-point motion alone swells the static cell by 1.04% in volume. The heat capacity at constant pressure adds T·V·α·C·α, which is 0.0334 k per atom at 300 K.

| T (K) | γ = αBV/Cv | α along a (10⁻⁶/K) | along b | along c | α volume | Volume over the static one (%) | Cp (J/(K mol of atoms)) |
| --- | --- | --- | --- | --- | --- | --- | --- |
| 30 | 1.685 | −0.64 | 1.38 | 5.59 | 10.27 | 1.049 | 1.496 |
| 40 | 1.387 | −0.98 | 1.89 | 8.47 | 15.01 | 1.061 | 2.656 |
| 50 | 1.220 | −1.12 | 2.33 | 11.20 | 19.39 | 1.078 | 3.902 |
| 75 | 1.014 | −0.88 | 3.37 | 17.08 | 28.83 | 1.139 | 6.989 |
| 100 | 0.918 | −0.25 | 4.42 | 21.48 | 36.21 | 1.221 | 9.715 |
| 125 | 0.860 | 0.47 | 5.43 | 24.64 | 41.89 | 1.319 | 12.003 |
| 150 | 0.821 | 1.17 | 6.37 | 26.90 | 46.28 | 1.429 | 13.911 |
| 200 | 0.769 | 2.37 | 7.93 | 29.71 | 52.40 | 1.677 | 16.848 |
| 250 | 0.737 | 3.27 | 9.06 | 31.27 | 56.24 | 1.950 | 18.923 |
| 300 | 0.716 | 3.91 | 9.87 | 32.20 | 58.75 | 2.237 | 20.406 |
| 350 | 0.701 | 4.38 | 10.45 | 32.79 | 60.45 | 2.536 | 21.486 |
| 400 | 0.690 | 4.72 | 10.86 | 33.18 | 61.65 | 2.841 | 22.291 |
| 450 | 0.683 | 4.97 | 11.17 | 33.46 | 62.51 | 3.152 | 22.906 |
| 500 | 0.677 | 5.16 | 11.41 | 33.66 | 63.16 | 3.466 | 23.388 |
| 600 | 0.669 | 5.42 | 11.73 | 33.92 | 64.03 | 4.102 | 24.091 |

Under 30 K the mesh is too coarse for the few modes that count. By 700 K the strain from warming has passed 1.7% in the mean or 3% in one direction, and a theory of first order gives no value.

#### The quasi-harmonic approximation over volume

At each of these volumes the cell's shape and the atoms were relaxed in the static potential, and the phonons were calculated again. Energies are in meV per atom, the static one being measured from the static minimum.

| Change (%) | Volume (Å³/atom) | Static energy | Static pressure (GPa) | Lowest mode (THz) | Mean (THz) | Phonons' free energy at 0 K | 300 K | 600 K | 900 K | In the fit |
| --- | --- | --- | --- | --- | --- | --- | --- | --- | --- | --- |
| −3.5 | 12.459 | 1.85 | 1.374 | 0.32 | 9.535 | 59.15 | 25.87 | −70.37 | −204.13 | yes |
| −2.0 | 12.652 | 0.59 | 0.740 | 0.29 | 9.461 | 58.69 | 24.98 | −71.96 | −206.48 | yes |
| −1.0 | 12.782 | 0.15 | 0.359 | 0.28 | 9.415 | 58.41 | 24.46 | −72.90 | −207.86 | yes |
| 0.0 | 12.911 | 0.00 | 0.000 | 0.26 | 9.376 | 58.17 | 24.04 | −73.63 | −208.92 | yes |
| 1.0 | 13.040 | 0.11 | −0.270 | 0.22 | 9.336 | 57.92 | 23.47 | −74.70 | −210.49 | yes |
| 2.0 | 13.169 | 0.41 | −0.464 | 0.17 | 9.307 | 57.74 | 23.05 | −75.48 | −211.66 | yes |
| 3.5 | 13.363 | 1.11 | −0.683 | 0.20 | 9.269 | 57.50 | 22.47 | −76.56 | −213.25 | yes |
| 5.0 | 13.556 | 2.01 | −0.799 | 0.08 | 9.239 | 57.32 | 21.92 | −77.62 | −214.83 | no |
| 7.0 | 13.814 | 3.38 | −0.905 | 0.25i | 9.214 | 57.16 | 21.45 | −78.52 | −216.16 | no |
| 9.5 | 14.137 | 5.23 | −0.913 | 0.44i | 9.197 | 57.05 | 21.08 | −79.23 | −217.20 | no |

Modes that are imaginary or under 0.1 THz are left out of the sums, and take their entropy with them. So the fit uses the longest run of volumes round the static one in which a real lowest mode keeps a third of its frequency, the share that is left out changes by under 0.05%, the cell relaxed, and the results lie on smooth curves.

The static energy is fitted by a third-order Birch–Murnaghan curve, which gives the calculated pressures within 0.05 GPa, and the phonons' free energy by a parabola, which misses it at 300 K by at most 0.071 meV per atom. Their sum F is least at the equilibrium volume. There B = V·∂²F/∂V², α = (∂s/∂V)/B with s the entropy, and Cp = Cv + T·V·B·α².

| T (K) | Volume (Å³/atom) | B (GPa) | α volume (10⁻⁶/K) | The same to first order | Cp (J/(K mol of atoms)) |
| --- | --- | --- | --- | --- | --- |
| 0 | 13.0451 | 27.5 | 0.0 | 0.0 | 0.000 |
| 50 | 13.0496 | 27.2 | 16.8 | 19.4 | 3.953 |
| 75 | 13.0566 | 26.9 | 26.3 | 28.8 | 7.048 |
| 100 | 13.0666 | 26.5 | 34.3 | 36.2 | 9.771 |
| 125 | 13.0790 | 26.0 | 40.8 | 41.9 | 12.053 |
| 150 | 13.0932 | 25.5 | 46.0 | 46.3 | 13.953 |
| 200 | 13.1260 | 24.4 | 53.9 | 52.4 | 16.873 |
| 250 | 13.1635 | 23.3 | 59.8 | 56.2 | 18.932 |
| 300 | 13.2044 | 22.1 | 64.5 | 58.8 | 20.401 |
| 350 | 13.2485 | 21.0 | 68.7 | 60.5 | 21.469 |
| 400 | 13.2955 | 19.7 | 72.7 | 61.6 | 22.266 |
| 450 | 13.3452 | 18.5 | 76.8 | 62.5 | 22.875 |

By 500 K the least free energy has left the volumes in the fit, and no value is given.

#### Error bars

The first-order calculation was repeated with a supercell of 1456 atoms, a mesh of 6×4×4 and strains of ±1.0%. Its lowest mode is 0.47 THz. At 300 K the two runs give the following.

| Run | α along a (10⁻⁶/K) | along b | along c | α volume | γ = αBV/Cv | Static B (GPa) | Cp (J/(K mol of atoms)) | Entropy (J/(K mol of atoms)) |
| --- | --- | --- | --- | --- | --- | --- | --- | --- |
| Main | 3.91 | 9.87 | 32.20 | 58.75 | 0.72 | 31.53 | 20.41 | 23.08 |
| Repeated | 2.98 | 7.45 | 34.50 | 49.56 | 0.60 | 31.44 | 20.33 | 23.08 |

The fit over volume was repeated without an outer volume.

| Fit | B (GPa) | α volume (10⁻⁶/K) |
| --- | --- | --- |
| All volumes | 22.14 | 64.49 |
| Without the smallest | 19.61 | 74.33 |

The potential was tested against r²SCAN+rVV10 (with 3 of the cell's spins up and 2 down, and U = 4.00 eV on Fe and 4.00 eV on Mn, from the calculation of U) in a cell of 56 atoms of ordering F2-190, at rest and with every atom moved at random by about 0.06 Å along each axis, one way and then the opposite way. The part of the forces that changes sign is harmonic, and the part that keeps its sign is anharmonic.

| Part | DFT's rms force (eV/Å) | The potential's over DFT's, by least squares | Rms miss |
| --- | --- | --- | --- |
| Harmonic | 1.3626 | 0.97 | 5% |
| Anharmonic | 0.3393 | 0.99 | 3% |

Scaling each set of constants to match DFT gives a further row. The expansion goes as the cubic constants over the square of the harmonic ones, γ as their plain ratio, B as the harmonic ones, and the entropy as −1.5R times their logarithm.

| Value | Source | Arithmetic | Change |
| --- | --- | --- | --- |
| Volume expansion, first order (10⁻⁶/K) | supercell, mesh and strain | 49.56 − 58.75 | −9.19 |
| Volume expansion, first order (10⁻⁶/K) | the two theories | 64.49 − 58.75 | 5.74 |
| Volume expansion, first order (10⁻⁶/K) | the potential against DFT | 58.75 × (0.97²/0.99 − 1) | −2.91 |
| Volume expansion, quasi-harmonic over volume (10⁻⁶/K) | the two theories | 58.75 − 64.49 | −5.74 |
| Volume expansion, quasi-harmonic over volume (10⁻⁶/K) | the fit's range | 74.33 − 64.49 | 9.84 |
| Volume expansion, quasi-harmonic over volume (10⁻⁶/K) | the potential against DFT | 64.49 × (0.97²/0.99 − 1) | −3.20 |
| Grüneisen parameter, αBV/Cv | supercell, mesh and strain | 0.60 − 0.72 | −0.12 |
| Grüneisen parameter, αBV/Cv | the two theories | 5.74 × 0.0122, which is BV/Cv in 10⁶ K | 0.07 |
| Grüneisen parameter, αBV/Cv | the potential against DFT | 0.72 × (0.97/0.99 − 1) | −0.01 |
| Cp (J/(K mol of atoms)) | supercell, mesh and strain | 20.33 − 20.41 | −0.08 |
| Cp (J/(K mol of atoms)) | the expansion's bar | 2 × 11.22/58.75 × 0.28, which is Cp − Cv | 0.11 |
| Vibrational entropy (J/(K mol of atoms)) | supercell, mesh and strain | 23.08 − 23.08 | 0.00 |
| Vibrational entropy (J/(K mol of atoms)) | the potential against DFT | 1.5R × ln 0.97 | −0.38 |
| Static bulk modulus (GPa) | supercell, mesh and strain | 31.44 − 31.53 | −0.09 |
| Static bulk modulus (GPa) | the potential against DFT | 31.53 × (1/0.97 − 1) | 0.98 |
| Bulk modulus, quasi-harmonic over volume (GPa) | the fit's range | 19.61 − 22.14 | −2.53 |
| Bulk modulus, quasi-harmonic over volume (GPa) | the potential against DFT | 22.14 × (1/0.97 − 1) | 0.68 |

A value's bar is the root of the sum of the squares of its changes, and at least one in the last place that is printed.

### The polymorph's values

| At 300 K | Value | Error bar | The bar covers | Spread among orderings |
| --- | --- | --- | --- | --- |
| Volume expansion, first order (10⁻⁶/K) | 31.2 | ±2.4 | supercell, mesh and strain; the two theories; the potential against DFT | 6.6 |
| Volume expansion, quasi-harmonic over volume (10⁻⁶/K) | 30.9 | ±2.1 | the two theories; the fit's range; the potential against DFT | 7.9 |
| Grüneisen parameter, αBV/Cv | 0.61 | ±0.04 | supercell, mesh and strain; the two theories; the potential against DFT | 0.04 |
| Cp (J/(K mol of atoms)) | 20.27 | ±0.02 | supercell, mesh and strain; the expansion's bar | 0.03 |
| Vibrational entropy (J/(K mol of atoms)) | 22.63 | ±0.26 | supercell, mesh and strain; the potential against DFT | 0.11 |
| Static bulk modulus (GPa) | 52.4 | ±1.1 | supercell, mesh and strain; the potential against DFT | 4.9 |
| Bulk modulus, quasi-harmonic over volume (GPa) | 50.3 | ±1.3 | the fit's range; the potential against DFT | 6.6 |
| Cp (J/(g K)) | 0.650 | ±0.001 | supercell, mesh and strain; the expansion's bar | 0.001 |
| Debye temperature of the hot limit, from the mean square frequency (K) | 680 | not calculated | nothing | 1 |

The linear expansion of ordering F2-70 at 300 K, to first order and in 10⁻⁶/K, is:

| Run | Along a | Along b | Along c | Least principal value | Middle | Greatest |
| --- | --- | --- | --- | --- | --- | --- |
| Main | 3.3 | 18.0 | 6.1 | 2.7 | 5.6 | 22.1 |
| Repeated with other settings | 3.6 | 16.4 | 6.3 | 1.7 | 3.6 | 24.6 |

As a test, six supercells were drawn from the harmonic phonons' own distribution of displacements, with zero-point motion. This is the rms force that the harmonic constants miss in them, as a share of the whole, at the first of 100, 300 and 600 K where it passes 40%. A large share need not shift an element's mean frequency much.

| T (K) | All atoms of ordering F2-70 | F | Mn | Ti | Fe | Zr | Sn |
| --- | --- | --- | --- | --- | --- | --- | --- |
| 600 | 41% | 40% | 36% | 42% | 36% | 45% | 49% |

| T (K) | All atoms of ordering F2-1 | F | Ti | Mn | Fe | Zr | Sn |
| --- | --- | --- | --- | --- | --- | --- | --- |
| 600 | 40% | 39% | 43% | 36% | 37% | 32% | 46% |

| T (K) | All atoms of ordering F2-190 | F | Ti | Mn | Fe | Zr | Sn |
| --- | --- | --- | --- | --- | --- | --- | --- |
| 300 | 28% | 27% | 28% | 24% | 41% | 26% | 30% |

Each error bar is the weighted mean of the orderings' own. No bar covers anharmonicity beyond the quasi-harmonic level or the functional's error. The test against DFT enters only as overall ratios of the forces in a fixed cell, and strains nothing, so the potential's error can be far over these bars, most of all in the bulk modulus. With the force constants interpolated between the supercell's own wave vectors, ordering F2-70 has imaginary modes down to 0.29i THz, which are left out of any sum that meets them. At q = (0, 0, 1/4) in the conventional cell's reciprocal axes, interpolation gives 0.29i THz, and a supercell that holds that wave vector gives 0.59 THz. So that mode is an artefact of the interpolation. The potential has no spins, so magnetic order, its heat capacity and its coupling to the lattice are left out. With the force constants interpolated between the supercell's own wave vectors, ordering F2-1 has imaginary modes down to 0.24i THz, which are left out of any sum that meets them. At q = (0, 0, 1/5) in the conventional cell's reciprocal axes, interpolation gives 0.24i THz, and a supercell that holds that wave vector gives 0.47 THz. So that mode is an artefact of the interpolation. With the force constants interpolated between the supercell's own wave vectors, ordering F2-190 has imaginary modes down to 0.23i THz, which are left out of any sum that meets them. At q = (0, 0, 1/6) in the conventional cell's reciprocal axes, interpolation gives 0.23i THz, and a supercell that holds that wave vector gives 0.34 THz. So that mode is an artefact of the interpolation. In ordering F2-70 41% of the rms force at 600 K isn't harmonic, so its values at that temperature and above are rough. For Sn in ordering F2-1 46% of the rms force isn't harmonic at 600 K, so that element's motion is rough from there. For Fe in ordering F2-190 41% of the rms force isn't harmonic at 300 K, so that element's motion is rough from there. No separate long-range electric term is added to the phonons, so the splitting of longitudinal from transverse optical modes is missing at Γ and rough near it. Values above room temperature assume that the phase survives.



Further known sources of error: the size of the finite steps or strains.

## Thermal conductivity of the lattice of polymorph F2

The phonons here are calculated in the learned interatomic potential that was used for the structure search.

Phonons carry heat in two ways. Each mode travels as a particle until it is scattered, which gives κ = Σ c·v·v·τ/V from its heat capacity c, group velocity v and lifetime τ. Where branches lie closer together than their widths, heat also passes between them like a wave. That second part, the coherence, comes from the terms of the Green–Kubo formula that join two different branches at one wave vector, each weighted by a Lorentzian of their difference in frequency with the sum of their widths. It is negligible in simple crystals, but its share grows with temperature, and it can dominate in large or soft cells. Both need the modes' widths, and so the cubic part of the energy.

Polymorph F2 is an ensemble of orderings. The values are for ordering F2-70 (P1, 56 atoms), ordering F2-1 (P1, 56 atoms) and ordering F2-190 (P1, 56 atoms), which stand for 79%, 16% and 5% of its weight at 300 K, each for itself and for any uncalculated orderings that are assigned to it. Its values are their averages with those weights, scaled to add up to one, at every temperature, and a spread is their weighted standard deviation. Each is a periodic ordering, so disorder within a crystal isn't included.

### Ordering F2-70

The structure (56 atoms in the primitive cell) is at rest in the potential, and its harmonic constants come from a supercell of 448 atoms.

#### How anharmonic it is

Six supercells were drawn at each temperature from the harmonic phonons' own distribution of displacements, with zero-point motion and without modes under 0.3 THz. The measure is the rms of the force that the harmonic constants miss, over the rms of the whole force. Perturbation theory is taken here to be rough where that passes 0.4.

| T (K) | All atoms | F | Mn | Ti | Fe | Zr | Sn |
| --- | --- | --- | --- | --- | --- | --- | --- |
| 100 | 0.197 | 0.191 | 0.181 | 0.203 | 0.210 | 0.199 | 0.223 |
| 300 | 0.272 | 0.267 | 0.265 | 0.277 | 0.276 | 0.298 | 0.278 |
| 600 | 0.410 | 0.400 | 0.361 | 0.419 | 0.365 | 0.446 | 0.493 |

#### Third-order force constants

Each atom of the primitive cell was moved by ±0.03 Å along each axis, together with each atom within 5.04 Å of it, in a supercell of 168 atoms. That took 86,760 supercells. From the force F on a third atom, Φ = −[F(+,+) − F(+,−) − F(−,+) + F(−,−)]/(4h²), where h is the step. The constants were kept for the 49,676 ordered sets of three atoms, the first in the primitive cell, that all lie within that range of one another. They should not depend on the order of the three, and averaging over the orders changed them by 0.29%. They should also sum to zero over any one atom, since moving the whole crystal costs nothing. The cut-off breaks that rule slightly, and restoring it changed them by 1.26%.

#### Widths

A mode decays into two others, or merges with one, at a rate given by the golden rule, and its width is that rate over 2π. The sum runs over a mesh of 80 wave vectors, of which 42 are distinct, with tetrahedra for the conservation of energy. Natural isotopes add a width that doesn't depend on temperature. Widths here are full widths in THz, and a lifetime is τ = 1/(2π × width). These are the optical modes at Γ. The rule fails for a mode that is wider than its frequency, and overstates the isotopes' width in a flat branch. No separate long-range electric term is added to the phonons, so the splitting of longitudinal from transverse optical modes is missing at Γ and rough near it.

| Mode | THz | Width at 100 K | 300 K | 600 K | From isotopes | Lifetime at 300 K (ps) |
| --- | --- | --- | --- | --- | --- | --- |
| 4 | 1.30 | 0.0770 | 0.2706 | 0.5536 | 0.0001 | 0.588 |
| 5 | 1.56 | 0.0099 | 0.0387 | 0.0802 | 0.0000 | 4.11 |
| 6 | 1.73 | 0.0428 | 0.1594 | 0.3286 | 0.0001 | 0.998 |
| 7 | 1.79 | 0.0209 | 0.0842 | 0.1749 | 0.0000 | 1.89 |
| 8 | 1.88 | 0.0155 | 0.0633 | 0.1316 | 0.0001 | 2.51 |
| 9 | 1.94 | 0.0110 | 0.0487 | 0.1030 | 0.0001 | 3.26 |
| 10 | 2.06 | 0.0365 | 0.1378 | 0.2843 | 0.0001 | 1.15 |
| 11 | 2.10 | 0.0191 | 0.0787 | 0.1640 | 0.0000 | 2.02 |
| 12 | 2.26 | 0.0293 | 0.1167 | 0.2421 | 0.0000 | 1.36 |
| 13 | 2.31 | 0.0318 | 0.1219 | 0.2522 | 0.0002 | 1.30 |
| 14 | 2.42 | 0.0299 | 0.1170 | 0.2428 | 0.0001 | 1.36 |
| 15 | 2.52 | 0.0253 | 0.1047 | 0.2191 | 0.0001 | 1.52 |
| 16 | 2.58 | 0.0202 | 0.0844 | 0.1767 | 0.0001 | 1.88 |
| 17 | 2.66 | 0.0258 | 0.0983 | 0.2039 | 0.0001 | 1.62 |
| 18 | 2.79 | 0.0397 | 0.1483 | 0.3064 | 0.0001 | 1.07 |
| 19 | 2.85 | 0.0372 | 0.1409 | 0.2912 | 0.0002 | 1.13 |
| 20 | 2.91 | 0.0361 | 0.1401 | 0.2911 | 0.0001 | 1.14 |
| 21 | 3.05 | 0.1570 | 0.4950 | 1.0003 | 0.0002 | 0.321 |
| 22 | 3.10 | 0.0316 | 0.1231 | 0.2563 | 0.0002 | 1.29 |
| 23 | 3.20 | 0.0346 | 0.1294 | 0.2683 | 0.0001 | 1.23 |
| 24 | 3.28 | 0.0390 | 0.1454 | 0.3008 | 0.0002 | 1.09 |
| 25 | 3.41 | 0.0435 | 0.1611 | 0.3333 | 0.0001 | 0.987 |
| 26 | 3.48 | 0.0361 | 0.1502 | 0.3148 | 0.0001 | 1.06 |
| 27 | 3.57 | 0.0308 | 0.1305 | 0.2744 | 0.0001 | 1.22 |
| 28 | 3.64 | 0.0436 | 0.1636 | 0.3385 | 0.0000 | 0.973 |
| 29 | 3.70 | 0.0336 | 0.1341 | 0.2802 | 0.0002 | 1.19 |
| 30 | 3.85 | 0.0632 | 0.2317 | 0.4788 | 0.0003 | 0.686 |
| 31 | 3.86 | 0.0362 | 0.1423 | 0.2964 | 0.0001 | 1.12 |
| 32 | 4.07 | 0.0511 | 0.1911 | 0.3956 | 0.0001 | 0.833 |
| 33 | 4.15 | 0.0505 | 0.2027 | 0.4247 | 0.0001 | 0.785 |
| 34 | 4.23 | 0.0533 | 0.1960 | 0.4072 | 0.0003 | 0.811 |
| 35 | 4.34 | 0.0462 | 0.1782 | 0.3718 | 0.0001 | 0.893 |
| 36 | 4.61 | 0.0581 | 0.2089 | 0.4319 | 0.0003 | 0.761 |
| 37 | 4.61 | 0.0488 | 0.1921 | 0.4024 | 0.0002 | 0.828 |
| 38 | 4.72 | 0.0531 | 0.1919 | 0.3979 | 0.0004 | 0.828 |
| 39 | 4.77 | 0.0669 | 0.2638 | 0.5538 | 0.0001 | 0.603 |
| 40 | 4.88 | 0.0521 | 0.1995 | 0.4173 | 0.0002 | 0.797 |
| 41 | 4.91 | 0.0569 | 0.2106 | 0.4370 | 0.0003 | 0.755 |
| 42 | 5.00 | 0.0546 | 0.2004 | 0.4173 | 0.0002 | 0.793 |
| 43 | 5.01 | 0.0733 | 0.2538 | 0.5227 | 0.0001 | 0.627 |
| 44 | 5.14 | 0.0714 | 0.2596 | 0.5383 | 0.0001 | 0.613 |
| 45 | 5.23 | 0.0516 | 0.1919 | 0.3995 | 0.0001 | 0.829 |
| 46 | 5.29 | 0.0533 | 0.2067 | 0.4332 | 0.0001 | 0.770 |
| 47 | 5.34 | 0.0575 | 0.2050 | 0.4246 | 0.0001 | 0.776 |
| 48 | 5.37 | 0.0653 | 0.2324 | 0.4812 | 0.0003 | 0.684 |
| 49 | 5.42 | 0.0732 | 0.2645 | 0.5496 | 0.0003 | 0.601 |
| 50 | 5.53 | 0.0605 | 0.2226 | 0.4642 | 0.0002 | 0.714 |
| 51 | 5.67 | 0.0643 | 0.2295 | 0.4755 | 0.0003 | 0.693 |
| 52 | 5.73 | 0.0609 | 0.2299 | 0.4828 | 0.0006 | 0.690 |
| 53 | 5.78 | 0.0512 | 0.2001 | 0.4213 | 0.0001 | 0.795 |
| 54 | 5.84 | 0.0566 | 0.2062 | 0.4292 | 0.0004 | 0.770 |
| 55 | 5.90 | 0.0583 | 0.2137 | 0.4454 | 0.0004 | 0.743 |
| 56 | 6.00 | 0.0560 | 0.2072 | 0.4341 | 0.0003 | 0.767 |
| 57 | 6.10 | 0.0718 | 0.2500 | 0.5172 | 0.0003 | 0.636 |
| 58 | 6.11 | 0.0690 | 0.2462 | 0.5115 | 0.0002 | 0.646 |
| 59 | 6.20 | 0.0772 | 0.2615 | 0.5385 | 0.0004 | 0.608 |
| 60 | 6.27 | 0.0670 | 0.2356 | 0.4883 | 0.0006 | 0.674 |
| 61 | 6.28 | 0.0690 | 0.2408 | 0.4986 | 0.0003 | 0.660 |
| 62 | 6.33 | 0.0694 | 0.2430 | 0.5046 | 0.0002 | 0.654 |
| 63 | 6.38 | 0.0702 | 0.2429 | 0.5027 | 0.0005 | 0.654 |
| 64 | 6.54 | 0.0785 | 0.2601 | 0.5343 | 0.0004 | 0.611 |
| 65 | 6.54 | 0.0687 | 0.2365 | 0.4889 | 0.0004 | 0.672 |
| 66 | 6.58 | 0.0648 | 0.2242 | 0.4640 | 0.0004 | 0.709 |
| 67 | 6.63 | 0.0764 | 0.2700 | 0.5610 | 0.0010 | 0.587 |
| 68 | 6.76 | 0.0786 | 0.2715 | 0.5608 | 0.0005 | 0.585 |
| 69 | 6.79 | 0.0747 | 0.2508 | 0.5163 | 0.0003 | 0.634 |
| 70 | 6.90 | 0.0992 | 0.3250 | 0.6686 | 0.0002 | 0.489 |
| 71 | 6.92 | 0.0898 | 0.3002 | 0.6187 | 0.0004 | 0.529 |
| 72 | 7.03 | 0.0792 | 0.2628 | 0.5414 | 0.0003 | 0.605 |
| 73 | 7.19 | 0.0892 | 0.2799 | 0.5721 | 0.0004 | 0.568 |
| 74 | 7.20 | 0.0745 | 0.2400 | 0.4922 | 0.0006 | 0.662 |
| 75 | 7.23 | 0.0918 | 0.2984 | 0.6137 | 0.0003 | 0.533 |
| 76 | 7.30 | 0.0881 | 0.2849 | 0.5843 | 0.0002 | 0.558 |
| 77 | 7.34 | 0.0635 | 0.2103 | 0.4329 | 0.0002 | 0.756 |
| 78 | 7.49 | 0.0953 | 0.3047 | 0.6243 | 0.0002 | 0.522 |
| 79 | 7.50 | 0.1014 | 0.3279 | 0.6750 | 0.0001 | 0.485 |
| 80 | 7.69 | 0.0953 | 0.3040 | 0.6241 | 0.0002 | 0.523 |
| 81 | 7.81 | 0.1060 | 0.3446 | 0.7103 | 0.0002 | 0.461 |
| 82 | 8.00 | 0.0924 | 0.2886 | 0.5910 | 0.0001 | 0.551 |
| 83 | 8.11 | 0.0850 | 0.2582 | 0.5255 | 0.0001 | 0.616 |
| 84 | 8.21 | 0.1017 | 0.3109 | 0.6333 | 0.0002 | 0.512 |
| 85 | 8.28 | 0.0826 | 0.2650 | 0.5449 | 0.0002 | 0.600 |
| 86 | 8.45 | 0.1194 | 0.3606 | 0.7336 | 0.0002 | 0.441 |
| 87 | 8.52 | 0.1107 | 0.3305 | 0.6724 | 0.0004 | 0.481 |
| 88 | 8.55 | 0.1134 | 0.3451 | 0.7055 | 0.0001 | 0.461 |
| 89 | 8.66 | 0.1186 | 0.3588 | 0.7327 | 0.0004 | 0.443 |
| 90 | 8.70 | 0.1099 | 0.3240 | 0.6572 | 0.0001 | 0.491 |
| 91 | 8.80 | 0.0995 | 0.2948 | 0.5986 | 0.0002 | 0.540 |
| 92 | 8.86 | 0.1094 | 0.3095 | 0.6244 | 0.0003 | 0.514 |
| 93 | 8.94 | 0.1180 | 0.3483 | 0.7088 | 0.0003 | 0.456 |
| 94 | 9.00 | 0.0946 | 0.2844 | 0.5802 | 0.0002 | 0.559 |
| 95 | 9.03 | 0.1159 | 0.3442 | 0.7020 | 0.0004 | 0.462 |
| 96 | 9.13 | 0.0909 | 0.2709 | 0.5542 | 0.0001 | 0.587 |
| 97 | 9.22 | 0.0950 | 0.2821 | 0.5752 | 0.0004 | 0.563 |
| 98 | 9.25 | 0.1012 | 0.3018 | 0.6152 | 0.0005 | 0.527 |
| 99 | 9.32 | 0.0819 | 0.2333 | 0.4724 | 0.0001 | 0.682 |
| 100 | 9.42 | 0.1076 | 0.3014 | 0.6094 | 0.0002 | 0.528 |
| 101 | 9.59 | 0.1357 | 0.3763 | 0.7590 | 0.0010 | 0.422 |
| 102 | 9.63 | 0.1046 | 0.3020 | 0.6166 | 0.0003 | 0.527 |
| 103 | 9.73 | 0.1099 | 0.3183 | 0.6468 | 0.0007 | 0.499 |
| 104 | 9.77 | 0.1068 | 0.3137 | 0.6402 | 0.0003 | 0.507 |
| 105 | 9.82 | 0.1201 | 0.3431 | 0.6957 | 0.0002 | 0.464 |
| 106 | 9.86 | 0.0979 | 0.2847 | 0.5804 | 0.0002 | 0.559 |
| 107 | 9.97 | 0.1024 | 0.2886 | 0.5831 | 0.0003 | 0.551 |
| 108 | 10.05 | 0.1218 | 0.3435 | 0.6948 | 0.0010 | 0.462 |
| 109 | 10.19 | 0.1150 | 0.3095 | 0.6216 | 0.0011 | 0.512 |
| 110 | 10.37 | 0.1309 | 0.3428 | 0.6848 | 0.0001 | 0.464 |
| 111 | 10.57 | 0.1810 | 0.4891 | 0.9832 | 0.0005 | 0.325 |
| 112 | 10.71 | 0.1481 | 0.4080 | 0.8230 | 0.0016 | 0.389 |
| 113 | 10.80 | 0.1364 | 0.3780 | 0.7644 | 0.0016 | 0.419 |
| 114 | 10.91 | 0.2122 | 0.5791 | 1.1657 | 0.0007 | 0.274 |
| 115 | 10.92 | 0.1995 | 0.5410 | 1.0875 | 0.0012 | 0.294 |
| 116 | 11.02 | 0.1521 | 0.4399 | 0.8966 | 0.0011 | 0.361 |
| 117 | 11.10 | 0.1972 | 0.5558 | 1.1301 | 0.0042 | 0.284 |
| 118 | 11.21 | 0.2086 | 0.5821 | 1.1814 | 0.0063 | 0.271 |
| 119 | 11.32 | 0.1750 | 0.4778 | 0.9641 | 0.0004 | 0.333 |
| 120 | 11.60 | 0.1821 | 0.5159 | 1.0452 | 0.0000 | 0.308 |
| 121 | 12.09 | 0.1973 | 0.4937 | 0.9815 | 0.0006 | 0.322 |
| 122 | 12.24 | 0.1800 | 0.4690 | 0.9380 | 0.0002 | 0.339 |
| 123 | 12.52 | 0.2327 | 0.5878 | 1.1704 | 0.0010 | 0.270 |
| 124 | 12.68 | 0.2259 | 0.5769 | 1.1519 | 0.0000 | 0.276 |
| 125 | 12.81 | 0.1891 | 0.4902 | 0.9785 | 0.0004 | 0.324 |
| 126 | 13.19 | 0.3310 | 0.8494 | 1.6908 | 0.0002 | 0.187 |
| 127 | 13.52 | 0.2264 | 0.5501 | 1.0846 | 0.0003 | 0.289 |
| 128 | 13.71 | 0.2287 | 0.5591 | 1.1061 | 0.0016 | 0.284 |
| 129 | 13.76 | 0.1773 | 0.4255 | 0.8376 | 0.0052 | 0.370 |
| 130 | 13.88 | 0.2192 | 0.5188 | 1.0184 | 0.0084 | 0.302 |
| 131 | 14.09 | 0.2346 | 0.5411 | 1.0564 | 0.0002 | 0.294 |
| 132 | 14.33 | 0.2708 | 0.6387 | 1.2525 | 0.0011 | 0.249 |
| 133 | 14.56 | 0.2574 | 0.6103 | 1.1970 | 0.0007 | 0.260 |
| 134 | 14.79 | 0.2641 | 0.6015 | 1.1721 | 0.0008 | 0.264 |
| 135 | 14.92 | 0.2834 | 0.6431 | 1.2477 | 0.0003 | 0.247 |
| 136 | 15.35 | 0.2894 | 0.6541 | 1.2680 | 0.0003 | 0.243 |
| 137 | 15.40 | 0.2269 | 0.5188 | 1.0101 | 0.0003 | 0.307 |
| 138 | 15.62 | 0.3282 | 0.7329 | 1.4183 | 0.0002 | 0.217 |
| 139 | 15.96 | 0.2623 | 0.5690 | 1.0956 | 0.0002 | 0.280 |
| 140 | 16.14 | 0.1695 | 0.3565 | 0.6828 | 0.0027 | 0.443 |
| 141 | 16.40 | 0.2544 | 0.5733 | 1.1088 | 0.0012 | 0.277 |
| 142 | 16.49 | 0.2021 | 0.4491 | 0.8683 | 0.0016 | 0.353 |
| 143 | 16.58 | 0.2169 | 0.4672 | 0.8978 | 0.0005 | 0.340 |
| 144 | 16.62 | 0.2229 | 0.4620 | 0.8807 | 0.0000 | 0.344 |
| 145 | 16.77 | 0.1948 | 0.4415 | 0.8585 | 0.0001 | 0.360 |
| 146 | 16.99 | 0.2210 | 0.4634 | 0.8857 | 0.0000 | 0.343 |
| 147 | 17.07 | 0.2017 | 0.4407 | 0.8487 | 0.0002 | 0.361 |
| 148 | 17.29 | 0.2497 | 0.5308 | 1.0165 | 0.0065 | 0.296 |
| 149 | 17.43 | 0.2344 | 0.4965 | 0.9502 | 0.0043 | 0.318 |
| 150 | 17.79 | 0.2936 | 0.6050 | 1.1460 | 0.0004 | 0.263 |
| 151 | 17.94 | 0.2423 | 0.4711 | 0.8826 | 0.0006 | 0.337 |
| 152 | 18.14 | 0.3530 | 0.7328 | 1.3861 | 0.0012 | 0.217 |
| 153 | 18.29 | 0.3136 | 0.6414 | 1.2101 | 0.0005 | 0.248 |
| 154 | 18.75 | 0.2428 | 0.4529 | 0.8377 | 0.0004 | 0.351 |
| 155 | 19.26 | 0.3036 | 0.5387 | 0.9834 | 0.0006 | 0.295 |
| 156 | 19.44 | 0.2449 | 0.4399 | 0.8048 | 0.0007 | 0.361 |
| 157 | 19.64 | 0.2605 | 0.4777 | 0.8766 | 0.0014 | 0.332 |
| 158 | 19.69 | 0.2637 | 0.4806 | 0.8812 | 0.0027 | 0.329 |
| 159 | 19.95 | 0.2155 | 0.3697 | 0.6690 | 0.0022 | 0.428 |
| 160 | 20.12 | 0.1307 | 0.2264 | 0.4103 | 0.0006 | 0.701 |
| 161 | 20.51 | 0.1243 | 0.2141 | 0.3870 | 0.0187 | 0.684 |
| 162 | 20.67 | 0.1405 | 0.2364 | 0.4248 | 0.0000 | 0.673 |
| 163 | 21.14 | 0.1539 | 0.2576 | 0.4614 | 0.0022 | 0.613 |
| 164 | 21.73 | 0.0899 | 0.1554 | 0.2808 | 0.0003 | 1.02 |
| 165 | 22.18 | 0.0947 | 0.1460 | 0.2554 | 0.0005 | 1.09 |
| 166 | 22.38 | 0.1032 | 0.1616 | 0.2835 | 0.0018 | 0.975 |
| 167 | 22.64 | 0.1357 | 0.2353 | 0.4233 | 0.0000 | 0.676 |
| 168 | 23.07 | 0.1153 | 0.1847 | 0.3250 | 0.1007 | 0.558 |

Over the whole mesh at 300 K, with the branches numbered by frequency and the means weighted by heat capacity:

| Branch | Mean THz | Heat capacity (kJ/(m³ K)) | Mean speed (km/s) | Mean width (THz) | Particle conductivity (mW/(m K)) |
| --- | --- | --- | --- | --- | --- |
| 1 | 1.19 | 18.7 | 1.472 | 0.1799 | 80.6 |
| 2 | 1.35 | 19.2 | 1.523 | 0.0920 | 93.7 |
| 3 | 1.55 | 19.2 | 0.984 | 0.1233 | 25.9 |
| 4 | 1.69 | 19.4 | 0.876 | 0.0887 | 13.1 |
| 5 | 1.82 | 19.4 | 0.840 | 0.0871 | 13.0 |
| 6 | 1.94 | 19.4 | 0.963 | 0.0928 | 16.3 |
| 7 | 2.07 | 19.3 | 0.864 | 0.1013 | 14.4 |
| 8 | 2.17 | 19.3 | 0.889 | 0.0888 | 14.3 |
| 9 | 2.27 | 19.3 | 1.015 | 0.0941 | 17.4 |
| 10 | 2.37 | 19.3 | 0.888 | 0.1155 | 11.4 |
| 11 | 2.45 | 19.3 | 0.966 | 0.1116 | 13.0 |
| 12 | 2.54 | 19.3 | 0.773 | 0.1138 | 7.5 |
| 13 | 2.61 | 19.2 | 0.913 | 0.1285 | 8.6 |
| 14 | 2.70 | 19.2 | 1.007 | 0.1343 | 10.5 |
| 15 | 2.79 | 19.2 | 0.996 | 0.1441 | 9.4 |
| 16 | 2.86 | 19.2 | 0.897 | 0.1606 | 7.5 |
| 17 | 2.94 | 19.2 | 0.750 | 0.1711 | 4.8 |
| 18 | 3.03 | 19.1 | 0.818 | 0.1715 | 5.0 |
| 19 | 3.10 | 19.1 | 0.662 | 0.1652 | 3.4 |
| 20 | 3.18 | 19.1 | 0.778 | 0.1674 | 4.9 |
| 21 | 3.26 | 19.1 | 0.742 | 0.1567 | 4.8 |
| 22 | 3.33 | 19.1 | 0.684 | 0.1588 | 3.9 |
| 23 | 3.40 | 19.0 | 0.636 | 0.1528 | 3.6 |
| 24 | 3.48 | 19.0 | 0.502 | 0.1628 | 2.3 |
| 25 | 3.56 | 19.0 | 0.488 | 0.1680 | 2.0 |
| 26 | 3.64 | 19.0 | 0.507 | 0.1670 | 2.0 |
| 27 | 3.70 | 19.0 | 0.519 | 0.1567 | 2.1 |
| 28 | 3.78 | 18.9 | 0.486 | 0.1690 | 1.8 |
| 29 | 3.85 | 18.9 | 0.473 | 0.1650 | 1.8 |
| 30 | 3.92 | 18.9 | 0.403 | 0.1710 | 1.3 |
| 31 | 4.01 | 18.9 | 0.451 | 0.1664 | 1.5 |
| 32 | 4.10 | 18.8 | 0.371 | 0.1707 | 1.1 |
| 33 | 4.19 | 18.8 | 0.391 | 0.1741 | 1.1 |
| 34 | 4.26 | 18.8 | 0.334 | 0.1747 | 0.8 |
| 35 | 4.34 | 18.8 | 0.355 | 0.1842 | 0.9 |
| 36 | 4.43 | 18.7 | 0.462 | 0.1969 | 1.5 |
| 37 | 4.51 | 18.7 | 0.498 | 0.1966 | 1.6 |
| 38 | 4.59 | 18.7 | 0.484 | 0.1993 | 1.5 |
| 39 | 4.66 | 18.6 | 0.495 | 0.1928 | 1.7 |
| 40 | 4.73 | 18.6 | 0.489 | 0.1976 | 1.5 |
| 41 | 4.80 | 18.6 | 0.503 | 0.2005 | 1.6 |
| 42 | 4.87 | 18.6 | 0.316 | 0.2034 | 0.7 |
| 43 | 4.95 | 18.5 | 0.406 | 0.2086 | 1.0 |
| 44 | 5.02 | 18.5 | 0.363 | 0.2044 | 0.8 |
| 45 | 5.10 | 18.5 | 0.410 | 0.2092 | 1.0 |
| 46 | 5.17 | 18.4 | 0.373 | 0.2074 | 0.9 |
| 47 | 5.24 | 18.4 | 0.341 | 0.2106 | 0.7 |
| 48 | 5.30 | 18.4 | 0.391 | 0.2198 | 0.8 |
| 49 | 5.39 | 18.4 | 0.405 | 0.2149 | 1.0 |
| 50 | 5.47 | 18.3 | 0.390 | 0.2347 | 0.8 |
| 51 | 5.56 | 18.3 | 0.394 | 0.2372 | 0.8 |
| 52 | 5.64 | 18.3 | 0.378 | 0.2354 | 0.7 |
| 53 | 5.72 | 18.2 | 0.389 | 0.2356 | 0.8 |
| 54 | 5.82 | 18.2 | 0.365 | 0.2438 | 0.7 |
| 55 | 5.91 | 18.1 | 0.385 | 0.2540 | 0.7 |
| 56 | 6.00 | 18.1 | 0.400 | 0.2518 | 0.7 |
| 57 | 6.09 | 18.0 | 0.449 | 0.2556 | 0.9 |
| 58 | 6.18 | 18.0 | 0.523 | 0.2578 | 1.3 |
| 59 | 6.25 | 18.0 | 0.405 | 0.2612 | 0.7 |
| 60 | 6.32 | 17.9 | 0.387 | 0.2551 | 0.7 |
| 61 | 6.38 | 17.9 | 0.381 | 0.2602 | 0.7 |
| 62 | 6.45 | 17.9 | 0.331 | 0.2432 | 0.6 |
| 63 | 6.51 | 17.8 | 0.388 | 0.2399 | 0.7 |
| 64 | 6.57 | 17.8 | 0.341 | 0.2473 | 0.6 |
| 65 | 6.63 | 17.8 | 0.384 | 0.2520 | 0.7 |
| 66 | 6.69 | 17.8 | 0.387 | 0.2563 | 0.7 |
| 67 | 6.75 | 17.7 | 0.384 | 0.2553 | 0.7 |
| 68 | 6.81 | 17.7 | 0.415 | 0.2583 | 0.8 |
| 69 | 6.90 | 17.7 | 0.460 | 0.2706 | 0.9 |
| 70 | 6.98 | 17.6 | 0.462 | 0.2748 | 0.9 |
| 71 | 7.05 | 17.6 | 0.525 | 0.2761 | 1.2 |
| 72 | 7.13 | 17.5 | 0.501 | 0.2729 | 1.0 |
| 73 | 7.21 | 17.5 | 0.568 | 0.2724 | 1.3 |
| 74 | 7.28 | 17.5 | 0.565 | 0.2697 | 1.5 |
| 75 | 7.35 | 17.4 | 0.506 | 0.2624 | 1.1 |
| 76 | 7.41 | 17.4 | 0.501 | 0.2748 | 1.1 |
| 77 | 7.50 | 17.3 | 0.531 | 0.2732 | 1.2 |
| 78 | 7.59 | 17.3 | 0.577 | 0.2749 | 1.4 |
| 79 | 7.69 | 17.2 | 0.560 | 0.2737 | 1.3 |
| 80 | 7.77 | 17.2 | 0.514 | 0.2807 | 1.1 |
| 81 | 7.90 | 17.1 | 0.445 | 0.2865 | 0.8 |
| 82 | 8.02 | 17.1 | 0.367 | 0.3032 | 0.5 |
| 83 | 8.11 | 17.0 | 0.373 | 0.3069 | 0.5 |
| 84 | 8.22 | 16.9 | 0.387 | 0.3172 | 0.6 |
| 85 | 8.31 | 16.9 | 0.317 | 0.3177 | 0.4 |
| 86 | 8.43 | 16.8 | 0.301 | 0.3212 | 0.3 |
| 87 | 8.50 | 16.8 | 0.310 | 0.3153 | 0.3 |
| 88 | 8.59 | 16.7 | 0.263 | 0.2958 | 0.3 |
| 89 | 8.66 | 16.7 | 0.310 | 0.3030 | 0.4 |
| 90 | 8.73 | 16.6 | 0.279 | 0.2977 | 0.3 |
| 91 | 8.80 | 16.6 | 0.279 | 0.3059 | 0.3 |
| 92 | 8.87 | 16.5 | 0.271 | 0.3041 | 0.3 |
| 93 | 8.95 | 16.5 | 0.267 | 0.3122 | 0.3 |
| 94 | 9.03 | 16.5 | 0.245 | 0.3142 | 0.2 |
| 95 | 9.10 | 16.4 | 0.255 | 0.3078 | 0.2 |
| 96 | 9.17 | 16.4 | 0.284 | 0.3031 | 0.3 |
| 97 | 9.25 | 16.3 | 0.323 | 0.2990 | 0.4 |
| 98 | 9.33 | 16.3 | 0.318 | 0.3093 | 0.4 |
| 99 | 9.39 | 16.2 | 0.355 | 0.3131 | 0.4 |
| 100 | 9.49 | 16.2 | 0.300 | 0.3156 | 0.3 |
| 101 | 9.58 | 16.1 | 0.268 | 0.3312 | 0.2 |
| 102 | 9.65 | 16.1 | 0.290 | 0.3314 | 0.3 |
| 103 | 9.72 | 16.0 | 0.333 | 0.3569 | 0.3 |
| 104 | 9.80 | 16.0 | 0.302 | 0.3470 | 0.3 |
| 105 | 9.88 | 15.9 | 0.344 | 0.3643 | 0.3 |
| 106 | 9.97 | 15.9 | 0.388 | 0.3611 | 0.4 |
| 107 | 10.05 | 15.8 | 0.289 | 0.3481 | 0.3 |
| 108 | 10.13 | 15.8 | 0.248 | 0.3632 | 0.2 |
| 109 | 10.22 | 15.7 | 0.362 | 0.3726 | 0.4 |
| 110 | 10.30 | 15.6 | 0.278 | 0.3800 | 0.2 |
| 111 | 10.51 | 15.5 | 0.760 | 0.4415 | 1.3 |
| 112 | 10.60 | 15.4 | 0.756 | 0.4487 | 1.4 |
| 113 | 10.69 | 15.4 | 0.563 | 0.4607 | 0.7 |
| 114 | 10.77 | 15.3 | 0.811 | 0.4628 | 1.4 |
| 115 | 10.84 | 15.3 | 0.578 | 0.4472 | 0.8 |
| 116 | 10.93 | 15.2 | 0.482 | 0.4328 | 0.6 |
| 117 | 11.07 | 15.1 | 0.506 | 0.5027 | 0.6 |
| 118 | 11.16 | 15.1 | 0.555 | 0.5229 | 0.9 |
| 119 | 11.33 | 15.0 | 0.517 | 0.4961 | 0.7 |
| 120 | 11.60 | 14.8 | 0.557 | 0.5139 | 0.7 |
| 121 | 11.86 | 14.6 | 0.831 | 0.5050 | 1.4 |
| 122 | 12.05 | 14.4 | 0.706 | 0.4969 | 1.0 |
| 123 | 12.30 | 14.3 | 0.732 | 0.5032 | 1.2 |
| 124 | 12.51 | 14.1 | 0.553 | 0.5850 | 0.6 |
| 125 | 12.76 | 14.0 | 0.334 | 0.6211 | 0.2 |
| 126 | 13.19 | 13.6 | 0.492 | 0.7072 | 0.3 |
| 127 | 13.45 | 13.5 | 0.421 | 0.6515 | 0.3 |
| 128 | 13.63 | 13.3 | 0.457 | 0.6324 | 0.3 |
| 129 | 13.78 | 13.2 | 0.421 | 0.5558 | 0.3 |
| 130 | 13.90 | 13.1 | 0.381 | 0.5515 | 0.2 |
| 131 | 14.17 | 12.9 | 0.389 | 0.5330 | 0.2 |
| 132 | 14.35 | 12.8 | 0.414 | 0.5708 | 0.3 |
| 133 | 14.62 | 12.6 | 0.602 | 0.6141 | 0.5 |
| 134 | 14.79 | 12.5 | 0.461 | 0.6164 | 0.3 |
| 135 | 14.99 | 12.3 | 0.606 | 0.5810 | 0.5 |
| 136 | 15.16 | 12.2 | 0.559 | 0.5276 | 0.6 |
| 137 | 15.36 | 12.1 | 0.509 | 0.5378 | 0.4 |
| 138 | 15.60 | 11.9 | 0.537 | 0.5290 | 0.5 |
| 139 | 15.73 | 11.8 | 0.611 | 0.5769 | 0.5 |
| 140 | 16.00 | 11.6 | 0.399 | 0.5539 | 0.3 |
| 141 | 16.20 | 11.5 | 0.582 | 0.5675 | 0.4 |
| 142 | 16.31 | 11.4 | 0.542 | 0.5385 | 0.4 |
| 143 | 16.40 | 11.3 | 0.609 | 0.5434 | 0.6 |
| 144 | 16.54 | 11.2 | 0.483 | 0.5613 | 0.3 |
| 145 | 16.71 | 11.1 | 0.651 | 0.6147 | 0.7 |
| 146 | 17.17 | 10.8 | 0.595 | 0.5052 | 0.6 |
| 147 | 17.30 | 10.7 | 0.701 | 0.5056 | 0.7 |
| 148 | 17.48 | 10.6 | 0.881 | 0.5104 | 1.1 |
| 149 | 17.70 | 10.4 | 0.978 | 0.5935 | 1.2 |
| 150 | 18.00 | 10.2 | 0.679 | 0.7765 | 0.4 |
| 151 | 18.17 | 10.1 | 0.632 | 0.6208 | 0.4 |
| 152 | 18.57 | 9.8 | 1.135 | 0.5084 | 1.7 |
| 153 | 18.83 | 9.6 | 1.025 | 0.5026 | 1.4 |
| 154 | 19.04 | 9.5 | 1.041 | 0.4896 | 1.5 |
| 155 | 19.39 | 9.3 | 0.692 | 0.5209 | 0.6 |
| 156 | 19.52 | 9.2 | 0.741 | 0.5111 | 0.6 |
| 157 | 19.68 | 9.1 | 0.689 | 0.4723 | 0.6 |
| 158 | 19.85 | 9.0 | 0.743 | 0.4663 | 0.7 |
| 159 | 20.10 | 8.8 | 0.578 | 0.3573 | 0.5 |
| 160 | 20.27 | 8.7 | 0.420 | 0.2545 | 0.4 |
| 161 | 20.54 | 8.5 | 0.240 | 0.2406 | 0.1 |
| 162 | 21.09 | 8.2 | 1.077 | 0.3801 | 1.7 |
| 163 | 21.36 | 8.0 | 0.748 | 0.3694 | 0.8 |
| 164 | 21.79 | 7.7 | 0.294 | 0.1718 | 0.2 |
| 165 | 22.22 | 7.5 | 0.436 | 0.1547 | 0.6 |
| 166 | 22.39 | 7.4 | 0.236 | 0.1578 | 0.2 |
| 167 | 22.83 | 7.1 | 0.647 | 0.2994 | 0.7 |
| 168 | 23.14 | 6.9 | 0.479 | 0.2414 | 0.4 |

The heat capacity comes to 2.65 MJ/(m³ K), and the last column to 0.499 W/(m K). The mean mode moves at 0.53 km/s and has a width of 0.30 THz, against a mean spacing between branches of 23.34/168 = 0.14 THz. Weighted by the particle conductivity, the median speed is 1.70 km/s, the median lifetime 1.8 ps and the median mean free path 2.8 nm.

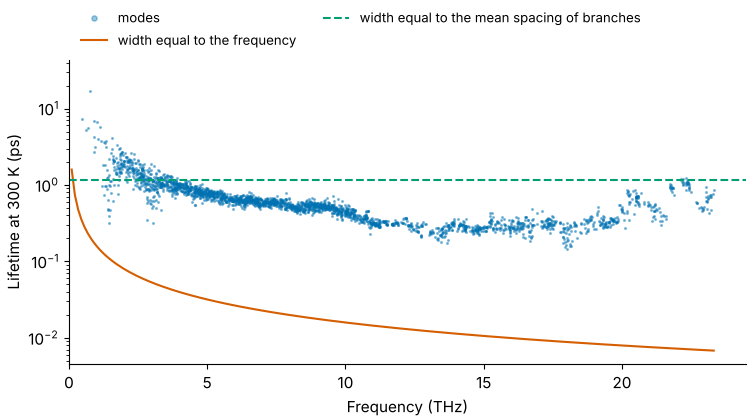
The lifetimes at 300 K of 2,500 modes of ordering F2-70, picked at random from the mesh's distinct wave vectors. Modes below the dashed line overlap their neighbours, as do some above it where branches crowd. Below the solid line a mode would hardly oscillate, and none of those drawn lies there.

#### The conductivity

Conductivities are in W/(m K). x, y and z are the Cartesian axes in which the conventional cell's unit vectors are a = (1.000, 0.001, 0.001), b = (0.367, 0.930, 0.003), c = (0.001, 0.013, 1.000).

| T (K) | xx | yy | zz | yz | xz | xy | Mean as particles | Mean between branches | Mean in total | Width ÷ frequency, capped at 100%, mean by heat capacity |
| --- | --- | --- | --- | --- | --- | --- | --- | --- | --- | --- |
| 50 | 6.630 | 2.456 | 2.354 | 0.016 | −0.158 | −0.197 | 3.746 | 0.067 | 3.813 | 0.5% |
| 100 | 3.257 | 1.134 | 1.186 | −0.001 | −0.039 | −0.062 | 1.564 | 0.295 | 1.859 | 1.3% |
| 150 | 2.503 | 0.929 | 1.008 | −0.004 | −0.015 | −0.027 | 0.997 | 0.482 | 1.480 | 2.0% |
| 200 | 2.210 | 0.877 | 0.971 | −0.006 | −0.006 | −0.013 | 0.742 | 0.611 | 1.353 | 2.7% |
| 300 | 1.951 | 0.861 | 0.969 | −0.009 | 0.000 | 0.000 | 0.499 | 0.761 | 1.260 | 4.1% |
| 400 | 1.814 | 0.865 | 0.976 | −0.010 | 0.002 | 0.006 | 0.379 | 0.839 | 1.218 | 5.4% |
| 500 | 1.720 | 0.871 | 0.981 | −0.011 | 0.002 | 0.010 | 0.306 | 0.885 | 1.190 | 6.7% |
| 600 | 1.649 | 0.876 | 0.983 | −0.011 | 0.002 | 0.013 | 0.256 | 0.913 | 1.169 | 8.0% |
| 750 | 1.568 | 0.884 | 0.983 | −0.010 | 0.002 | 0.015 | 0.206 | 0.939 | 1.145 | 10.0% |
| 900 | 1.505 | 0.890 | 0.982 | −0.010 | 0.002 | 0.016 | 0.172 | 0.954 | 1.126 | 12.0% |

At 300 K the principal values are 0.860, 0.970 and 1.95, and the terms between branches give 60% of the mean. From 300 to 600 K the mean goes as T to the power −0.11, where particles with a classical heat capacity would give −1. The value at 50 K hangs on few modes, and is the least sure.

With the heat capacity C, the mean conductivity gives the diffusivity κ/C, which sets how fast a change of temperature spreads, and the effusivity √(κC), which sets how much heat a surface takes up.

| T (K) | κ (W/(m K)) | C (MJ/(m³ K)) | Diffusivity (mm²/s) | Effusivity (W √s/(m² K)) |
| --- | --- | --- | --- | --- |
| 100 | 1.86 | 1.23 | 1.51 | 1510 |
| 300 | 1.26 | 2.65 | 0.476 | 1830 |
| 600 | 1.17 | 3.08 | 0.379 | 1900 |

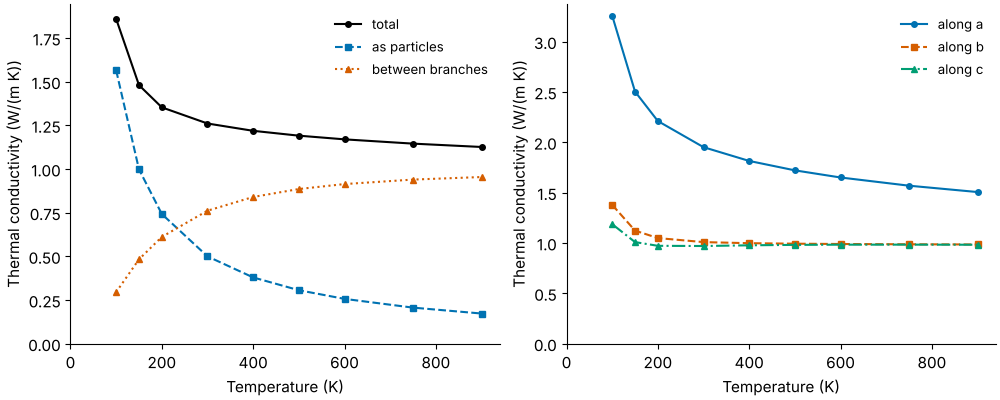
The lattice's thermal conductivity of ordering F2-70, from the first run (on a mesh, with Lorentzian lines), as the mean over directions with its two parts (left), and in total along the conventional cell's axes (right).

#### Which phonons carry it

| Frequency (THz) | Particle conductivity at 300 K (mW/(m K)) |
| --- | --- |
| 0.00 to 1.17 | 167.9 |
| 1.17 to 2.34 | 126.5 |
| 2.34 to 3.50 | 92.6 |
| 3.50 to 4.67 | 24.1 |
| 4.67 to 5.84 | 14.5 |
| 5.84 to 7.01 | 12.2 |
| 7.01 to 8.17 | 14.4 |
| 8.17 to 9.34 | 4.8 |
| 9.34 to 10.51 | 4.9 |
| 10.51 to 11.68 | 7.6 |
| 11.68 to 12.84 | 4.7 |
| 12.84 to 14.01 | 1.4 |
| 14.01 to 15.18 | 2.2 |
| 15.18 to 16.35 | 2.6 |
| 16.35 to 17.51 | 3.7 |
| 17.51 to 18.68 | 4.2 |
| 18.68 to 19.85 | 4.9 |
| 19.85 to 21.02 | 2.3 |
| 21.02 to 22.19 | 2.0 |
| 22.19 to 23.35 | 1.8 |

| Mean free path up to (nm) | Share of the particle conductivity |
| --- | --- |
| 0.12 | 0.5% |
| 0.24 | 4.0% |
| 0.48 | 15.1% |
| 0.96 | 26.6% |
| 1.9 | 40.3% |
| 3.9 | 57.0% |
| 7.7 | 67.5% |
| 15 | 75.0% |
| 31 | 96.7% |

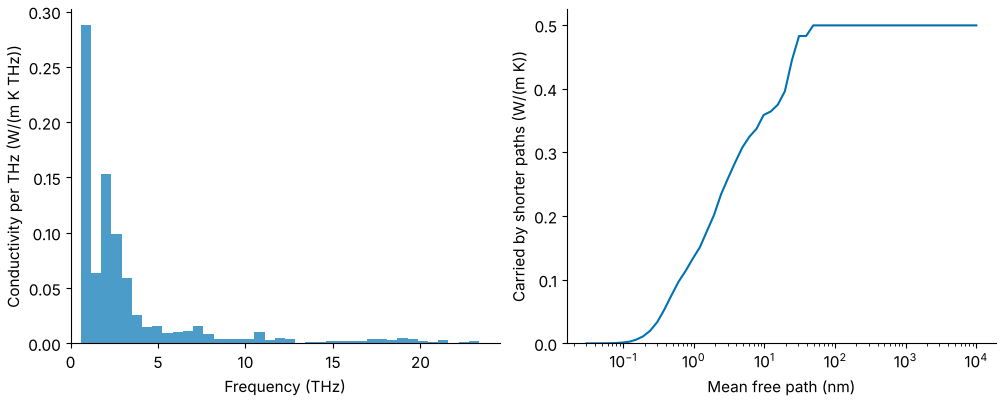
Which phonons of ordering F2-70 carry the particle part of the conductivity at 300 K, by frequency (left) and accumulated over mean free path (right). Half of it comes from under 2.1 THz, and half from paths shorter than 2.8 nm.

Walls a distance L apart add a rate of about v/L to each mode. This is the mean conductivity with them, taking the terms between branches as unchanged, beside that of an isotopically pure crystal.

| T (K) | Large crystal | L = 10 nm | L = 30 nm | L = 100 nm | L = 1,000 nm | No isotopes |
| --- | --- | --- | --- | --- | --- | --- |
| 100 | 1.86 | 0.924 | 1.22 | 1.52 | 1.80 | 1.86 |
| 300 | 1.26 | 1.10 | 1.17 | 1.23 | 1.26 | 1.26 |
| 600 | 1.17 | 1.12 | 1.14 | 1.16 | 1.17 | 1.17 |

#### Convergence

At 300 K, as means over directions in W/(m K):

| Run | Wave vectors | Range of the constants (Å) | As particles | Between branches | Total |
| --- | --- | --- | --- | --- | --- |
| Main | 80 | 5.04 | 0.499 | 0.761 | 1.260 |
| Coarser mesh | 24 | 5.04 | 0.379 | 0.757 | 1.136 |
| Coarser mesh and shorter range | 24 | 4.13 | 0.352 | 0.761 | 1.113 |

The bar below also uses the test against r²SCAN+rVV10 that was made for the thermal expansion, in which the potential's harmonic forces were 0.98 times DFT's, and its anharmonic ones 0.99 times.

The runs' differences give an error bar on the mean at 300 K. Where the finer mesh gives more, what a mesh misses is taken to go as its spacing. The particle part goes as the harmonic constants to the power 3.5, over the square of the cubic ones, and the coherence roughly as the root of the harmonic ones. Scaling each set to match DFT's forces gives the last two rows.

| Source | Arithmetic | Change (W/(m K)) |
| --- | --- | --- |
| Mesh, carried on to an endless one | (1.260 − 1.136)/(∛(80/24) − 1) | 0.251 |
| Range of the constants | 1.113 − 1.136 | −0.023 |
| The potential against DFT, in the particle part | 0.499 × (0.99²/0.98^3.5 − 1) | 0.026 |
| The potential against DFT, in the coherence | 0.761 × (1/√0.98 − 1) | 0.008 |

The root of the sum of their squares is 0.254 W/(m K).

A finite mesh misses the longest sound waves, and relaxation times treat collisions that keep the crystal momentum as if they resisted the flow. Both tend to make the value too low, and leaving out four-phonon scattering and defects makes it too high.

### Ordering F2-1

The structure (56 atoms in the primitive cell) is at rest in the potential, and its harmonic constants come from a supercell of 448 atoms.

#### How anharmonic it is

Six supercells were drawn at each temperature from the harmonic phonons' own distribution of displacements, with zero-point motion and without modes under 0.3 THz. The measure is the rms of the force that the harmonic constants miss, over the rms of the whole force. Perturbation theory is taken here to be rough where that passes 0.4.

| T (K) | All atoms | F | Ti | Mn | Fe | Zr | Sn |
| --- | --- | --- | --- | --- | --- | --- | --- |
| 100 | 0.198 | 0.187 | 0.231 | 0.185 | 0.221 | 0.186 | 0.227 |
| 300 | 0.284 | 0.276 | 0.290 | 0.255 | 0.291 | 0.314 | 0.316 |
| 600 | 0.399 | 0.395 | 0.434 | 0.364 | 0.369 | 0.319 | 0.463 |

#### Third-order force constants

Each atom of the primitive cell was moved by ±0.03 Å along each axis, together with each atom within 4.99 Å of it, in a supercell of 168 atoms. That took 83,736 supercells. From the force F on a third atom, Φ = −[F(+,+) − F(+,−) − F(−,+) + F(−,−)]/(4h²), where h is the step. The constants were kept for the 46,232 ordered sets of three atoms, the first in the primitive cell, that all lie within that range of one another. They should not depend on the order of the three, and averaging over the orders changed them by 0.29%. They should also sum to zero over any one atom, since moving the whole crystal costs nothing. The cut-off breaks that rule slightly, and restoring it changed them by 1.30%.

#### Widths

A mode decays into two others, or merges with one, at a rate given by the golden rule, and its width is that rate over 2π. The sum runs over a mesh of 80 wave vectors, of which 42 are distinct, with tetrahedra for the conservation of energy. Natural isotopes add a width that doesn't depend on temperature. Widths here are full widths in THz, and a lifetime is τ = 1/(2π × width). These are the optical modes at Γ. The rule fails for a mode that is wider than its frequency, and overstates the isotopes' width in a flat branch. No separate long-range electric term is added to the phonons, so the splitting of longitudinal from transverse optical modes is missing at Γ and rough near it.

| Mode | THz | Width at 100 K | 300 K | 600 K | From isotopes | Lifetime at 300 K (ps) |
| --- | --- | --- | --- | --- | --- | --- |
| 4 | 1.36 | 0.0398 | 0.1431 | 0.2942 | 0.0002 | 1.11 |
| 5 | 1.55 | 0.0083 | 0.0325 | 0.0674 | 0.0000 | 4.90 |
| 6 | 1.74 | 0.0210 | 0.0828 | 0.1715 | 0.0000 | 1.92 |
| 7 | 1.78 | 0.0206 | 0.0812 | 0.1681 | 0.0001 | 1.96 |
| 8 | 1.83 | 0.0119 | 0.0472 | 0.0982 | 0.0001 | 3.37 |
| 9 | 1.92 | 0.0233 | 0.0924 | 0.1923 | 0.0000 | 1.72 |
| 10 | 2.04 | 0.0237 | 0.0961 | 0.1999 | 0.0000 | 1.66 |
| 11 | 2.12 | 0.0248 | 0.0980 | 0.2029 | 0.0000 | 1.62 |
| 12 | 2.24 | 0.0301 | 0.1178 | 0.2442 | 0.0001 | 1.35 |
| 13 | 2.37 | 0.0250 | 0.0965 | 0.1998 | 0.0001 | 1.65 |
| 14 | 2.41 | 0.0390 | 0.1449 | 0.2988 | 0.0001 | 1.10 |
| 15 | 2.54 | 0.0171 | 0.0722 | 0.1515 | 0.0001 | 2.20 |
| 16 | 2.59 | 0.0188 | 0.0788 | 0.1650 | 0.0001 | 2.02 |
| 17 | 2.63 | 0.0810 | 0.2636 | 0.5347 | 0.0001 | 0.604 |
| 18 | 2.70 | 0.0281 | 0.1065 | 0.2204 | 0.0002 | 1.49 |
| 19 | 2.83 | 0.0226 | 0.0930 | 0.1944 | 0.0002 | 1.71 |
| 20 | 2.97 | 0.0560 | 0.2013 | 0.4143 | 0.0001 | 0.790 |
| 21 | 3.06 | 0.0251 | 0.1042 | 0.2183 | 0.0001 | 1.52 |
| 22 | 3.11 | 0.0513 | 0.1880 | 0.3883 | 0.0002 | 0.846 |
| 23 | 3.24 | 0.0401 | 0.1503 | 0.3108 | 0.0002 | 1.06 |
| 24 | 3.32 | 0.0395 | 0.1450 | 0.2993 | 0.0002 | 1.10 |
| 25 | 3.38 | 0.0214 | 0.0921 | 0.1948 | 0.0001 | 1.73 |
| 26 | 3.47 | 0.0272 | 0.1109 | 0.2323 | 0.0001 | 1.43 |
| 27 | 3.60 | 0.0313 | 0.1281 | 0.2677 | 0.0001 | 1.24 |
| 28 | 3.66 | 0.0314 | 0.1280 | 0.2674 | 0.0001 | 1.24 |
| 29 | 3.76 | 0.0352 | 0.1426 | 0.2983 | 0.0001 | 1.12 |
| 30 | 3.80 | 0.0397 | 0.1531 | 0.3185 | 0.0004 | 1.04 |
| 31 | 3.94 | 0.0335 | 0.1339 | 0.2793 | 0.0001 | 1.19 |
| 32 | 3.98 | 0.0522 | 0.1986 | 0.4121 | 0.0001 | 0.801 |
| 33 | 4.21 | 0.0459 | 0.1876 | 0.3952 | 0.0002 | 0.847 |
| 34 | 4.24 | 0.0380 | 0.1505 | 0.3154 | 0.0002 | 1.06 |
| 35 | 4.37 | 0.0432 | 0.1669 | 0.3481 | 0.0002 | 0.953 |
| 36 | 4.43 | 0.0740 | 0.2595 | 0.5343 | 0.0004 | 0.612 |
| 37 | 4.50 | 0.0384 | 0.1516 | 0.3178 | 0.0002 | 1.05 |
| 38 | 4.63 | 0.0703 | 0.2545 | 0.5269 | 0.0003 | 0.625 |
| 39 | 4.78 | 0.0487 | 0.1900 | 0.3989 | 0.0002 | 0.837 |
| 40 | 4.88 | 0.0429 | 0.1673 | 0.3504 | 0.0002 | 0.950 |
| 41 | 4.94 | 0.0688 | 0.2724 | 0.5726 | 0.0002 | 0.584 |
| 42 | 4.96 | 0.0501 | 0.1883 | 0.3929 | 0.0003 | 0.844 |
| 43 | 5.03 | 0.0412 | 0.1613 | 0.3372 | 0.0001 | 0.986 |
| 44 | 5.08 | 0.0614 | 0.2197 | 0.4547 | 0.0001 | 0.724 |
| 45 | 5.18 | 0.0438 | 0.1695 | 0.3559 | 0.0001 | 0.938 |
| 46 | 5.21 | 0.0575 | 0.2152 | 0.4499 | 0.0001 | 0.739 |
| 47 | 5.31 | 0.0514 | 0.1944 | 0.4060 | 0.0001 | 0.819 |
| 48 | 5.44 | 0.0610 | 0.2230 | 0.4638 | 0.0002 | 0.713 |
| 49 | 5.50 | 0.0580 | 0.2130 | 0.4439 | 0.0003 | 0.746 |
| 50 | 5.56 | 0.0524 | 0.1944 | 0.4045 | 0.0002 | 0.818 |
| 51 | 5.65 | 0.0637 | 0.2266 | 0.4690 | 0.0002 | 0.702 |
| 52 | 5.70 | 0.0536 | 0.2075 | 0.4360 | 0.0000 | 0.767 |
| 53 | 5.77 | 0.0566 | 0.2013 | 0.4179 | 0.0005 | 0.789 |
| 54 | 5.84 | 0.0473 | 0.1783 | 0.3734 | 0.0003 | 0.892 |
| 55 | 5.95 | 0.0573 | 0.2064 | 0.4288 | 0.0002 | 0.770 |
| 56 | 5.98 | 0.0525 | 0.1915 | 0.4004 | 0.0002 | 0.830 |
| 57 | 6.10 | 0.0645 | 0.2298 | 0.4782 | 0.0006 | 0.691 |
| 58 | 6.15 | 0.0615 | 0.2198 | 0.4574 | 0.0006 | 0.722 |
| 59 | 6.18 | 0.0560 | 0.2098 | 0.4389 | 0.0002 | 0.758 |
| 60 | 6.27 | 0.0545 | 0.1953 | 0.4064 | 0.0002 | 0.814 |
| 61 | 6.36 | 0.0726 | 0.2466 | 0.5087 | 0.0003 | 0.645 |
| 62 | 6.37 | 0.0745 | 0.2591 | 0.5353 | 0.0006 | 0.613 |
| 63 | 6.41 | 0.0750 | 0.2545 | 0.5257 | 0.0002 | 0.625 |
| 64 | 6.55 | 0.0564 | 0.1957 | 0.4056 | 0.0003 | 0.812 |
| 65 | 6.58 | 0.0619 | 0.2115 | 0.4371 | 0.0011 | 0.749 |
| 66 | 6.65 | 0.0741 | 0.2564 | 0.5305 | 0.0009 | 0.619 |
| 67 | 6.66 | 0.0900 | 0.2964 | 0.6097 | 0.0005 | 0.536 |
| 68 | 6.74 | 0.0779 | 0.2576 | 0.5298 | 0.0003 | 0.617 |
| 69 | 6.84 | 0.0688 | 0.2279 | 0.4683 | 0.0002 | 0.698 |
| 70 | 6.87 | 0.0689 | 0.2363 | 0.4884 | 0.0003 | 0.673 |
| 71 | 6.96 | 0.0967 | 0.3221 | 0.6632 | 0.0002 | 0.494 |
| 72 | 7.01 | 0.0790 | 0.2769 | 0.5768 | 0.0013 | 0.572 |
| 73 | 7.10 | 0.0854 | 0.2789 | 0.5738 | 0.0007 | 0.569 |
| 74 | 7.27 | 0.0865 | 0.2815 | 0.5798 | 0.0004 | 0.565 |
| 75 | 7.30 | 0.0763 | 0.2433 | 0.4989 | 0.0002 | 0.653 |
| 76 | 7.33 | 0.0900 | 0.2790 | 0.5685 | 0.0001 | 0.570 |
| 77 | 7.39 | 0.0845 | 0.2820 | 0.5831 | 0.0002 | 0.564 |
| 78 | 7.44 | 0.0930 | 0.2973 | 0.6106 | 0.0003 | 0.535 |
| 79 | 7.49 | 0.0805 | 0.2625 | 0.5407 | 0.0001 | 0.606 |
| 80 | 7.67 | 0.0864 | 0.2790 | 0.5739 | 0.0002 | 0.570 |
| 81 | 7.83 | 0.0850 | 0.2688 | 0.5516 | 0.0002 | 0.592 |
| 82 | 7.94 | 0.0908 | 0.3207 | 0.6708 | 0.0002 | 0.496 |
| 83 | 8.07 | 0.0882 | 0.2776 | 0.5690 | 0.0004 | 0.573 |
| 84 | 8.21 | 0.1115 | 0.3422 | 0.6965 | 0.0002 | 0.465 |
| 85 | 8.29 | 0.0911 | 0.2873 | 0.5899 | 0.0002 | 0.554 |
| 86 | 8.35 | 0.0914 | 0.2805 | 0.5726 | 0.0002 | 0.567 |
| 87 | 8.38 | 0.0952 | 0.2866 | 0.5817 | 0.0001 | 0.555 |
| 88 | 8.46 | 0.1060 | 0.3269 | 0.6690 | 0.0003 | 0.486 |
| 89 | 8.68 | 0.0983 | 0.2943 | 0.5994 | 0.0002 | 0.541 |
| 90 | 8.69 | 0.0885 | 0.2609 | 0.5302 | 0.0001 | 0.610 |
| 91 | 8.71 | 0.0948 | 0.2833 | 0.5762 | 0.0004 | 0.561 |
| 92 | 8.78 | 0.0859 | 0.2544 | 0.5180 | 0.0001 | 0.625 |
| 93 | 8.90 | 0.0880 | 0.2593 | 0.5279 | 0.0002 | 0.613 |
| 94 | 8.98 | 0.1251 | 0.3718 | 0.7573 | 0.0002 | 0.428 |
| 95 | 9.06 | 0.0898 | 0.2716 | 0.5557 | 0.0001 | 0.586 |
| 96 | 9.18 | 0.0895 | 0.2707 | 0.5542 | 0.0004 | 0.587 |
| 97 | 9.21 | 0.0911 | 0.2658 | 0.5405 | 0.0008 | 0.597 |
| 98 | 9.27 | 0.0916 | 0.2638 | 0.5352 | 0.0002 | 0.603 |
| 99 | 9.36 | 0.0908 | 0.2656 | 0.5405 | 0.0001 | 0.599 |
| 100 | 9.40 | 0.0950 | 0.2713 | 0.5510 | 0.0001 | 0.586 |
| 101 | 9.55 | 0.1765 | 0.5154 | 1.0436 | 0.0002 | 0.309 |
| 102 | 9.64 | 0.0976 | 0.2805 | 0.5724 | 0.0002 | 0.567 |
| 103 | 9.76 | 0.1220 | 0.3532 | 0.7177 | 0.0009 | 0.450 |
| 104 | 9.79 | 0.1123 | 0.3224 | 0.6530 | 0.0008 | 0.492 |
| 105 | 9.84 | 0.1182 | 0.3269 | 0.6603 | 0.0003 | 0.486 |
| 106 | 9.92 | 0.0907 | 0.2689 | 0.5539 | 0.0002 | 0.591 |
| 107 | 9.94 | 0.0867 | 0.2449 | 0.4967 | 0.0002 | 0.649 |
| 108 | 10.00 | 0.1036 | 0.2827 | 0.5702 | 0.0003 | 0.562 |
| 109 | 10.16 | 0.1262 | 0.3446 | 0.6949 | 0.0008 | 0.461 |
| 110 | 10.31 | 0.1319 | 0.3455 | 0.6911 | 0.0002 | 0.460 |
| 111 | 10.50 | 0.1659 | 0.4622 | 0.9347 | 0.0014 | 0.343 |
| 112 | 10.63 | 0.1533 | 0.4398 | 0.8934 | 0.0029 | 0.359 |
| 113 | 10.72 | 0.1471 | 0.4130 | 0.8362 | 0.0010 | 0.384 |
| 114 | 10.86 | 0.1916 | 0.5630 | 1.1494 | 0.0057 | 0.280 |
| 115 | 10.98 | 0.1818 | 0.4971 | 1.0038 | 0.0009 | 0.320 |
| 116 | 11.06 | 0.1898 | 0.5128 | 1.0314 | 0.0040 | 0.308 |
| 117 | 11.09 | 0.2115 | 0.5734 | 1.1547 | 0.0022 | 0.277 |
| 118 | 11.22 | 0.2126 | 0.5730 | 1.1531 | 0.0019 | 0.277 |
| 119 | 11.33 | 0.2085 | 0.5804 | 1.1756 | 0.0002 | 0.274 |
| 120 | 11.70 | 0.1640 | 0.4745 | 0.9661 | 0.0008 | 0.335 |
| 121 | 11.86 | 0.1875 | 0.5012 | 1.0097 | 0.0000 | 0.318 |
| 122 | 12.34 | 0.1852 | 0.4693 | 0.9352 | 0.0016 | 0.338 |
| 123 | 12.42 | 0.1838 | 0.4808 | 0.9623 | 0.0004 | 0.331 |
| 124 | 12.59 | 0.1882 | 0.4736 | 0.9418 | 0.0005 | 0.336 |
| 125 | 12.84 | 0.2504 | 0.6619 | 1.3236 | 0.0001 | 0.240 |
| 126 | 13.24 | 0.2293 | 0.5624 | 1.1120 | 0.0007 | 0.283 |
| 127 | 13.44 | 0.2093 | 0.4910 | 0.9614 | 0.0008 | 0.324 |
| 128 | 13.72 | 0.2071 | 0.4969 | 0.9771 | 0.0010 | 0.320 |
| 129 | 13.91 | 0.2077 | 0.4878 | 0.9555 | 0.0006 | 0.326 |
| 130 | 13.96 | 0.2009 | 0.4836 | 0.9540 | 0.0001 | 0.329 |
| 131 | 14.21 | 0.2235 | 0.5199 | 1.0166 | 0.0093 | 0.301 |
| 132 | 14.29 | 0.2355 | 0.5465 | 1.0697 | 0.0001 | 0.291 |
| 133 | 14.64 | 0.2302 | 0.5259 | 1.0258 | 0.0002 | 0.303 |
| 134 | 14.87 | 0.2544 | 0.5554 | 1.0728 | 0.0015 | 0.286 |
| 135 | 15.03 | 0.2927 | 0.6641 | 1.2881 | 0.0005 | 0.239 |
| 136 | 15.28 | 0.2391 | 0.5369 | 1.0431 | 0.0003 | 0.296 |
| 137 | 15.60 | 0.3398 | 0.7314 | 1.4056 | 0.0003 | 0.218 |
| 138 | 15.72 | 0.2237 | 0.4801 | 0.9233 | 0.0001 | 0.331 |
| 139 | 15.88 | 0.2803 | 0.5924 | 1.1349 | 0.0012 | 0.268 |
| 140 | 16.12 | 0.1643 | 0.3604 | 0.6970 | 0.0080 | 0.432 |
| 141 | 16.36 | 0.2230 | 0.4650 | 0.8880 | 0.0008 | 0.342 |
| 142 | 16.45 | 0.2534 | 0.5896 | 1.1497 | 0.0029 | 0.269 |
| 143 | 16.61 | 0.1414 | 0.3053 | 0.5869 | 0.0007 | 0.520 |
| 144 | 16.73 | 0.2548 | 0.5290 | 1.0102 | 0.0027 | 0.299 |
| 145 | 17.01 | 0.1930 | 0.4296 | 0.8331 | 0.0001 | 0.370 |
| 146 | 17.05 | 0.2205 | 0.4925 | 0.9554 | 0.0000 | 0.323 |
| 147 | 17.31 | 0.2456 | 0.5016 | 0.9519 | 0.0004 | 0.317 |
| 148 | 17.38 | 0.2382 | 0.4837 | 0.9166 | 0.0005 | 0.329 |
| 149 | 17.49 | 0.2799 | 0.5460 | 1.0232 | 0.0006 | 0.291 |
| 150 | 17.70 | 0.2475 | 0.4913 | 0.9247 | 0.0005 | 0.324 |
| 151 | 18.03 | 0.3027 | 0.5950 | 1.1161 | 0.0003 | 0.267 |
| 152 | 18.27 | 0.2936 | 0.6501 | 1.2469 | 0.0014 | 0.244 |
| 153 | 18.57 | 0.2517 | 0.4911 | 0.9180 | 0.0004 | 0.324 |
| 154 | 18.82 | 0.2418 | 0.4374 | 0.8031 | 0.0010 | 0.363 |
| 155 | 19.15 | 0.3720 | 0.7615 | 1.4330 | 0.0016 | 0.209 |
| 156 | 19.50 | 0.2485 | 0.4475 | 0.8189 | 0.0003 | 0.355 |
| 157 | 19.65 | 0.2715 | 0.4799 | 0.8745 | 0.0007 | 0.331 |
| 158 | 19.81 | 0.2548 | 0.4407 | 0.7990 | 0.0013 | 0.360 |
| 159 | 19.94 | 0.2043 | 0.4040 | 0.7528 | 0.0056 | 0.389 |
| 160 | 20.19 | 0.2081 | 0.3748 | 0.6846 | 0.0014 | 0.423 |
| 161 | 20.32 | 0.1507 | 0.2544 | 0.4580 | 0.0004 | 0.625 |
| 162 | 20.69 | 0.1050 | 0.1796 | 0.3239 | 0.0000 | 0.886 |
| 163 | 21.19 | 0.0911 | 0.1501 | 0.2679 | 0.0073 | 1.01 |
| 164 | 21.80 | 0.0862 | 0.1401 | 0.2487 | 0.0000 | 1.14 |
| 165 | 22.09 | 0.0947 | 0.1494 | 0.2630 | 0.0002 | 1.06 |
| 166 | 22.29 | 0.0717 | 0.1164 | 0.2061 | 0.0001 | 1.37 |
| 167 | 23.09 | 0.1228 | 0.1965 | 0.3459 | 0.0108 | 0.768 |
| 168 | 23.20 | 0.0982 | 0.1546 | 0.2707 | 0.0838 | 0.668 |

Over the whole mesh at 300 K, with the branches numbered by frequency and the means weighted by heat capacity:

| Branch | Mean THz | Heat capacity (kJ/(m³ K)) | Mean speed (km/s) | Mean width (THz) | Particle conductivity (mW/(m K)) |
| --- | --- | --- | --- | --- | --- |
| 1 | 1.12 | 18.7 | 1.378 | 0.1389 | 79.0 |
| 2 | 1.34 | 19.1 | 1.618 | 0.0665 | 88.4 |
| 3 | 1.57 | 19.1 | 1.105 | 0.0752 | 30.0 |
| 4 | 1.71 | 19.3 | 0.981 | 0.0617 | 22.6 |
| 5 | 1.83 | 19.3 | 0.895 | 0.0732 | 18.5 |
| 6 | 1.94 | 19.3 | 1.040 | 0.0732 | 28.5 |
| 7 | 2.06 | 19.3 | 0.758 | 0.0904 | 10.9 |
| 8 | 2.16 | 19.2 | 0.901 | 0.0945 | 14.0 |
| 9 | 2.25 | 19.2 | 0.905 | 0.1027 | 12.2 |
| 10 | 2.36 | 19.2 | 0.848 | 0.1093 | 11.2 |
| 11 | 2.44 | 19.2 | 0.915 | 0.1039 | 12.9 |
| 12 | 2.52 | 19.2 | 0.857 | 0.1125 | 9.8 |
| 13 | 2.60 | 19.2 | 0.931 | 0.1223 | 8.7 |
| 14 | 2.69 | 19.1 | 0.960 | 0.1275 | 9.8 |
| 15 | 2.78 | 19.1 | 0.975 | 0.1154 | 11.1 |
| 16 | 2.85 | 19.1 | 0.862 | 0.1254 | 8.1 |
| 17 | 2.93 | 19.1 | 0.758 | 0.1236 | 6.2 |
| 18 | 3.03 | 19.1 | 0.765 | 0.1167 | 6.2 |
| 19 | 3.10 | 19.0 | 0.724 | 0.1300 | 5.3 |
| 20 | 3.18 | 19.0 | 0.735 | 0.1274 | 5.8 |
| 21 | 3.25 | 19.0 | 0.778 | 0.1253 | 6.3 |
| 22 | 3.33 | 19.0 | 0.644 | 0.1344 | 4.1 |
| 23 | 3.40 | 19.0 | 0.565 | 0.1290 | 3.0 |
| 24 | 3.47 | 18.9 | 0.587 | 0.1386 | 3.2 |
| 25 | 3.55 | 18.9 | 0.498 | 0.1415 | 2.3 |
| 26 | 3.64 | 18.9 | 0.477 | 0.1357 | 2.3 |
| 27 | 3.72 | 18.9 | 0.479 | 0.1456 | 2.0 |
| 28 | 3.79 | 18.8 | 0.460 | 0.1339 | 2.1 |
| 29 | 3.86 | 18.8 | 0.462 | 0.1417 | 2.0 |
| 30 | 3.95 | 18.8 | 0.437 | 0.1527 | 1.6 |
| 31 | 4.02 | 18.8 | 0.397 | 0.1571 | 1.2 |
| 32 | 4.09 | 18.8 | 0.312 | 0.1575 | 0.7 |
| 33 | 4.18 | 18.7 | 0.332 | 0.1596 | 0.9 |
| 34 | 4.25 | 18.7 | 0.367 | 0.1632 | 1.0 |
| 35 | 4.33 | 18.7 | 0.429 | 0.1730 | 1.4 |
| 36 | 4.40 | 18.6 | 0.370 | 0.1845 | 1.0 |
| 37 | 4.49 | 18.6 | 0.389 | 0.1774 | 1.1 |
| 38 | 4.57 | 18.6 | 0.439 | 0.1798 | 1.3 |
| 39 | 4.65 | 18.6 | 0.491 | 0.1899 | 1.9 |
| 40 | 4.73 | 18.5 | 0.410 | 0.1881 | 1.1 |
| 41 | 4.80 | 18.5 | 0.470 | 0.1907 | 1.6 |
| 42 | 4.87 | 18.5 | 0.362 | 0.1947 | 0.9 |
| 43 | 4.93 | 18.5 | 0.407 | 0.1964 | 1.0 |
| 44 | 5.00 | 18.4 | 0.384 | 0.1916 | 1.0 |
| 45 | 5.08 | 18.4 | 0.331 | 0.1884 | 0.7 |
| 46 | 5.14 | 18.4 | 0.378 | 0.1876 | 0.9 |
| 47 | 5.22 | 18.3 | 0.386 | 0.1939 | 0.9 |
| 48 | 5.30 | 18.3 | 0.394 | 0.2067 | 0.9 |
| 49 | 5.38 | 18.3 | 0.381 | 0.2099 | 0.9 |
| 50 | 5.47 | 18.2 | 0.382 | 0.2114 | 1.0 |
| 51 | 5.56 | 18.2 | 0.428 | 0.2238 | 1.0 |
| 52 | 5.66 | 18.2 | 0.374 | 0.2198 | 0.8 |
| 53 | 5.76 | 18.1 | 0.366 | 0.2221 | 0.7 |
| 54 | 5.86 | 18.1 | 0.317 | 0.2290 | 0.5 |
| 55 | 5.94 | 18.0 | 0.337 | 0.2407 | 0.6 |
| 56 | 6.02 | 18.0 | 0.385 | 0.2384 | 0.7 |
| 57 | 6.09 | 18.0 | 0.451 | 0.2402 | 1.0 |
| 58 | 6.17 | 17.9 | 0.392 | 0.2331 | 0.9 |
| 59 | 6.24 | 17.9 | 0.433 | 0.2392 | 0.9 |
| 60 | 6.31 | 17.9 | 0.345 | 0.2302 | 0.6 |
| 61 | 6.37 | 17.8 | 0.349 | 0.2299 | 0.6 |
| 62 | 6.44 | 17.8 | 0.326 | 0.2325 | 0.5 |
| 63 | 6.50 | 17.8 | 0.277 | 0.2278 | 0.4 |
| 64 | 6.56 | 17.7 | 0.323 | 0.2352 | 0.5 |
| 65 | 6.63 | 17.7 | 0.394 | 0.2432 | 0.7 |
| 66 | 6.70 | 17.7 | 0.401 | 0.2463 | 0.7 |
| 67 | 6.77 | 17.6 | 0.436 | 0.2568 | 0.9 |
| 68 | 6.84 | 17.6 | 0.501 | 0.2592 | 1.1 |
| 69 | 6.92 | 17.6 | 0.452 | 0.2603 | 0.8 |
| 70 | 7.00 | 17.5 | 0.478 | 0.2641 | 1.0 |
| 71 | 7.06 | 17.5 | 0.514 | 0.2543 | 1.2 |
| 72 | 7.12 | 17.5 | 0.483 | 0.2615 | 1.0 |
| 73 | 7.20 | 17.4 | 0.482 | 0.2666 | 1.0 |
| 74 | 7.28 | 17.4 | 0.550 | 0.2614 | 1.3 |
| 75 | 7.36 | 17.3 | 0.452 | 0.2594 | 0.9 |
| 76 | 7.43 | 17.3 | 0.445 | 0.2578 | 0.9 |
| 77 | 7.51 | 17.3 | 0.406 | 0.2630 | 0.7 |
| 78 | 7.59 | 17.2 | 0.459 | 0.2618 | 1.0 |
| 79 | 7.68 | 17.2 | 0.491 | 0.2606 | 1.1 |
| 80 | 7.79 | 17.1 | 0.582 | 0.2855 | 1.3 |
| 81 | 7.90 | 17.0 | 0.369 | 0.2770 | 0.5 |
| 82 | 8.01 | 17.0 | 0.388 | 0.3092 | 0.6 |
| 83 | 8.10 | 16.9 | 0.306 | 0.3029 | 0.3 |
| 84 | 8.20 | 16.9 | 0.274 | 0.3142 | 0.3 |
| 85 | 8.28 | 16.8 | 0.338 | 0.3140 | 0.4 |
| 86 | 8.37 | 16.8 | 0.311 | 0.3008 | 0.4 |
| 87 | 8.45 | 16.7 | 0.291 | 0.3021 | 0.3 |
| 88 | 8.53 | 16.7 | 0.284 | 0.2916 | 0.3 |
| 89 | 8.61 | 16.6 | 0.322 | 0.2933 | 0.4 |
| 90 | 8.70 | 16.6 | 0.286 | 0.2871 | 0.3 |
| 91 | 8.76 | 16.5 | 0.302 | 0.2762 | 0.3 |
| 92 | 8.84 | 16.5 | 0.232 | 0.2649 | 0.2 |
| 93 | 8.92 | 16.4 | 0.238 | 0.2701 | 0.2 |
| 94 | 9.01 | 16.4 | 0.322 | 0.2890 | 0.4 |
| 95 | 9.10 | 16.3 | 0.285 | 0.2828 | 0.3 |
| 96 | 9.18 | 16.3 | 0.226 | 0.2851 | 0.2 |
| 97 | 9.26 | 16.2 | 0.260 | 0.2948 | 0.2 |
| 98 | 9.35 | 16.2 | 0.300 | 0.3189 | 0.3 |
| 99 | 9.42 | 16.1 | 0.312 | 0.3238 | 0.3 |
| 100 | 9.50 | 16.1 | 0.291 | 0.3174 | 0.3 |
| 101 | 9.59 | 16.0 | 0.286 | 0.3456 | 0.2 |
| 102 | 9.68 | 16.0 | 0.346 | 0.3452 | 0.4 |
| 103 | 9.75 | 15.9 | 0.288 | 0.3457 | 0.3 |
| 104 | 9.82 | 15.9 | 0.279 | 0.3516 | 0.2 |
| 105 | 9.91 | 15.8 | 0.310 | 0.3351 | 0.3 |
| 106 | 9.98 | 15.8 | 0.254 | 0.3478 | 0.2 |
| 107 | 10.03 | 15.7 | 0.376 | 0.3439 | 0.5 |
| 108 | 10.10 | 15.7 | 0.409 | 0.3473 | 0.5 |
| 109 | 10.19 | 15.6 | 0.447 | 0.3619 | 0.6 |
| 110 | 10.28 | 15.6 | 0.499 | 0.3954 | 0.7 |
| 111 | 10.40 | 15.5 | 0.565 | 0.4344 | 0.8 |
| 112 | 10.52 | 15.4 | 0.652 | 0.4437 | 1.0 |
| 113 | 10.62 | 15.4 | 0.572 | 0.4466 | 0.8 |
| 114 | 10.71 | 15.3 | 0.528 | 0.4780 | 0.6 |
| 115 | 10.82 | 15.2 | 0.482 | 0.4840 | 0.6 |
| 116 | 10.91 | 15.2 | 0.544 | 0.4610 | 0.7 |
| 117 | 11.00 | 15.1 | 0.480 | 0.5086 | 0.5 |
| 118 | 11.14 | 15.0 | 0.419 | 0.5202 | 0.4 |
| 119 | 11.32 | 14.9 | 0.568 | 0.5264 | 0.8 |
| 120 | 11.58 | 14.7 | 0.977 | 0.4791 | 2.8 |
| 121 | 11.69 | 14.6 | 0.395 | 0.5150 | 0.3 |
| 122 | 12.06 | 14.4 | 1.067 | 0.4908 | 2.3 |
| 123 | 12.39 | 14.1 | 0.652 | 0.4948 | 0.8 |
| 124 | 12.53 | 14.1 | 0.494 | 0.4927 | 0.5 |
| 125 | 12.87 | 13.8 | 0.329 | 0.6360 | 0.1 |
| 126 | 13.22 | 13.6 | 0.253 | 0.6108 | 0.1 |
| 127 | 13.50 | 13.4 | 0.355 | 0.5371 | 0.2 |
| 128 | 13.61 | 13.3 | 0.446 | 0.5420 | 0.3 |
| 129 | 13.82 | 13.1 | 0.367 | 0.5034 | 0.2 |
| 130 | 14.03 | 13.0 | 0.376 | 0.5879 | 0.2 |
| 131 | 14.20 | 12.9 | 0.438 | 0.5698 | 0.3 |
| 132 | 14.47 | 12.7 | 0.441 | 0.5328 | 0.3 |
| 133 | 14.70 | 12.5 | 0.362 | 0.5843 | 0.2 |
| 134 | 14.87 | 12.4 | 0.368 | 0.6200 | 0.2 |
| 135 | 15.04 | 12.3 | 0.442 | 0.6053 | 0.3 |
| 136 | 15.23 | 12.1 | 0.312 | 0.4923 | 0.2 |
| 137 | 15.41 | 12.0 | 0.569 | 0.5127 | 0.5 |
| 138 | 15.58 | 11.9 | 0.543 | 0.5837 | 0.4 |
| 139 | 15.77 | 11.7 | 0.634 | 0.5743 | 0.6 |
| 140 | 16.03 | 11.5 | 0.479 | 0.4693 | 0.4 |
| 141 | 16.13 | 11.5 | 0.487 | 0.4485 | 0.5 |
| 142 | 16.30 | 11.3 | 0.629 | 0.4844 | 0.7 |
| 143 | 16.50 | 11.2 | 0.645 | 0.5683 | 0.6 |
| 144 | 16.67 | 11.1 | 0.558 | 0.4124 | 0.6 |
| 145 | 16.86 | 11.0 | 0.405 | 0.5851 | 0.3 |
| 146 | 17.21 | 10.7 | 0.415 | 0.5185 | 0.3 |
| 147 | 17.44 | 10.5 | 0.862 | 0.5145 | 1.1 |
| 148 | 17.64 | 10.4 | 0.971 | 0.5580 | 1.3 |
| 149 | 17.80 | 10.3 | 0.974 | 0.6132 | 1.0 |
| 150 | 18.06 | 10.1 | 0.921 | 0.5835 | 1.0 |
| 151 | 18.37 | 9.9 | 0.612 | 0.6308 | 0.4 |
| 152 | 18.62 | 9.7 | 0.924 | 0.4898 | 1.3 |
| 153 | 18.86 | 9.6 | 0.776 | 0.4402 | 0.9 |
| 154 | 19.00 | 9.5 | 0.657 | 0.4723 | 0.7 |
| 155 | 19.34 | 9.2 | 0.845 | 0.5991 | 0.8 |
| 156 | 19.56 | 9.1 | 0.839 | 0.5488 | 0.7 |
| 157 | 19.75 | 9.0 | 0.697 | 0.4918 | 0.6 |
| 158 | 19.92 | 8.9 | 0.571 | 0.4572 | 0.4 |
| 159 | 20.06 | 8.8 | 0.530 | 0.4512 | 0.4 |
| 160 | 20.30 | 8.6 | 0.375 | 0.3433 | 0.2 |
| 161 | 20.48 | 8.5 | 0.340 | 0.2552 | 0.2 |
| 162 | 21.09 | 8.1 | 0.993 | 0.3249 | 1.6 |
| 163 | 21.37 | 8.0 | 0.642 | 0.2848 | 0.7 |
| 164 | 21.94 | 7.6 | 0.489 | 0.1607 | 0.7 |
| 165 | 22.08 | 7.5 | 0.278 | 0.1488 | 0.2 |
| 166 | 22.28 | 7.4 | 0.309 | 0.1272 | 0.4 |
| 167 | 23.16 | 6.9 | 0.221 | 0.2515 | 0.1 |
| 168 | 23.35 | 6.8 | 0.567 | 0.2285 | 0.6 |

The heat capacity comes to 2.63 MJ/(m³ K), and the last column to 0.521 W/(m K). The mean mode moves at 0.52 km/s and has a width of 0.28 THz, against a mean spacing between branches of 23.52/168 = 0.14 THz. Weighted by the particle conductivity, the median speed is 1.66 km/s, the median lifetime 2.0 ps and the median mean free path 3.0 nm.

#### The conductivity

Conductivities are in W/(m K). x, y and z are the Cartesian axes in which the conventional cell's unit vectors are a = (1.000, 0.000, 0.000), b = (0.367, 0.930, 0.000), c = (0.001, 0.013, 1.000).

| T (K) | xx | yy | zz | yz | xz | xy | Mean as particles | Mean between branches | Mean in total | Width ÷ frequency, capped at 100%, mean by heat capacity |
| --- | --- | --- | --- | --- | --- | --- | --- | --- | --- | --- |
| 50 | 7.033 | 2.446 | 2.646 | 0.118 | 0.053 | −0.144 | 3.985 | 0.057 | 4.042 | 0.4% |
| 100 | 3.383 | 1.137 | 1.292 | 0.035 | 0.022 | −0.041 | 1.668 | 0.269 | 1.937 | 1.1% |
| 150 | 2.541 | 0.925 | 1.053 | 0.015 | 0.013 | −0.019 | 1.055 | 0.452 | 1.506 | 1.8% |
| 200 | 2.216 | 0.871 | 0.989 | 0.006 | 0.010 | −0.009 | 0.780 | 0.579 | 1.358 | 2.5% |
| 300 | 1.934 | 0.852 | 0.963 | −0.003 | 0.006 | −0.001 | 0.521 | 0.729 | 1.250 | 3.8% |
| 400 | 1.791 | 0.855 | 0.962 | −0.006 | 0.005 | 0.004 | 0.394 | 0.808 | 1.202 | 5.0% |
| 500 | 1.695 | 0.860 | 0.962 | −0.008 | 0.005 | 0.007 | 0.317 | 0.855 | 1.172 | 6.2% |
| 600 | 1.625 | 0.865 | 0.962 | −0.008 | 0.004 | 0.010 | 0.265 | 0.885 | 1.151 | 7.5% |
| 750 | 1.545 | 0.871 | 0.962 | −0.009 | 0.004 | 0.012 | 0.213 | 0.913 | 1.126 | 9.3% |
| 900 | 1.485 | 0.878 | 0.961 | −0.009 | 0.004 | 0.014 | 0.178 | 0.930 | 1.108 | 11.2% |

At 300 K the principal values are 0.852, 0.963 and 1.93, and the terms between branches give 58% of the mean. From 300 to 600 K the mean goes as T to the power −0.12, where particles with a classical heat capacity would give −1. The value at 50 K hangs on few modes, and is the least sure.

With the heat capacity C, the mean conductivity gives the diffusivity κ/C, which sets how fast a change of temperature spreads, and the effusivity √(κC), which sets how much heat a surface takes up.

| T (K) | κ (W/(m K)) | C (MJ/(m³ K)) | Diffusivity (mm²/s) | Effusivity (W √s/(m² K)) |
| --- | --- | --- | --- | --- |
| 100 | 1.94 | 1.22 | 1.58 | 1540 |
| 300 | 1.25 | 2.63 | 0.475 | 1810 |
| 600 | 1.15 | 3.07 | 0.375 | 1880 |

#### Which phonons carry it

| Frequency (THz) | Particle conductivity at 300 K (mW/(m K)) |
| --- | --- |
| 0.00 to 1.18 | 153.3 |
| 1.18 to 2.35 | 161.7 |
| 2.35 to 3.53 | 99.8 |
| 3.53 to 4.71 | 24.1 |
| 4.71 to 5.89 | 13.4 |
| 5.89 to 7.06 | 12.7 |
| 7.06 to 8.24 | 11.6 |
| 8.24 to 9.42 | 4.6 |
| 9.42 to 10.59 | 6.3 |
| 10.59 to 11.77 | 7.2 |
| 11.77 to 12.95 | 3.8 |
| 12.95 to 14.12 | 1.1 |
| 14.12 to 15.30 | 1.4 |
| 15.30 to 16.48 | 3.1 |
| 16.48 to 17.66 | 3.7 |
| 17.66 to 18.83 | 4.5 |
| 18.83 to 20.01 | 3.5 |
| 20.01 to 21.19 | 2.1 |
| 21.19 to 22.36 | 2.4 |
| 22.36 to 23.54 | 0.8 |

| Mean free path up to (nm) | Share of the particle conductivity |
| --- | --- |
| 0.12 | 0.5% |
| 0.24 | 3.7% |
| 0.48 | 13.2% |
| 0.96 | 22.8% |
| 1.9 | 36.3% |
| 3.9 | 56.0% |
| 7.7 | 71.2% |
| 15 | 82.9% |
| 31 | 93.4% |

Walls a distance L apart add a rate of about v/L to each mode. This is the mean conductivity with them, taking the terms between branches as unchanged, beside that of an isotopically pure crystal.

| T (K) | Large crystal | L = 10 nm | L = 30 nm | L = 100 nm | L = 1,000 nm | No isotopes |
| --- | --- | --- | --- | --- | --- | --- |
| 100 | 1.94 | 0.938 | 1.27 | 1.59 | 1.88 | 1.94 |
| 300 | 1.25 | 1.09 | 1.16 | 1.21 | 1.25 | 1.25 |
| 600 | 1.15 | 1.10 | 1.13 | 1.14 | 1.15 | 1.15 |

#### Convergence

At 300 K, as means over directions in W/(m K):

| Run | Wave vectors | Range of the constants (Å) | As particles | Between branches | Total |
| --- | --- | --- | --- | --- | --- |
| Main | 80 | 4.99 | 0.521 | 0.729 | 1.250 |
| Coarser mesh | 24 | 4.99 | 0.430 | 0.716 | 1.146 |
| Coarser mesh and shorter range | 24 | 4.09 | 0.381 | 0.724 | 1.105 |

The bar below also uses the test against r²SCAN+rVV10 that was made for the thermal expansion, in which the potential's harmonic forces were 0.98 times DFT's, and its anharmonic ones 1.00 times.

The runs' differences give an error bar on the mean at 300 K. Where the finer mesh gives more, what a mesh misses is taken to go as its spacing. The particle part goes as the harmonic constants to the power 3.5, over the square of the cubic ones, and the coherence roughly as the root of the harmonic ones. Scaling each set to match DFT's forces gives the last two rows.

| Source | Arithmetic | Change (W/(m K)) |
| --- | --- | --- |
| Mesh, carried on to an endless one | (1.250 − 1.146)/(∛(80/24) − 1) | 0.211 |
| Range of the constants | 1.105 − 1.146 | −0.041 |
| The potential against DFT, in the particle part | 0.521 × (1.00²/0.98^3.5 − 1) | 0.038 |
| The potential against DFT, in the coherence | 0.729 × (1/√0.98 − 1) | 0.007 |

The root of the sum of their squares is 0.218 W/(m K).

A finite mesh misses the longest sound waves, and relaxation times treat collisions that keep the crystal momentum as if they resisted the flow. Both tend to make the value too low, and leaving out four-phonon scattering and defects makes it too high.

### Ordering F2-190

The structure (56 atoms in the primitive cell) is at rest in the potential, and its harmonic constants come from a supercell of 3360 atoms.

#### How anharmonic it is

Six supercells were drawn at each temperature from the harmonic phonons' own distribution of displacements, with zero-point motion and without modes under 0.3 THz. The measure is the rms of the force that the harmonic constants miss, over the rms of the whole force. The test's supercell is smaller than the phonons', and has harmonic constants of its own. Perturbation theory is taken here to be rough where that passes 0.4.

| T (K) | All atoms | F | Ti | Mn | Fe | Zr | Sn |
| --- | --- | --- | --- | --- | --- | --- | --- |
| 100 | 0.198 | 0.189 | 0.211 | 0.190 | 0.245 | 0.200 | 0.215 |
| 300 | 0.280 | 0.270 | 0.281 | 0.241 | 0.411 | 0.258 | 0.296 |
| 600 | 0.386 | 0.383 | 0.443 | 0.313 | 0.458 | 0.353 | 0.387 |

#### Third-order force constants

Each atom of the primitive cell was moved by ±0.03 Å along each axis, together with each atom within 5.15 Å of it, in a supercell of 168 atoms. That took 90,792 supercells. From the force F on a third atom, Φ = −[F(+,+) − F(+,−) − F(−,+) + F(−,−)]/(4h²), where h is the step. The constants were kept for the 54,806 ordered sets of three atoms, the first in the primitive cell, that all lie within that range of one another. They should not depend on the order of the three, and averaging over the orders changed them by 0.40%. They should also sum to zero over any one atom, since moving the whole crystal costs nothing. The cut-off breaks that rule slightly, and restoring it changed them by 1.13%.

#### Widths

A mode decays into two others, or merges with one, at a rate given by the golden rule, and its width is that rate over 2π. The sum runs over a mesh of 80 wave vectors, of which 42 are distinct, with tetrahedra for the conservation of energy. Natural isotopes add a width that doesn't depend on temperature. Widths here are full widths in THz, and a lifetime is τ = 1/(2π × width). These are the optical modes at Γ. The rule fails for a mode that is wider than its frequency, and overstates the isotopes' width in a flat branch. No separate long-range electric term is added to the phonons, so the splitting of longitudinal from transverse optical modes is missing at Γ and rough near it.

| Mode | THz | Width at 100 K | 300 K | 600 K | From isotopes | Lifetime at 300 K (ps) |
| --- | --- | --- | --- | --- | --- | --- |
| 4 | 1.55 | 0.0727 | 0.2476 | 0.5026 | 0.0001 | 0.643 |
| 5 | 1.57 | 0.0280 | 0.1004 | 0.2056 | 0.0001 | 1.58 |
| 6 | 1.66 | 0.0169 | 0.0668 | 0.1384 | 0.0001 | 2.38 |
| 7 | 1.82 | 0.0101 | 0.0413 | 0.0857 | 0.0001 | 3.85 |
| 8 | 1.88 | 0.0284 | 0.1067 | 0.2195 | 0.0001 | 1.49 |
| 9 | 1.94 | 0.0233 | 0.0923 | 0.1912 | 0.0001 | 1.72 |
| 10 | 1.99 | 0.0217 | 0.0837 | 0.1728 | 0.0001 | 1.90 |
| 11 | 2.14 | 0.0710 | 0.2412 | 0.4903 | 0.0002 | 0.659 |
| 12 | 2.21 | 0.0185 | 0.0762 | 0.1587 | 0.0001 | 2.09 |
| 13 | 2.27 | 0.0284 | 0.1099 | 0.2271 | 0.0001 | 1.45 |
| 14 | 2.36 | 0.0220 | 0.0868 | 0.1802 | 0.0001 | 1.83 |
| 15 | 2.45 | 0.0352 | 0.1363 | 0.2825 | 0.0001 | 1.17 |
| 16 | 2.54 | 0.0420 | 0.1513 | 0.3105 | 0.0001 | 1.05 |
| 17 | 2.61 | 0.0425 | 0.1565 | 0.3220 | 0.0001 | 1.02 |
| 18 | 2.68 | 0.1771 | 0.5624 | 1.1352 | 0.0001 | 0.283 |
| 19 | 2.75 | 0.0339 | 0.1312 | 0.2714 | 0.0001 | 1.21 |
| 20 | 2.87 | 0.2084 | 0.6538 | 1.3185 | 0.0001 | 0.243 |
| 21 | 2.96 | 0.0423 | 0.1487 | 0.3048 | 0.0001 | 1.07 |
| 22 | 3.03 | 0.0280 | 0.1089 | 0.2259 | 0.0001 | 1.46 |
| 23 | 3.06 | 0.0440 | 0.1561 | 0.3202 | 0.0001 | 1.02 |
| 24 | 3.13 | 0.0438 | 0.1740 | 0.3619 | 0.0001 | 0.914 |
| 25 | 3.28 | 0.0439 | 0.1692 | 0.3505 | 0.0001 | 0.940 |
| 26 | 3.31 | 0.0565 | 0.1967 | 0.4030 | 0.0001 | 0.809 |
| 27 | 3.50 | 0.0787 | 0.2657 | 0.5414 | 0.0002 | 0.599 |
| 28 | 3.58 | 0.0364 | 0.1462 | 0.3038 | 0.0002 | 1.09 |
| 29 | 3.61 | 0.0397 | 0.1457 | 0.3002 | 0.0001 | 1.09 |
| 30 | 3.70 | 0.0417 | 0.1594 | 0.3299 | 0.0001 | 0.998 |
| 31 | 3.72 | 0.0385 | 0.1462 | 0.3024 | 0.0001 | 1.09 |
| 32 | 3.86 | 0.0662 | 0.2676 | 0.5576 | 0.0001 | 0.594 |
| 33 | 3.95 | 0.0374 | 0.1475 | 0.3069 | 0.0001 | 1.08 |
| 34 | 4.05 | 0.0472 | 0.1806 | 0.3742 | 0.0002 | 0.880 |
| 35 | 4.08 | 0.0384 | 0.1492 | 0.3101 | 0.0001 | 1.07 |
| 36 | 4.18 | 0.0780 | 0.2685 | 0.5493 | 0.0002 | 0.592 |
| 37 | 4.25 | 0.0627 | 0.2272 | 0.4682 | 0.0001 | 0.700 |
| 38 | 4.27 | 0.0707 | 0.2461 | 0.5053 | 0.0001 | 0.646 |
| 39 | 4.44 | 0.0450 | 0.1761 | 0.3672 | 0.0001 | 0.903 |
| 40 | 4.47 | 0.0650 | 0.2417 | 0.5008 | 0.0003 | 0.658 |
| 41 | 4.52 | 0.0507 | 0.1802 | 0.3712 | 0.0000 | 0.883 |
| 42 | 4.67 | 0.0577 | 0.2310 | 0.4840 | 0.0001 | 0.688 |
| 43 | 4.73 | 0.0715 | 0.2466 | 0.5063 | 0.0002 | 0.645 |
| 44 | 4.75 | 0.0483 | 0.1854 | 0.3862 | 0.0003 | 0.857 |
| 45 | 4.84 | 0.0451 | 0.1787 | 0.3747 | 0.0000 | 0.891 |
| 46 | 4.95 | 0.0431 | 0.1561 | 0.3230 | 0.0004 | 1.02 |
| 47 | 5.01 | 0.0665 | 0.2343 | 0.4823 | 0.0001 | 0.679 |
| 48 | 5.19 | 0.0537 | 0.1946 | 0.4023 | 0.0002 | 0.817 |
| 49 | 5.23 | 0.0623 | 0.2185 | 0.4500 | 0.0001 | 0.728 |
| 50 | 5.38 | 0.0597 | 0.2090 | 0.4313 | 0.0001 | 0.761 |
| 51 | 5.41 | 0.0566 | 0.1983 | 0.4090 | 0.0003 | 0.801 |
| 52 | 5.48 | 0.0616 | 0.2169 | 0.4473 | 0.0002 | 0.733 |
| 53 | 5.53 | 0.0618 | 0.2146 | 0.4425 | 0.0002 | 0.741 |
| 54 | 5.59 | 0.0653 | 0.2185 | 0.4479 | 0.0003 | 0.727 |
| 55 | 5.67 | 0.1098 | 0.3544 | 0.7227 | 0.0002 | 0.449 |
| 56 | 5.69 | 0.0643 | 0.2290 | 0.4736 | 0.0001 | 0.695 |
| 57 | 5.80 | 0.0669 | 0.2252 | 0.4635 | 0.0002 | 0.706 |
| 58 | 5.85 | 0.0744 | 0.2569 | 0.5297 | 0.0001 | 0.619 |
| 59 | 5.88 | 0.0688 | 0.2363 | 0.4865 | 0.0003 | 0.673 |
| 60 | 5.94 | 0.0682 | 0.2316 | 0.4779 | 0.0003 | 0.686 |
| 61 | 6.01 | 0.0763 | 0.2573 | 0.5294 | 0.0003 | 0.618 |
| 62 | 6.04 | 0.0864 | 0.2846 | 0.5834 | 0.0003 | 0.559 |
| 63 | 6.08 | 0.0701 | 0.2341 | 0.4815 | 0.0003 | 0.679 |
| 64 | 6.12 | 0.0783 | 0.2579 | 0.5289 | 0.0004 | 0.616 |
| 65 | 6.21 | 0.0719 | 0.2461 | 0.5075 | 0.0002 | 0.646 |
| 66 | 6.30 | 0.0649 | 0.2217 | 0.4580 | 0.0004 | 0.717 |
| 67 | 6.45 | 0.0706 | 0.2235 | 0.4548 | 0.0003 | 0.711 |
| 68 | 6.48 | 0.0686 | 0.2317 | 0.4777 | 0.0003 | 0.686 |
| 69 | 6.56 | 0.0769 | 0.2550 | 0.5262 | 0.0010 | 0.622 |
| 70 | 6.69 | 0.0607 | 0.2072 | 0.4287 | 0.0002 | 0.767 |
| 71 | 6.77 | 0.1064 | 0.3379 | 0.6913 | 0.0005 | 0.470 |
| 72 | 6.77 | 0.0736 | 0.2392 | 0.4913 | 0.0003 | 0.664 |
| 73 | 6.88 | 0.1111 | 0.3477 | 0.7088 | 0.0004 | 0.457 |
| 74 | 6.90 | 0.0681 | 0.2270 | 0.4683 | 0.0003 | 0.700 |
| 75 | 6.98 | 0.1115 | 0.3380 | 0.6867 | 0.0005 | 0.470 |
| 76 | 7.19 | 0.0895 | 0.2811 | 0.5749 | 0.0005 | 0.565 |
| 77 | 7.24 | 0.1139 | 0.3432 | 0.6956 | 0.0001 | 0.464 |
| 78 | 7.38 | 0.1367 | 0.3901 | 0.7834 | 0.0001 | 0.408 |
| 79 | 7.42 | 0.0720 | 0.2358 | 0.4869 | 0.0001 | 0.675 |
| 80 | 7.54 | 0.1258 | 0.3788 | 0.7698 | 0.0003 | 0.420 |
| 81 | 7.59 | 0.0890 | 0.2695 | 0.5496 | 0.0003 | 0.590 |
| 82 | 7.82 | 0.0872 | 0.2712 | 0.5551 | 0.0001 | 0.586 |
| 83 | 7.92 | 0.1161 | 0.3350 | 0.6773 | 0.0003 | 0.475 |
| 84 | 7.97 | 0.1298 | 0.3746 | 0.7558 | 0.0002 | 0.425 |
| 85 | 8.00 | 0.1081 | 0.3193 | 0.6472 | 0.0001 | 0.498 |
| 86 | 8.09 | 0.1178 | 0.3325 | 0.6686 | 0.0002 | 0.478 |
| 87 | 8.27 | 0.0815 | 0.2346 | 0.4748 | 0.0001 | 0.678 |
| 88 | 8.27 | 0.0975 | 0.2866 | 0.5812 | 0.0003 | 0.555 |
| 89 | 8.34 | 0.0931 | 0.2792 | 0.5687 | 0.0001 | 0.570 |
| 90 | 8.40 | 0.0999 | 0.2911 | 0.5903 | 0.0002 | 0.546 |
| 91 | 8.42 | 0.1184 | 0.3436 | 0.6958 | 0.0003 | 0.463 |
| 92 | 8.55 | 0.1233 | 0.3651 | 0.7418 | 0.0003 | 0.436 |
| 93 | 8.58 | 0.1335 | 0.3808 | 0.7694 | 0.0003 | 0.418 |
| 94 | 8.69 | 0.1064 | 0.3152 | 0.6432 | 0.0006 | 0.504 |
| 95 | 8.71 | 0.1118 | 0.3133 | 0.6305 | 0.0002 | 0.508 |
| 96 | 8.80 | 0.1257 | 0.3512 | 0.7067 | 0.0002 | 0.453 |
| 97 | 8.84 | 0.0879 | 0.2590 | 0.5275 | 0.0000 | 0.614 |
| 98 | 8.97 | 0.1218 | 0.3318 | 0.6645 | 0.0002 | 0.479 |
| 99 | 9.05 | 0.0858 | 0.2465 | 0.5006 | 0.0003 | 0.645 |
| 100 | 9.12 | 0.1040 | 0.2857 | 0.5747 | 0.0015 | 0.554 |
| 101 | 9.14 | 0.0898 | 0.2589 | 0.5256 | 0.0003 | 0.614 |
| 102 | 9.25 | 0.0888 | 0.2508 | 0.5079 | 0.0006 | 0.633 |
| 103 | 9.36 | 0.1247 | 0.3468 | 0.7014 | 0.0013 | 0.457 |
| 104 | 9.42 | 0.1244 | 0.3492 | 0.7057 | 0.0007 | 0.455 |
| 105 | 9.49 | 0.1032 | 0.2808 | 0.5646 | 0.0008 | 0.565 |
| 106 | 9.55 | 0.1339 | 0.3592 | 0.7215 | 0.0001 | 0.443 |
| 107 | 9.76 | 0.1477 | 0.4112 | 0.8327 | 0.0001 | 0.387 |
| 108 | 9.80 | 0.1282 | 0.3564 | 0.7202 | 0.0005 | 0.446 |
| 109 | 9.89 | 0.1055 | 0.3083 | 0.6270 | 0.0004 | 0.516 |
| 110 | 10.02 | 0.1287 | 0.3532 | 0.7122 | 0.0011 | 0.449 |
| 111 | 10.17 | 0.1678 | 0.4510 | 0.9077 | 0.0009 | 0.352 |
| 112 | 10.25 | 0.1557 | 0.4267 | 0.8607 | 0.0006 | 0.373 |
| 113 | 10.41 | 0.1410 | 0.3797 | 0.7632 | 0.0007 | 0.418 |
| 114 | 10.57 | 0.1640 | 0.4333 | 0.8695 | 0.0011 | 0.366 |
| 115 | 10.64 | 0.1909 | 0.4927 | 0.9821 | 0.0009 | 0.322 |
| 116 | 10.91 | 0.1350 | 0.3686 | 0.7446 | 0.0022 | 0.429 |
| 117 | 11.03 | 0.1710 | 0.4480 | 0.8973 | 0.0008 | 0.355 |
| 118 | 11.29 | 0.1648 | 0.4309 | 0.8615 | 0.0093 | 0.362 |
| 119 | 11.31 | 0.2553 | 0.7127 | 1.4488 | 0.0030 | 0.222 |
| 120 | 11.92 | 0.2184 | 0.6314 | 1.2867 | 0.0001 | 0.252 |
| 121 | 12.17 | 0.2224 | 0.5731 | 1.1504 | 0.0062 | 0.275 |
| 122 | 12.48 | 0.1690 | 0.4876 | 0.9895 | 0.0014 | 0.325 |
| 123 | 12.65 | 0.2095 | 0.5797 | 1.1683 | 0.0002 | 0.274 |
| 124 | 12.96 | 0.2028 | 0.5191 | 1.0344 | 0.0004 | 0.306 |
| 125 | 13.17 | 0.2096 | 0.5012 | 0.9862 | 0.0001 | 0.317 |
| 126 | 13.44 | 0.2078 | 0.5275 | 1.0497 | 0.0000 | 0.302 |
| 127 | 13.65 | 0.2219 | 0.5541 | 1.0977 | 0.0000 | 0.287 |
| 128 | 14.53 | 0.2013 | 0.4726 | 0.9290 | 0.0004 | 0.336 |
| 129 | 14.55 | 0.2104 | 0.4871 | 0.9474 | 0.0019 | 0.325 |
| 130 | 14.80 | 0.2252 | 0.5246 | 1.0254 | 0.0012 | 0.303 |
| 131 | 14.93 | 0.1938 | 0.4592 | 0.9041 | 0.0003 | 0.346 |
| 132 | 15.01 | 0.1702 | 0.3866 | 0.7530 | 0.0002 | 0.411 |
| 133 | 15.09 | 0.1949 | 0.4457 | 0.8709 | 0.0008 | 0.356 |
| 134 | 15.14 | 0.2221 | 0.5086 | 0.9943 | 0.0001 | 0.313 |
| 135 | 15.21 | 0.1986 | 0.4683 | 0.9183 | 0.0001 | 0.340 |
| 136 | 15.44 | 0.1443 | 0.3517 | 0.6971 | 0.0008 | 0.451 |
| 137 | 15.56 | 0.1985 | 0.4491 | 0.8749 | 0.0002 | 0.354 |
| 138 | 15.91 | 0.1384 | 0.3235 | 0.6380 | 0.0144 | 0.471 |
| 139 | 16.03 | 0.2152 | 0.4599 | 0.8844 | 0.0003 | 0.346 |
| 140 | 16.67 | 0.2088 | 0.4267 | 0.8099 | 0.0006 | 0.372 |
| 141 | 16.80 | 0.1956 | 0.4011 | 0.7634 | 0.0010 | 0.396 |
| 142 | 16.97 | 0.1775 | 0.3658 | 0.6957 | 0.0002 | 0.435 |
| 143 | 17.16 | 0.2304 | 0.5251 | 1.0196 | 0.0005 | 0.303 |
| 144 | 17.30 | 0.2682 | 0.5210 | 0.9764 | 0.0005 | 0.305 |
| 145 | 17.56 | 0.2566 | 0.4955 | 0.9283 | 0.0003 | 0.321 |
| 146 | 17.61 | 0.1881 | 0.3817 | 0.7242 | 0.0007 | 0.416 |
| 147 | 17.72 | 0.1750 | 0.3280 | 0.6101 | 0.0017 | 0.483 |
| 148 | 17.83 | 0.1766 | 0.3505 | 0.6603 | 0.0007 | 0.453 |
| 149 | 18.15 | 0.2820 | 0.5237 | 0.9694 | 0.0005 | 0.304 |
| 150 | 18.23 | 0.2480 | 0.4809 | 0.8987 | 0.0008 | 0.330 |
| 151 | 18.34 | 0.2193 | 0.4342 | 0.8160 | 0.0021 | 0.365 |
| 152 | 18.71 | 0.1646 | 0.3234 | 0.6066 | 0.0006 | 0.491 |
| 153 | 19.10 | 0.1915 | 0.3555 | 0.6563 | 0.0003 | 0.447 |
| 154 | 19.40 | 0.2016 | 0.3660 | 0.6710 | 0.0015 | 0.433 |
| 155 | 19.68 | 0.2277 | 0.4089 | 0.7479 | 0.0020 | 0.387 |
| 156 | 19.92 | 0.2467 | 0.4370 | 0.7965 | 0.0015 | 0.363 |
| 157 | 20.07 | 0.0627 | 0.1140 | 0.2091 | 0.0005 | 1.39 |
| 158 | 20.40 | 0.1416 | 0.2405 | 0.4336 | 0.0014 | 0.658 |
| 159 | 20.44 | 0.1163 | 0.2046 | 0.3718 | 0.0039 | 0.763 |
| 160 | 20.55 | 0.1240 | 0.2173 | 0.3941 | 0.0025 | 0.724 |
| 161 | 20.69 | 0.1446 | 0.2538 | 0.4604 | 0.0008 | 0.625 |
| 162 | 20.87 | 0.1516 | 0.2627 | 0.4746 | 0.0005 | 0.605 |
| 163 | 21.05 | 0.0580 | 0.1014 | 0.1837 | 0.0018 | 1.54 |
| 164 | 21.43 | 0.0787 | 0.1426 | 0.2601 | 0.0095 | 1.05 |
| 165 | 21.89 | 0.0881 | 0.1393 | 0.2456 | 0.0000 | 1.14 |
| 166 | 22.29 | 0.0654 | 0.1059 | 0.1873 | 0.0000 | 1.50 |
| 167 | 23.84 | 0.0975 | 0.1546 | 0.2706 | 0.0156 | 0.935 |
| 168 | 24.05 | 0.0981 | 0.1555 | 0.2720 | 0.1262 | 0.565 |

Over the whole mesh at 300 K, with the branches numbered by frequency and the means weighted by heat capacity:

| Branch | Mean THz | Heat capacity (kJ/(m³ K)) | Mean speed (km/s) | Mean width (THz) | Particle conductivity (mW/(m K)) |
| --- | --- | --- | --- | --- | --- |
| 1 | 1.13 | 18.3 | 1.449 | 0.1860 | 44.5 |
| 2 | 1.33 | 18.8 | 1.469 | 0.0982 | 80.6 |
| 3 | 1.58 | 18.8 | 0.936 | 0.1432 | 12.7 |
| 4 | 1.69 | 19.0 | 0.998 | 0.1049 | 14.8 |
| 5 | 1.80 | 19.0 | 0.877 | 0.1251 | 9.8 |
| 6 | 1.90 | 18.9 | 0.701 | 0.0994 | 8.0 |
| 7 | 2.02 | 18.9 | 0.761 | 0.1081 | 8.2 |
| 8 | 2.10 | 18.9 | 0.691 | 0.1321 | 5.9 |
| 9 | 2.18 | 18.9 | 0.715 | 0.1255 | 7.8 |
| 10 | 2.29 | 18.9 | 0.680 | 0.1122 | 6.6 |
| 11 | 2.36 | 18.9 | 0.590 | 0.1287 | 4.3 |
| 12 | 2.43 | 18.9 | 0.630 | 0.1247 | 5.6 |
| 13 | 2.52 | 18.8 | 0.787 | 0.1378 | 7.1 |
| 14 | 2.60 | 18.8 | 0.964 | 0.1314 | 12.3 |
| 15 | 2.69 | 18.8 | 0.599 | 0.1773 | 3.1 |
| 16 | 2.77 | 18.8 | 0.632 | 0.1554 | 3.6 |
| 17 | 2.85 | 18.8 | 0.572 | 0.1483 | 2.9 |
| 18 | 2.94 | 18.7 | 0.613 | 0.1540 | 3.3 |
| 19 | 3.01 | 18.7 | 0.611 | 0.1853 | 2.7 |
| 20 | 3.08 | 18.7 | 0.627 | 0.1826 | 3.0 |
| 21 | 3.15 | 18.7 | 0.672 | 0.1723 | 3.3 |
| 22 | 3.22 | 18.7 | 0.738 | 0.1751 | 4.5 |
| 23 | 3.29 | 18.7 | 0.621 | 0.1687 | 3.3 |
| 24 | 3.36 | 18.6 | 0.537 | 0.1700 | 2.5 |
| 25 | 3.44 | 18.6 | 0.596 | 0.1679 | 2.9 |
| 26 | 3.50 | 18.6 | 0.466 | 0.1747 | 1.7 |
| 27 | 3.56 | 18.6 | 0.436 | 0.2008 | 1.6 |
| 28 | 3.63 | 18.6 | 0.384 | 0.1997 | 0.9 |
| 29 | 3.70 | 18.5 | 0.426 | 0.1801 | 1.3 |
| 30 | 3.76 | 18.5 | 0.416 | 0.2082 | 1.2 |
| 31 | 3.83 | 18.5 | 0.346 | 0.1910 | 0.8 |
| 32 | 3.90 | 18.5 | 0.401 | 0.1973 | 1.2 |
| 33 | 3.98 | 18.5 | 0.321 | 0.1998 | 0.7 |
| 34 | 4.05 | 18.4 | 0.350 | 0.1975 | 0.8 |
| 35 | 4.11 | 18.4 | 0.300 | 0.2014 | 0.6 |
| 36 | 4.19 | 18.4 | 0.301 | 0.2050 | 0.5 |
| 37 | 4.26 | 18.4 | 0.349 | 0.2011 | 0.7 |
| 38 | 4.33 | 18.3 | 0.290 | 0.1974 | 0.5 |
| 39 | 4.41 | 18.3 | 0.341 | 0.2097 | 0.7 |
| 40 | 4.47 | 18.3 | 0.294 | 0.2059 | 0.5 |
| 41 | 4.56 | 18.3 | 0.316 | 0.2089 | 0.6 |
| 42 | 4.63 | 18.2 | 0.298 | 0.2087 | 0.6 |
| 43 | 4.71 | 18.2 | 0.335 | 0.2219 | 0.6 |
| 44 | 4.79 | 18.2 | 0.420 | 0.2305 | 1.0 |
| 45 | 4.88 | 18.2 | 0.377 | 0.2333 | 0.8 |
| 46 | 4.95 | 18.1 | 0.339 | 0.2245 | 0.7 |
| 47 | 5.04 | 18.1 | 0.350 | 0.2327 | 0.6 |
| 48 | 5.13 | 18.1 | 0.323 | 0.2275 | 0.6 |
| 49 | 5.19 | 18.0 | 0.323 | 0.2272 | 0.5 |
| 50 | 5.27 | 18.0 | 0.389 | 0.2506 | 0.7 |
| 51 | 5.35 | 18.0 | 0.336 | 0.2461 | 0.5 |
| 52 | 5.41 | 17.9 | 0.340 | 0.2361 | 0.6 |
| 53 | 5.47 | 17.9 | 0.335 | 0.2452 | 0.6 |
| 54 | 5.55 | 17.9 | 0.354 | 0.2528 | 0.6 |
| 55 | 5.63 | 17.9 | 0.345 | 0.2477 | 0.6 |
| 56 | 5.70 | 17.8 | 0.400 | 0.2520 | 0.7 |
| 57 | 5.77 | 17.8 | 0.291 | 0.2641 | 0.4 |
| 58 | 5.84 | 17.8 | 0.370 | 0.2524 | 0.6 |
| 59 | 5.91 | 17.7 | 0.391 | 0.2473 | 0.8 |
| 60 | 5.97 | 17.7 | 0.384 | 0.2401 | 0.8 |
| 61 | 6.04 | 17.7 | 0.438 | 0.2375 | 1.0 |
| 62 | 6.11 | 17.6 | 0.376 | 0.2556 | 0.7 |
| 63 | 6.19 | 17.6 | 0.386 | 0.2465 | 0.7 |
| 64 | 6.26 | 17.6 | 0.426 | 0.2458 | 0.9 |
| 65 | 6.32 | 17.5 | 0.380 | 0.2411 | 0.7 |
| 66 | 6.41 | 17.5 | 0.395 | 0.2445 | 0.7 |
| 67 | 6.47 | 17.5 | 0.337 | 0.2558 | 0.5 |
| 68 | 6.55 | 17.4 | 0.369 | 0.2564 | 0.6 |
| 69 | 6.64 | 17.4 | 0.416 | 0.2525 | 0.8 |
| 70 | 6.72 | 17.4 | 0.437 | 0.2638 | 0.8 |
| 71 | 6.80 | 17.3 | 0.365 | 0.2682 | 0.6 |
| 72 | 6.89 | 17.3 | 0.426 | 0.2513 | 0.8 |
| 73 | 6.97 | 17.2 | 0.484 | 0.2655 | 1.0 |
| 74 | 7.04 | 17.2 | 0.576 | 0.2623 | 1.4 |
| 75 | 7.13 | 17.2 | 0.470 | 0.2891 | 0.9 |
| 76 | 7.22 | 17.1 | 0.495 | 0.2768 | 1.0 |
| 77 | 7.31 | 17.1 | 0.427 | 0.2871 | 0.7 |
| 78 | 7.41 | 17.0 | 0.426 | 0.2883 | 0.7 |
| 79 | 7.49 | 17.0 | 0.459 | 0.2807 | 0.9 |
| 80 | 7.57 | 16.9 | 0.428 | 0.2909 | 0.7 |
| 81 | 7.67 | 16.9 | 0.484 | 0.3079 | 0.9 |
| 82 | 7.76 | 16.8 | 0.406 | 0.3121 | 0.6 |
| 83 | 7.88 | 16.8 | 0.323 | 0.3023 | 0.4 |
| 84 | 7.96 | 16.7 | 0.318 | 0.3022 | 0.4 |
| 85 | 8.06 | 16.7 | 0.372 | 0.3276 | 0.5 |
| 86 | 8.14 | 16.6 | 0.318 | 0.3245 | 0.4 |
| 87 | 8.20 | 16.6 | 0.286 | 0.3056 | 0.3 |
| 88 | 8.28 | 16.5 | 0.270 | 0.3049 | 0.3 |
| 89 | 8.35 | 16.5 | 0.274 | 0.3090 | 0.3 |
| 90 | 8.41 | 16.5 | 0.240 | 0.3140 | 0.2 |
| 91 | 8.47 | 16.4 | 0.296 | 0.3236 | 0.3 |
| 92 | 8.55 | 16.4 | 0.280 | 0.3261 | 0.3 |
| 93 | 8.61 | 16.3 | 0.237 | 0.3358 | 0.2 |
| 94 | 8.68 | 16.3 | 0.264 | 0.3348 | 0.2 |
| 95 | 8.74 | 16.3 | 0.230 | 0.3312 | 0.2 |
| 96 | 8.81 | 16.2 | 0.274 | 0.3088 | 0.3 |
| 97 | 8.88 | 16.2 | 0.253 | 0.3096 | 0.2 |
| 98 | 8.95 | 16.1 | 0.286 | 0.3121 | 0.3 |
| 99 | 9.06 | 16.1 | 0.248 | 0.2985 | 0.2 |
| 100 | 9.12 | 16.0 | 0.208 | 0.2910 | 0.2 |
| 101 | 9.18 | 16.0 | 0.277 | 0.2909 | 0.3 |
| 102 | 9.26 | 16.0 | 0.234 | 0.2815 | 0.2 |
| 103 | 9.33 | 15.9 | 0.341 | 0.3007 | 0.4 |
| 104 | 9.41 | 15.9 | 0.293 | 0.3152 | 0.3 |
| 105 | 9.50 | 15.8 | 0.217 | 0.3203 | 0.2 |
| 106 | 9.61 | 15.7 | 0.303 | 0.3469 | 0.3 |
| 107 | 9.71 | 15.7 | 0.218 | 0.3482 | 0.1 |
| 108 | 9.79 | 15.6 | 0.237 | 0.3565 | 0.2 |
| 109 | 9.90 | 15.6 | 0.463 | 0.3572 | 0.7 |
| 110 | 10.01 | 15.5 | 0.405 | 0.3826 | 0.5 |
| 111 | 10.14 | 15.4 | 0.445 | 0.4046 | 0.6 |
| 112 | 10.27 | 15.3 | 0.520 | 0.3855 | 0.7 |
| 113 | 10.34 | 15.3 | 0.614 | 0.3944 | 1.0 |
| 114 | 10.48 | 15.2 | 0.564 | 0.3959 | 0.8 |
| 115 | 10.66 | 15.1 | 0.742 | 0.4176 | 1.4 |
| 116 | 10.77 | 15.0 | 0.753 | 0.4188 | 1.4 |
| 117 | 10.96 | 14.9 | 0.980 | 0.4640 | 2.1 |
| 118 | 11.07 | 14.8 | 0.664 | 0.4708 | 1.0 |
| 119 | 11.30 | 14.6 | 0.988 | 0.5369 | 2.0 |
| 120 | 11.62 | 14.4 | 1.321 | 0.5898 | 3.2 |
| 121 | 12.03 | 14.2 | 0.405 | 0.6234 | 0.3 |
| 122 | 12.48 | 13.8 | 0.120 | 0.5133 | 0.0 |
| 123 | 12.64 | 13.7 | 0.236 | 0.5481 | 0.1 |
| 124 | 12.89 | 13.6 | 0.372 | 0.5315 | 0.3 |
| 125 | 13.23 | 13.3 | 0.595 | 0.5423 | 0.6 |
| 126 | 13.56 | 13.1 | 0.257 | 0.4651 | 0.1 |
| 127 | 13.92 | 12.8 | 0.800 | 0.5073 | 1.1 |
| 128 | 14.41 | 12.5 | 0.436 | 0.4616 | 0.4 |
| 129 | 14.51 | 12.4 | 0.262 | 0.4719 | 0.1 |
| 130 | 14.76 | 12.2 | 0.333 | 0.4820 | 0.2 |
| 131 | 14.90 | 12.1 | 0.274 | 0.5044 | 0.1 |
| 132 | 14.98 | 12.1 | 0.264 | 0.4898 | 0.1 |
| 133 | 15.09 | 12.0 | 0.208 | 0.4428 | 0.1 |
| 134 | 15.18 | 11.9 | 0.331 | 0.5024 | 0.2 |
| 135 | 15.26 | 11.9 | 0.380 | 0.5138 | 0.2 |
| 136 | 15.43 | 11.8 | 0.390 | 0.4257 | 0.3 |
| 137 | 15.63 | 11.6 | 0.725 | 0.4704 | 0.9 |
| 138 | 15.81 | 11.5 | 0.691 | 0.4539 | 0.8 |
| 139 | 15.99 | 11.4 | 0.693 | 0.4575 | 0.8 |
| 140 | 16.42 | 11.1 | 1.000 | 0.4755 | 1.9 |
| 141 | 16.74 | 10.8 | 0.343 | 0.3827 | 0.2 |
| 142 | 16.93 | 10.7 | 0.475 | 0.4321 | 0.4 |
| 143 | 17.09 | 10.6 | 0.550 | 0.4395 | 0.5 |
| 144 | 17.34 | 10.4 | 0.492 | 0.4974 | 0.3 |
| 145 | 17.52 | 10.3 | 0.651 | 0.4561 | 0.7 |
| 146 | 17.75 | 10.2 | 0.712 | 0.4222 | 0.8 |
| 147 | 18.01 | 10.0 | 0.574 | 0.4196 | 0.5 |
| 148 | 18.18 | 9.9 | 0.712 | 0.4422 | 0.8 |
| 149 | 18.33 | 9.8 | 0.762 | 0.4617 | 0.8 |
| 150 | 18.53 | 9.6 | 0.879 | 0.4302 | 1.1 |
| 151 | 18.74 | 9.5 | 0.815 | 0.3948 | 1.0 |
| 152 | 19.07 | 9.3 | 0.797 | 0.3583 | 1.3 |
| 153 | 19.30 | 9.1 | 0.550 | 0.3479 | 0.6 |
| 154 | 19.51 | 9.0 | 0.803 | 0.3610 | 1.2 |
| 155 | 19.73 | 8.8 | 0.525 | 0.3534 | 0.4 |
| 156 | 19.92 | 8.7 | 0.521 | 0.4093 | 0.4 |
| 157 | 20.17 | 8.6 | 0.314 | 0.1832 | 0.3 |
| 158 | 20.40 | 8.4 | 0.372 | 0.2020 | 0.4 |
| 159 | 20.50 | 8.3 | 0.319 | 0.2212 | 0.3 |
| 160 | 20.62 | 8.3 | 0.327 | 0.3300 | 0.2 |
| 161 | 20.81 | 8.2 | 0.283 | 0.3237 | 0.2 |
| 162 | 21.10 | 8.0 | 0.482 | 0.2122 | 0.6 |
| 163 | 21.31 | 7.9 | 0.589 | 0.1778 | 1.3 |
| 164 | 21.49 | 7.7 | 0.306 | 0.2093 | 0.2 |
| 165 | 22.02 | 7.4 | 0.486 | 0.1343 | 1.0 |
| 166 | 22.37 | 7.2 | 0.361 | 0.1250 | 0.6 |
| 167 | 23.91 | 6.4 | 0.268 | 0.2297 | 0.1 |
| 168 | 24.09 | 6.3 | 0.368 | 0.2395 | 0.3 |

The heat capacity comes to 2.59 MJ/(m³ K), and the last column to 0.354 W/(m K). The mean mode moves at 0.48 km/s and has a width of 0.28 THz, against a mean spacing between branches of 24.30/168 = 0.14 THz. Weighted by the particle conductivity, the median speed is 1.46 km/s, the median lifetime 1.6 ps and the median mean free path 2.1 nm.

#### The conductivity

Conductivities are in W/(m K). x, y and z are the Cartesian axes in which the conventional cell's unit vectors are a = (1.000, −0.001, −0.001), b = (0.008, 1.000, 0.003), c = (0.365, 0.013, 0.931).

| T (K) | xx | yy | zz | yz | xz | xy | Mean as particles | Mean between branches | Mean in total | Width ÷ frequency, capped at 100%, mean by heat capacity |
| --- | --- | --- | --- | --- | --- | --- | --- | --- | --- | --- |
| 50 | 3.620 | 2.745 | 1.057 | 0.183 | 0.224 | −0.020 | 2.403 | 0.071 | 2.474 | 0.6% |
| 100 | 2.021 | 1.342 | 0.604 | 0.054 | 0.075 | 0.001 | 1.035 | 0.288 | 1.322 | 1.4% |
| 150 | 1.714 | 1.123 | 0.557 | 0.024 | 0.044 | 0.007 | 0.677 | 0.454 | 1.131 | 2.2% |
| 200 | 1.612 | 1.063 | 0.563 | 0.010 | 0.032 | 0.008 | 0.514 | 0.565 | 1.079 | 2.9% |
| 300 | 1.520 | 1.032 | 0.595 | −0.002 | 0.021 | 0.007 | 0.354 | 0.695 | 1.049 | 4.2% |
| 400 | 1.458 | 1.023 | 0.621 | −0.007 | 0.016 | 0.006 | 0.272 | 0.762 | 1.034 | 5.5% |
| 500 | 1.407 | 1.017 | 0.641 | −0.010 | 0.013 | 0.005 | 0.221 | 0.801 | 1.022 | 6.9% |
| 600 | 1.364 | 1.012 | 0.656 | −0.011 | 0.011 | 0.005 | 0.186 | 0.824 | 1.010 | 8.2% |
| 750 | 1.309 | 1.005 | 0.675 | −0.012 | 0.008 | 0.004 | 0.150 | 0.846 | 0.996 | 10.2% |
| 900 | 1.264 | 0.998 | 0.690 | −0.012 | 0.007 | 0.004 | 0.126 | 0.858 | 0.984 | 12.1% |

At 300 K the principal values are 0.594, 1.03 and 1.52, and the terms between branches give 66% of the mean. From 300 to 600 K the mean goes as T to the power −0.05, where particles with a classical heat capacity would give −1. The value at 50 K hangs on few modes, and is the least sure.

With the heat capacity C, the mean conductivity gives the diffusivity κ/C, which sets how fast a change of temperature spreads, and the effusivity √(κC), which sets how much heat a surface takes up.

| T (K) | κ (W/(m K)) | C (MJ/(m³ K)) | Diffusivity (mm²/s) | Effusivity (W √s/(m² K)) |
| --- | --- | --- | --- | --- |
| 100 | 1.32 | 1.24 | 1.06 | 1280 |
| 300 | 1.05 | 2.59 | 0.405 | 1650 |
| 600 | 1.01 | 3.01 | 0.335 | 1750 |

#### Which phonons carry it

| Frequency (THz) | Particle conductivity at 300 K (mW/(m K)) |
| --- | --- |
| 0.00 to 1.22 | 93.8 |
| 1.22 to 2.43 | 112.7 |
| 2.43 to 3.65 | 60.4 |
| 3.65 to 4.86 | 12.7 |
| 4.86 to 6.08 | 10.6 |
| 6.08 to 7.29 | 12.6 |
| 7.29 to 8.51 | 7.3 |
| 8.51 to 9.72 | 3.8 |
| 9.72 to 10.94 | 8.0 |
| 10.94 to 12.15 | 7.9 |
| 12.15 to 13.37 | 1.0 |
| 13.37 to 14.59 | 1.7 |
| 14.59 to 15.80 | 2.8 |
| 15.80 to 17.02 | 3.3 |
| 17.02 to 18.23 | 3.5 |
| 18.23 to 19.45 | 5.2 |
| 19.45 to 20.66 | 2.9 |
| 20.66 to 21.88 | 2.3 |
| 21.88 to 23.09 | 1.6 |
| 23.09 to 24.31 | 0.4 |

| Mean free path up to (nm) | Share of the particle conductivity |
| --- | --- |
| 0.12 | 0.7% |
| 0.24 | 5.3% |
| 0.48 | 19.9% |
| 0.96 | 32.9% |
| 1.9 | 48.5% |
| 3.9 | 64.2% |
| 7.7 | 74.9% |
| 15 | 85.2% |
| 31 | 92.4% |
| 62 | 92.4% |

Walls a distance L apart add a rate of about v/L to each mode. This is the mean conductivity with them, taking the terms between branches as unchanged, beside that of an isotopically pure crystal.

| T (K) | Large crystal | L = 10 nm | L = 30 nm | L = 100 nm | L = 1,000 nm | No isotopes |
| --- | --- | --- | --- | --- | --- | --- |
| 100 | 1.32 | 0.758 | 0.948 | 1.12 | 1.28 | 1.33 |
| 300 | 1.05 | 0.951 | 0.994 | 1.02 | 1.05 | 1.05 |
| 600 | 1.01 | 0.977 | 0.993 | 1.00 | 1.01 | 1.01 |

#### Convergence

At 300 K, as means over directions in W/(m K):

| Run | Wave vectors | Range of the constants (Å) | As particles | Between branches | Total |
| --- | --- | --- | --- | --- | --- |
| Main | 80 | 5.15 | 0.354 | 0.695 | 1.049 |
| Coarser mesh | 36 | 5.15 | 0.312 | 0.684 | 0.996 |
| Coarser mesh and shorter range | 36 | 4.22 | 0.305 | 0.685 | 0.990 |

The bar below also uses the test against r²SCAN+rVV10 that was made for the thermal expansion, in which the potential's harmonic forces were 0.97 times DFT's, and its anharmonic ones 0.99 times.

The runs' differences give an error bar on the mean at 300 K. Where the finer mesh gives more, what a mesh misses is taken to go as its spacing. The particle part goes as the harmonic constants to the power 3.5, over the square of the cubic ones, and the coherence roughly as the root of the harmonic ones. Scaling each set to match DFT's forces gives the last two rows.

| Source | Arithmetic | Change (W/(m K)) |
| --- | --- | --- |
| Mesh, carried on to an endless one | (1.049 − 0.996)/(∛(80/36) − 1) | 0.174 |
| Range of the constants | 0.990 − 0.996 | −0.006 |
| The potential against DFT, in the particle part | 0.354 × (0.99²/0.97^3.5 − 1) | 0.032 |
| The potential against DFT, in the coherence | 0.695 × (1/√0.97 − 1) | 0.011 |

The root of the sum of their squares is 0.177 W/(m K).

A finite mesh misses the longest sound waves, and relaxation times treat collisions that keep the crystal momentum as if they resisted the flow. Both tend to make the value too low, and leaving out four-phonon scattering and defects makes it too high.

### The polymorph's values

| T (K) | Mean over directions (W/(m K)) | Share from coherence between branches | Spread among orderings |
| --- | --- | --- | --- |
| 100 | 1.84 | 16% | 0.13 |
| 200 | 1.34 | 45% | 0.061 |
| 300 | 1.25 | 60% | 0.047 |
| 600 | 1.16 | 78% | 0.035 |
| 900 | 1.12 | 85% | 0.031 |

At 300 K the mean is 1.25 ± 0.24 W/(m K). That bar is the mean's alone, and covers the mesh and the range of the third-order constants, and the potential's difference from DFT. It doesn't cover the harmonic supercell's size, four-phonon scattering, the shift of frequencies with temperature or defects, which may matter more.

At 300 K ordering F2-70 conducts 1.95, 1.01 and 0.969 W/(m K) along its conventional axes a, b and c. Half of its particle part comes from mean free paths under 2.8 nm, and grains of 30 nm would bring the average over the orderings down to 1.16 W/(m K).

The error bar is the weighted mean of the orderings' own, which are 0.254 for ordering F2-70, 0.218 for ordering F2-1 and 0.177 for ordering F2-190. With the force constants interpolated between the supercell's own wave vectors, ordering F2-70 has imaginary modes down to 0.29i THz, which are left out of any sum that meets them. At q = (0, 0, 1/4) in the conventional cell's reciprocal axes, interpolation gives 0.29i THz, and a supercell that holds that wave vector gives 0.59 THz. So that mode is an artefact of the interpolation. The potential has no spins, so magnetic order, its heat capacity and its coupling to the lattice are left out. With the force constants interpolated between the supercell's own wave vectors, ordering F2-1 has imaginary modes down to 0.24i THz, which are left out of any sum that meets them. At q = (0, 0, 1/5) in the conventional cell's reciprocal axes, interpolation gives 0.24i THz, and a supercell that holds that wave vector gives 0.47 THz. So that mode is an artefact of the interpolation. With the force constants interpolated between the supercell's own wave vectors, ordering F2-190 has imaginary modes down to 0.23i THz, which are left out of any sum that meets them. At q = (0, 0, 1/6) in the conventional cell's reciprocal axes, interpolation gives 0.23i THz, and a supercell that holds that wave vector gives 0.34 THz. So that mode is an artefact of the interpolation. In ordering F2-70 41% of the rms force at 600 K isn't harmonic, so its values at that temperature and above are rough. For Sn in ordering F2-1 46% of the rms force isn't harmonic at 600 K, so that element's motion is rough from there. For Fe in ordering F2-190 41% of the rms force isn't harmonic at 300 K, so that element's motion is rough from there. No separate long-range electric term is added to the phonons, so the splitting of longitudinal from transverse optical modes is missing at Γ and rough near it. The values are for a perfect crystal, and assume that the phase survives at each temperature.



## Powder patterns and thermal motion of polymorph F2

DFT here is VASP in r²SCAN+rVV10.

The phonons here are calculated in the learned interatomic potential that was used for the structure search.

A powder pattern is how a laboratory would recognise the phase. The lines' places follow from the cell by Bragg's law, λ = 2d sin θ, and their strengths from the structure factor F = Σ f·exp(−2π² g·U·g)·exp(2πi g·r), summed over the atoms. Here g is the reciprocal vector of length 1/d, r an atom's place, U its tensor of mean square displacements, and f its scattering strength. For X-rays f starts at the atomic number and falls with sin θ/λ, and for neutrons it's a fixed length, which doesn't grow with the atomic number. Both come from standard tables for neutral, natural atoms. The wavelength is set to λ = 1.5406 Å (copper Kα₁) throughout.

Polymorph F2 is an ensemble of orderings. Patterns were simulated for ordering F2-70 (P1, 56 atoms), ordering F2-1 (P1, 56 atoms) and ordering F2-190 (P1, 56 atoms), which stand for 79%, 16% and 5% of its weight at 300 K, each for itself and for any uncalculated orderings that are assigned to it. The drawn pattern is their sum with those weights. Each is a periodic ordering, so disorder within a crystal isn't included.

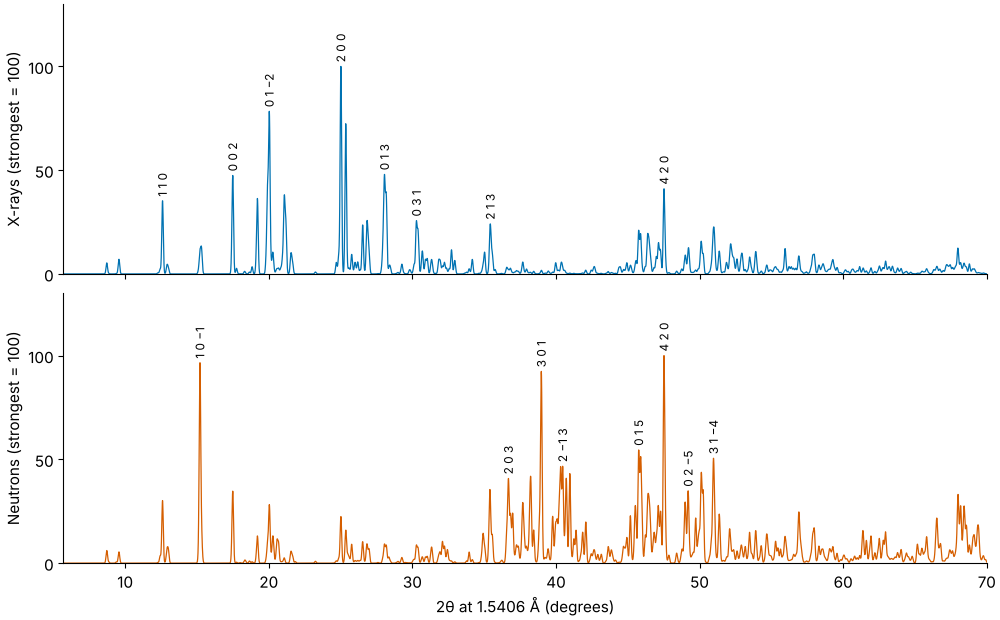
The calculated powder pattern of ordering F2-70, ordering F2-1 and ordering F2-190, added by their weights as separate crystallites, for X-rays (top) and neutrons (bottom). Lines are given a full width of 0.12°, and some strong peaks are labelled, in the conventional cell of ordering F2-70, by the reflection that adds the most at their top.

### Ordering F2-70

DFT's static cell, in P1, has a = 7.630, b = 9.859 and c = 10.098 Å, with α = 89.4°, β = 90.0° and γ = 68.3°. The thermal strain comes from the learned potential's phonons in twelve strained cells. To first order it is the elastic compliance times Σ E·γ/V, where E is a mode's energy with its zero-point part, γ its Grüneisen tensor and V the volume. At 300 K that gives 0.26%, 0.70% and 0.31% along a, b and c. The cell then has a = 7.649, b = 9.928 and c = 10.129 Å, with α = 89.6°, β = 89.9° and γ = 68.4°, which is 1.4% larger in volume. The fractional coordinates are left as DFT's.

#### Thermal motion

An atom of mass m has U = Σ E·e·e*/(m·ω²), averaged over the mesh's wave vectors and summed over the branches, where E is a mode's energy with its zero-point part and e the atom's part of its eigenvector. These come from the learned potential's harmonic phonons, on a mesh of 8×6×6. A finite mesh misses a little of the longest waves' motion. At 300 K the distinct sites have the following, in Å², with B = 8π²U for the mean.

| Element and Wyckoff letter | x | y | z | Least U | Middle | Greatest | Mean U | B |
| --- | --- | --- | --- | --- | --- | --- | --- | --- |
| F a | 0.4308 | 0.0021 | 0.1861 | 0.0069 | 0.0168 | 0.0209 | 0.0149 | 1.18 |
| F a | 0.9532 | 0.4890 | 0.3159 | 0.0066 | 0.0181 | 0.0204 | 0.0150 | 1.19 |
| F a | 0.4295 | 0.8054 | 0.0104 | 0.0068 | 0.0127 | 0.0160 | 0.0118 | 0.93 |
| F a | 0.3836 | 0.2054 | 0.9922 | 0.0075 | 0.0130 | 0.0171 | 0.0126 | 0.99 |
| F a | 0.8983 | 0.4882 | 0.6906 | 0.0065 | 0.0176 | 0.0196 | 0.0146 | 1.15 |
| F a | 0.3869 | 0.0047 | 0.8112 | 0.0070 | 0.0187 | 0.0236 | 0.0164 | 1.30 |
| F a | 0.8999 | 0.6894 | 0.5119 | 0.0068 | 0.0154 | 0.0189 | 0.0137 | 1.08 |
| F a | 0.9401 | 0.2912 | 0.4912 | 0.0067 | 0.0124 | 0.0163 | 0.0118 | 0.93 |
| F a | 0.3095 | 0.2540 | 0.3200 | 0.0113 | 0.0250 | 0.0277 | 0.0213 | 1.68 |
| F a | 0.7702 | 0.3037 | 0.2597 | 0.0074 | 0.0193 | 0.0330 | 0.0199 | 1.57 |
| F a | 0.2714 | 0.7996 | 0.2445 | 0.0072 | 0.0193 | 0.0258 | 0.0174 | 1.38 |
| F a | 0.8016 | 0.7577 | 0.1968 | 0.0114 | 0.0225 | 0.0260 | 0.0200 | 1.58 |
| F a | 0.0193 | 0.2489 | 0.8196 | 0.0099 | 0.0195 | 0.0234 | 0.0176 | 1.39 |
| F a | 0.5477 | 0.2136 | 0.7641 | 0.0076 | 0.0189 | 0.0296 | 0.0187 | 1.48 |
| F a | 0.0612 | 0.7166 | 0.7440 | 0.0083 | 0.0236 | 0.0269 | 0.0196 | 1.55 |
| F a | 0.5196 | 0.7337 | 0.6952 | 0.0113 | 0.0233 | 0.0273 | 0.0206 | 1.63 |
| F a | 0.6366 | 0.0580 | 0.3629 | 0.0052 | 0.0148 | 0.0280 | 0.0160 | 1.26 |
| F a | 0.1299 | 0.5682 | 0.1236 | 0.0055 | 0.0145 | 0.0222 | 0.0141 | 1.11 |
| F a | 0.6965 | 0.4396 | 0.8724 | 0.0059 | 0.0141 | 0.0219 | 0.0140 | 1.10 |
| F a | 0.6285 | 0.5836 | 0.1468 | 0.0058 | 0.0142 | 0.0261 | 0.0154 | 1.21 |
| F a | 0.1823 | 0.4269 | 0.8508 | 0.0062 | 0.0150 | 0.0237 | 0.0150 | 1.18 |
| F a | 0.7052 | 0.9069 | 0.6524 | 0.0071 | 0.0179 | 0.0284 | 0.0178 | 1.40 |
| F a | 0.1373 | 0.0755 | 0.3482 | 0.0054 | 0.0154 | 0.0307 | 0.0172 | 1.35 |
| F a | 0.1856 | 0.9334 | 0.6270 | 0.0068 | 0.0154 | 0.0247 | 0.0156 | 1.23 |
| F a | 0.0770 | 0.8135 | 0.0286 | 0.0078 | 0.0128 | 0.0175 | 0.0127 | 1.00 |
| F a | 0.9395 | 0.9869 | 0.8252 | 0.0080 | 0.0208 | 0.0278 | 0.0189 | 1.49 |
| F a | 0.4489 | 0.4754 | 0.6930 | 0.0074 | 0.0173 | 0.0206 | 0.0151 | 1.19 |
| F a | 0.5878 | 0.2932 | 0.4757 | 0.0064 | 0.0134 | 0.0192 | 0.0130 | 1.03 |
| F a | 0.2436 | 0.6986 | 0.5155 | 0.0064 | 0.0150 | 0.0191 | 0.0135 | 1.07 |
| F a | 0.3817 | 0.5252 | 0.3081 | 0.0067 | 0.0152 | 0.0181 | 0.0134 | 1.05 |
| F a | 0.8848 | 0.0365 | 0.1881 | 0.0077 | 0.0157 | 0.0176 | 0.0137 | 1.08 |
| F a | 0.7427 | 0.1994 | 0.9818 | 0.0088 | 0.0153 | 0.0174 | 0.0138 | 1.09 |
| F a | 0.8519 | 0.0806 | 0.5800 | 0.0078 | 0.0087 | 0.0189 | 0.0118 | 0.93 |
| F a | 0.3687 | 0.1005 | 0.5483 | 0.0077 | 0.0120 | 0.0171 | 0.0123 | 0.97 |
| F a | 0.4776 | 0.8738 | 0.4318 | 0.0097 | 0.0122 | 0.0193 | 0.0137 | 1.08 |
| F a | 0.9697 | 0.9048 | 0.4110 | 0.0078 | 0.0093 | 0.0179 | 0.0117 | 0.92 |
| F a | 0.4702 | 0.4092 | 0.0838 | 0.0079 | 0.0104 | 0.0174 | 0.0119 | 0.94 |
| F a | 0.9645 | 0.3920 | 0.0445 | 0.0072 | 0.0120 | 0.0144 | 0.0112 | 0.88 |
| F a | 0.8542 | 0.6186 | 0.9231 | 0.0088 | 0.0112 | 0.0163 | 0.0121 | 0.96 |
| F a | 0.3572 | 0.5869 | 0.9149 | 0.0079 | 0.0094 | 0.0160 | 0.0111 | 0.88 |
| F a | 0.6919 | 0.9540 | 0.9934 | 0.0071 | 0.0126 | 0.0183 | 0.0127 | 1.00 |
| F a | 0.1985 | 0.4328 | 0.5247 | 0.0064 | 0.0132 | 0.0180 | 0.0125 | 0.99 |
| F a | 0.1306 | 0.0577 | 0.0183 | 0.0071 | 0.0127 | 0.0187 | 0.0128 | 1.01 |
| F a | 0.6445 | 0.5511 | 0.4831 | 0.0065 | 0.0133 | 0.0200 | 0.0133 | 1.05 |
| Mn a | 0.4499 | 0.9096 | 0.6341 | 0.0061 | 0.0076 | 0.0106 | 0.0081 | 0.64 |
| Ti a | 0.9106 | 0.0072 | 0.0000 | 0.0051 | 0.0066 | 0.0082 | 0.0066 | 0.52 |
| Mn a | 0.9399 | 0.4303 | 0.8636 | 0.0053 | 0.0063 | 0.0091 | 0.0069 | 0.54 |
| Ti a | 0.3873 | 0.0669 | 0.3593 | 0.0050 | 0.0069 | 0.0108 | 0.0075 | 0.60 |
| Mn a | 0.8756 | 0.5837 | 0.1323 | 0.0051 | 0.0073 | 0.0106 | 0.0077 | 0.60 |
| Fe a | 0.9226 | 0.4913 | 0.4968 | 0.0052 | 0.0061 | 0.0082 | 0.0065 | 0.51 |
| Fe a | 0.4099 | 0.0044 | 0.9918 | 0.0058 | 0.0064 | 0.0089 | 0.0071 | 0.56 |
| Zr a | 0.8482 | 0.1440 | 0.3813 | 0.0047 | 0.0060 | 0.0073 | 0.0060 | 0.47 |
| Sn a | 0.4737 | 0.3617 | 0.8933 | 0.0051 | 0.0062 | 0.0145 | 0.0086 | 0.68 |
| Sn a | 0.9790 | 0.8528 | 0.6028 | 0.0051 | 0.0059 | 0.0106 | 0.0072 | 0.57 |
| Zr a | 0.3417 | 0.6505 | 0.1154 | 0.0044 | 0.0060 | 0.0070 | 0.0058 | 0.46 |
| Sn a | 0.4174 | 0.4967 | 0.5012 | 0.0047 | 0.0056 | 0.0075 | 0.0059 | 0.47 |

| T (K) | Mean U of F | Mean U of Mn | Mean U of Ti | Mean U of Fe | Mean U of Zr | Mean U of Sn |
| --- | --- | --- | --- | --- | --- | --- |
| 0 | 0.0042 | 0.0016 | 0.0016 | 0.0016 | 0.0012 | 0.0012 |
| 100 | 0.0064 | 0.0030 | 0.0029 | 0.0028 | 0.0023 | 0.0027 |
| 200 | 0.0104 | 0.0052 | 0.0049 | 0.0047 | 0.0040 | 0.0049 |
| 300 | 0.0148 | 0.0075 | 0.0071 | 0.0068 | 0.0059 | 0.0072 |
| 400 | 0.0194 | 0.0099 | 0.0093 | 0.0089 | 0.0078 | 0.0096 |
| 600 | 0.0286 | 0.0147 | 0.0138 | 0.0132 | 0.0116 | 0.0143 |
| 900 | 0.0427 | 0.0220 | 0.0205 | 0.0197 | 0.0173 | 0.0214 |

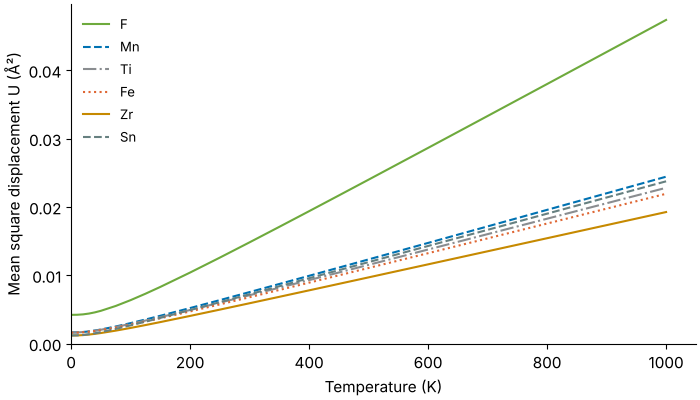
The harmonic mean square displacement along one direction in ordering F2-70, averaged over directions and over each element's atoms. What remains at 0 K is zero-point motion.

#### The strongest X-ray line, worked through

For 2 0 0, d = 3.5565 Å, so 2θ = 25.02° and sin θ/λ = 0.1406 per Å. Each element's sum is over its atoms in the calculated cell of 56, and holds their phases and thermal factors.

| Element | f (electrons) | Sum, real part | Imaginary part |
| --- | --- | --- | --- |
| F | 7.71 | 1.985 | −3.361 |
| Mn | 21.10 | 1.529 | −2.251 |
| Ti | 17.95 | 0.581 | −1.873 |
| Fe | 22.17 | 0.977 | −1.710 |
| Zr | 34.20 | −0.730 | −1.843 |
| Sn | 43.88 | 2.396 | −1.435 |

Adding f times each sum gives |F| = 314.6 electrons. The line's strength is |F|² times the number of equivalent reflections, 2, times the Lorentz and polarisation factor (1 + cos²2θ)/(sin²θ·cos θ) = 39.8. Neutrons have the same form without the factor 1 + cos²2θ.

#### Lines

From 2θ = 3.1° to 70°, 411 distinct reflections reach 1% of the strongest for X-rays or for neutrons. These are the 150 strongest. Reflections that overlap are listed apart.

| h k l | d (Å) | 2θ (°) | Equivalents | X-ray F (electrons) | X-ray strength (strongest = 100) | Neutron F (fm) | Neutron strength (strongest = 100) |
| --- | --- | --- | --- | --- | --- | --- | --- |
| 0 1 0 | 9.2312 | 9.57 | 2 | 31.7 | 7.3 | 9.4 | 4.9 |
| 1 1 0 | 7.0197 | 12.60 | 2 | 93.6 | 36.3 | 28.8 | 27.1 |
| 1 0 −1 | 5.8245 | 15.20 | 2 | 43.5 | 5.3 | 44.0 | 43.6 |
| 1 0 1 | 5.8174 | 15.22 | 2 | 41.2 | 4.8 | 43.6 | 42.7 |
| 1 1 1 | 5.7810 | 15.31 | 2 | 64.4 | 11.6 | 22.7 | 11.4 |
| 0 0 2 | 5.0643 | 17.50 | 2 | 153.7 | 50.1 | 43.5 | 32.3 |
| 0 2 0 | 4.6156 | 19.21 | 2 | 154.7 | 41.9 | 30.4 | 13.1 |
| 0 1 2 | 4.4537 | 19.92 | 2 | 169.3 | 46.6 | 26.5 | 9.3 |
| 0 1 −2 | 4.4266 | 20.04 | 2 | 219.0 | 76.9 | 42.6 | 23.8 |
| −1 1 1 | 4.3742 | 20.29 | 2 | 84.6 | 11.2 | 30.8 | 12.1 |
| 1 2 1 | 4.3127 | 20.58 | 2 | 38.1 | 2.2 | 28.2 | 9.9 |
| 1 2 −1 | 4.2909 | 20.68 | 2 | 42.1 | 2.7 | 25.6 | 8.1 |
| 0 2 1 | 4.2116 | 21.08 | 2 | 169.7 | 41.6 | 15.0 | 2.7 |
| 0 2 −1 | 4.1886 | 21.19 | 2 | 133.2 | 25.4 | 3.0 | 0.1 |
| 1 0 2 | 4.1230 | 21.54 | 2 | 63.8 | 5.6 | 17.1 | 3.3 |
| 2 0 0 | 3.5565 | 25.02 | 2 | 314.6 | 100.0 | 48.0 | 19.7 |
| 2 2 0 | 3.5099 | 25.36 | 2 | 274.2 | 73.8 | 37.2 | 11.5 |
| 1 2 −2 | 3.4538 | 25.77 | 2 | 99.9 | 9.5 | 31.7 | 8.1 |
| 0 2 2 | 3.4237 | 26.00 | 2 | 79.7 | 5.9 | 11.9 | 1.1 |
| 2 0 −1 | 3.3570 | 26.53 | 2 | 133.9 | 16.0 | 30.4 | 7.1 |
| 2 0 1 | 3.3543 | 26.55 | 2 | 93.8 | 7.8 | 12.8 | 1.2 |
| 2 2 1 | 3.3207 | 26.83 | 2 | 153.8 | 20.6 | 31.9 | 7.6 |
| 2 2 −1 | 3.3121 | 26.90 | 2 | 112.2 | 10.9 | 12.9 | 1.2 |
| 1 3 0 | 3.3012 | 26.99 | 2 | 109.1 | 10.3 | 29.5 | 6.4 |
| −1 2 1 | 3.1859 | 27.98 | 2 | 110.8 | 9.8 | 5.8 | 0.2 |
| 0 1 3 | 3.1782 | 28.05 | 2 | 226.2 | 40.6 | 35.8 | 8.8 |
| 1 −2 1 | 3.1748 | 28.08 | 2 | 115.6 | 10.6 | 4.0 | 0.1 |
| 0 1 −3 | 3.1634 | 28.19 | 2 | 221.7 | 38.6 | 33.7 | 7.7 |
| 0 3 1 | 2.9501 | 30.27 | 2 | 196.4 | 26.0 | 36.1 | 7.7 |
| 0 3 −1 | 2.9383 | 30.40 | 2 | 187.0 | 23.4 | 35.2 | 7.3 |
| 2 0 −2 | 2.9123 | 30.67 | 2 | 95.5 | 6.0 | 16.3 | 1.5 |
| 2 0 2 | 2.9087 | 30.71 | 2 | 96.3 | 6.1 | 15.7 | 1.4 |
| 2 2 2 | 2.8905 | 30.91 | 2 | 100.4 | 6.5 | 21.3 | 2.6 |
| 2 2 −2 | 2.8791 | 31.04 | 2 | 101.2 | 6.5 | 22.3 | 2.8 |
| 2 3 1 | 2.8084 | 31.84 | 2 | 103.8 | 6.5 | 22.1 | 2.6 |
| 1 −2 2 | 2.7864 | 32.10 | 2 | 66.4 | 2.6 | 39.5 | 8.3 |
| −1 1 3 | 2.7750 | 32.23 | 2 | 105.6 | 6.6 | 25.7 | 3.5 |
| 0 2 3 | 2.7345 | 32.72 | 2 | 158.0 | 14.2 | 14.5 | 1.1 |
| 0 2 −3 | 2.7156 | 32.96 | 2 | 107.7 | 6.5 | 10.4 | 0.5 |
| 0 3 2 | 2.6382 | 33.95 | 2 | 76.1 | 3.0 | 34.6 | 5.7 |
| 0 3 −2 | 2.6213 | 34.18 | 2 | 123.7 | 7.9 | 18.6 | 1.6 |
| −2 1 2 | 2.5671 | 34.92 | 2 | 93.6 | 4.3 | 55.7 | 14.1 |
| 2 −1 2 | 2.5595 | 35.03 | 2 | 144.2 | 10.2 | 36.4 | 6.0 |
| 2 3 2 | 2.5348 | 35.38 | 2 | 87.0 | 3.6 | 64.8 | 18.6 |
| 2 1 3 | 2.5330 | 35.41 | 2 | 150.7 | 10.9 | 36.7 | 6.0 |
| 0 0 4 | 2.5322 | 35.42 | 2 | 66.8 | 2.1 | 42.5 | 8.0 |
| 2 1 −3 | 2.5289 | 35.47 | 2 | 154.3 | 11.4 | 35.1 | 5.4 |
| 2 3 −2 | 2.5221 | 35.57 | 2 | 134.0 | 8.5 | 48.7 | 10.4 |
| 2 0 −3 | 2.4502 | 36.65 | 2 | 51.2 | 1.2 | 48.6 | 9.9 |
| 2 0 3 | 2.4470 | 36.70 | 2 | 28.1 | 0.4 | 71.5 | 21.3 |
| 0 1 4 | 2.4465 | 36.70 | 2 | 45.3 | 0.9 | 41.7 | 7.2 |
| 2 2 3 | 2.4384 | 36.83 | 2 | 75.6 | 2.5 | 40.6 | 6.8 |
| −1 3 1 | 2.4380 | 36.84 | 2 | 14.2 | 0.1 | 54.5 | 12.2 |
| 2 2 −3 | 2.4281 | 36.99 | 2 | 18.0 | 0.1 | 66.8 | 18.3 |
| 1 4 1 | 2.4122 | 37.25 | 2 | 60.8 | 1.6 | 38.2 | 5.9 |
| 1 4 −1 | 2.4040 | 37.38 | 2 | 58.3 | 1.5 | 43.3 | 7.5 |
| 1 1 4 | 2.3852 | 37.68 | 2 | 21.3 | 0.2 | 39.9 | 6.3 |
| 1 0 4 | 2.3845 | 37.69 | 2 | 107.6 | 4.8 | 59.7 | 14.1 |
| 1 1 −4 | 2.3787 | 37.79 | 2 | 31.3 | 0.4 | 49.8 | 9.8 |
| −2 2 1 | 2.3558 | 38.17 | 2 | 28.5 | 0.3 | 67.0 | 17.4 |
| 2 −2 1 | 2.3508 | 38.26 | 2 | 17.4 | 0.1 | 89.7 | 31.0 |
| 3 3 0 | 2.3399 | 38.44 | 2 | 57.4 | 1.3 | 60.5 | 14.0 |
| 2 4 1 | 2.3164 | 38.85 | 2 | 22.6 | 0.2 | 64.2 | 15.5 |
| 2 4 −1 | 2.3096 | 38.96 | 2 | 26.4 | 0.3 | 89.2 | 29.6 |
| 3 0 −1 | 2.3092 | 38.97 | 2 | 41.2 | 0.7 | 77.7 | 22.5 |
| 3 0 1 | 2.3079 | 38.99 | 2 | 48.5 | 0.9 | 89.7 | 29.9 |
| 0 4 0 | 2.3078 | 39.00 | 2 | 9.1 | 0.0 | 43.8 | 7.2 |
| 0 3 −3 | 2.2661 | 39.74 | 2 | 22.8 | 0.2 | 39.9 | 5.7 |
| 3 1 2 | 2.2651 | 39.76 | 2 | 10.7 | 0.0 | 47.1 | 8.0 |
| 3 1 −2 | 2.2641 | 39.78 | 2 | 17.3 | 0.1 | 43.1 | 6.7 |
| 0 4 1 | 2.2537 | 39.97 | 2 | 93.5 | 3.2 | 50.5 | 9.1 |
| −1 1 4 | 2.2479 | 40.08 | 2 | 6.8 | 0.0 | 66.5 | 15.7 |
| 1 −1 4 | 2.2393 | 40.24 | 2 | 8.2 | 0.0 | 62.6 | 13.8 |
| −2 1 3 | 2.2346 | 40.33 | 2 | 17.5 | 0.1 | 109.9 | 42.3 |
| 2 −1 3 | 2.2271 | 40.47 | 2 | 11.0 | 0.0 | 100.0 | 34.8 |
| 2 3 3 | 2.2141 | 40.72 | 2 | 30.5 | 0.3 | 105.9 | 38.6 |
| 2 3 −3 | 2.2014 | 40.96 | 2 | 33.0 | 0.4 | 102.2 | 35.6 |
| −2 2 2 | 2.1871 | 41.24 | 2 | 32.6 | 0.4 | 60.5 | 12.3 |
| 2 −2 2 | 2.1792 | 41.40 | 2 | 15.9 | 0.1 | 61.8 | 12.7 |
| 2 4 2 | 2.1563 | 41.86 | 2 | 38.8 | 0.5 | 68.4 | 15.3 |
| 2 4 −2 | 2.1454 | 42.08 | 2 | 25.1 | 0.2 | 73.1 | 17.4 |
| −3 1 1 | 2.0729 | 43.63 | 2 | 62.1 | 1.2 | 43.6 | 5.8 |
| 1 4 3 | 2.0053 | 45.18 | 2 | 98.1 | 2.7 | 87.6 | 22.0 |
| 1 4 −3 | 1.9913 | 45.51 | 2 | 94.2 | 2.4 | 87.3 | 21.6 |
| 0 1 5 | 1.9817 | 45.75 | 2 | 288.2 | 22.5 | 133.6 | 50.1 |
| 0 1 −5 | 1.9757 | 45.90 | 2 | 284.2 | 21.8 | 128.4 | 46.0 |
| 1 5 0 | 1.9722 | 45.98 | 2 | 63.3 | 1.1 | 81.3 | 18.4 |
| −2 3 1 | 1.9569 | 46.36 | 2 | 222.9 | 13.1 | 70.0 | 13.4 |
| 2 −3 1 | 1.9529 | 46.46 | 2 | 218.2 | 12.5 | 73.1 | 14.6 |
| 2 4 −3 | 1.9369 | 46.87 | 2 | 14.3 | 0.1 | 53.7 | 7.8 |
| 3 4 2 | 1.9276 | 47.11 | 2 | 40.4 | 0.4 | 60.6 | 9.8 |
| 2 5 1 | 1.9266 | 47.13 | 2 | 219.2 | 12.2 | 64.9 | 11.2 |
| 2 5 −1 | 1.9216 | 47.27 | 2 | 210.5 | 11.2 | 66.4 | 11.7 |
| 3 4 −2 | 1.9203 | 47.30 | 2 | 74.3 | 1.4 | 67.9 | 12.2 |
| 4 2 0 | 1.9120 | 47.52 | 2 | 434.3 | 47.0 | 195.0 | 100.0 |
| 0 2 5 | 1.8599 | 48.93 | 2 | 125.1 | 3.6 | 59.8 | 8.9 |
| −2 3 2 | 1.8575 | 49.00 | 2 | 73.6 | 1.3 | 94.3 | 22.2 |
| −1 4 2 | 1.8569 | 49.02 | 2 | 189.1 | 8.3 | 42.5 | 4.5 |
| 2 −3 2 | 1.8506 | 49.19 | 2 | 45.0 | 0.5 | 73.0 | 13.2 |
| 0 2 −5 | 1.8500 | 49.21 | 2 | 181.4 | 7.6 | 81.7 | 16.6 |
| 2 5 2 | 1.8320 | 49.73 | 2 | 94.3 | 2.0 | 96.2 | 22.5 |
| 2 5 −2 | 1.8234 | 49.98 | 2 | 56.3 | 0.7 | 72.0 | 12.5 |
| 0 5 1 | 1.8186 | 50.12 | 2 | 232.0 | 11.9 | 122.7 | 36.2 |
| 3 5 0 | 1.8162 | 50.19 | 2 | 100.5 | 2.2 | 53.5 | 6.9 |
| 0 5 −1 | 1.8140 | 50.26 | 2 | 217.2 | 10.3 | 116.8 | 32.7 |
| −3 1 3 | 1.7955 | 50.81 | 2 | 97.9 | 2.1 | 51.0 | 6.1 |
| 2 1 5 | 1.7913 | 50.94 | 2 | 247.3 | 13.0 | 67.0 | 10.5 |
| 3 1 4 | 1.7909 | 50.95 | 2 | 57.4 | 0.7 | 75.4 | 13.3 |
| 3 1 −4 | 1.7899 | 50.98 | 2 | 56.9 | 0.7 | 75.6 | 13.3 |
| 2 1 −5 | 1.7889 | 51.01 | 2 | 248.6 | 13.1 | 69.7 | 11.4 |
| −1 3 4 | 1.7876 | 51.05 | 2 | 175.5 | 6.5 | 68.9 | 11.1 |
| 4 0 0 | 1.7782 | 51.34 | 2 | 168.8 | 6.0 | 65.6 | 10.0 |
| 1 −3 4 | 1.7762 | 51.40 | 2 | 181.0 | 6.8 | 74.7 | 12.9 |
| 4 4 0 | 1.7549 | 52.07 | 2 | 118.9 | 2.9 | 73.6 | 12.2 |
| 4 3 −2 | 1.7487 | 52.27 | 2 | 179.8 | 6.5 | 39.5 | 3.5 |
| 2 4 4 | 1.7383 | 52.61 | 2 | 175.5 | 6.1 | 37.8 | 3.2 |
| 2 4 −4 | 1.7269 | 52.98 | 2 | 179.9 | 6.3 | 37.1 | 3.0 |
| 0 4 4 | 1.7119 | 53.48 | 2 | 222.0 | 9.4 | 69.6 | 10.5 |
| 0 4 −4 | 1.6996 | 53.90 | 2 | 231.3 | 10.0 | 74.1 | 11.7 |
| 0 0 6 | 1.6881 | 54.30 | 2 | 92.3 | 1.6 | 61.7 | 8.0 |
| 4 0 −2 | 1.6785 | 54.64 | 2 | 101.2 | 1.9 | 52.8 | 5.8 |
| 4 0 2 | 1.6771 | 54.68 | 2 | 100.0 | 1.8 | 52.0 | 5.6 |
| 4 4 2 | 1.6604 | 55.28 | 2 | 93.4 | 1.5 | 54.4 | 6.1 |
| 2 6 0 | 1.6506 | 55.64 | 2 | 45.7 | 0.4 | 53.3 | 5.8 |
| 4 1 −3 | 1.6420 | 55.96 | 2 | 183.0 | 5.8 | 38.7 | 3.0 |
| 1 1 −6 | 1.6397 | 56.04 | 2 | 87.6 | 1.3 | 53.2 | 5.7 |
| −4 1 1 | 1.6174 | 56.88 | 2 | 174.8 | 5.1 | 76.0 | 11.3 |
| 4 −1 1 | 1.6162 | 56.93 | 2 | 173.1 | 4.9 | 79.6 | 12.4 |
| 3 −3 0 | 1.6130 | 57.05 | 2 | 54.8 | 0.5 | 57.2 | 6.4 |
| 4 5 1 | 1.5919 | 57.88 | 2 | 198.3 | 6.3 | 71.8 | 9.8 |
| 4 5 −1 | 1.5894 | 57.98 | 2 | 190.6 | 5.8 | 74.0 | 10.4 |
| 1 6 2 | 1.5576 | 59.28 | 2 | 171.4 | 4.4 | 61.0 | 6.8 |
| 4 1 −4 | 1.5090 | 61.39 | 2 | 49.2 | 0.3 | 57.4 | 5.7 |
| 2 −4 3 | 1.4969 | 61.94 | 2 | 122.4 | 2.0 | 73.5 | 9.3 |
| 0 3 6 | 1.4846 | 62.51 | 2 | 164.6 | 3.6 | 83.7 | 11.9 |
| 2 6 −3 | 1.4787 | 62.79 | 2 | 130.0 | 2.2 | 74.7 | 9.4 |
| 0 3 −6 | 1.4755 | 62.94 | 2 | 134.6 | 2.4 | 74.3 | 9.3 |
| 3 1 6 | 1.4049 | 66.50 | 2 | 100.9 | 1.2 | 78.7 | 9.6 |
| 3 1 −6 | 1.4042 | 66.54 | 2 | 90.8 | 1.0 | 62.8 | 6.1 |
| 3 −4 1 | 1.3995 | 66.79 | 2 | 61.2 | 0.4 | 60.6 | 5.7 |
| 4 1 5 | 1.3778 | 67.98 | 2 | 206.6 | 4.8 | 90.5 | 12.3 |
| 4 1 −5 | 1.3777 | 67.99 | 2 | 209.2 | 4.9 | 97.5 | 14.3 |
| 4 3 5 | 1.3743 | 68.18 | 2 | 192.1 | 4.1 | 109.2 | 17.9 |
| 4 3 −5 | 1.3702 | 68.42 | 2 | 192.2 | 4.1 | 109.7 | 18.0 |
| 0 5 5 | 1.3695 | 68.45 | 2 | 67.6 | 0.5 | 67.2 | 6.7 |
| 0 4 6 | 1.3672 | 68.58 | 2 | 157.8 | 2.7 | 94.4 | 13.3 |
| 0 5 −5 | 1.3596 | 69.02 | 2 | 70.7 | 0.5 | 63.9 | 6.0 |
| 0 4 −6 | 1.3578 | 69.12 | 2 | 138.0 | 2.1 | 82.2 | 10.0 |
| 2 1 7 | 1.3540 | 69.35 | 2 | 53.0 | 0.3 | 92.2 | 12.5 |
| 2 1 −7 | 1.3526 | 69.43 | 2 | 55.9 | 0.3 | 96.0 | 13.5 |

### Ordering F2-1

DFT's static cell, in P1, has a = 7.613, b = 9.900 and c = 10.136 Å, with α = 89.4°, β = 90.0° and γ = 68.4°. The thermal strain comes from the learned potential's phonons in twelve strained cells. To first order it is the elastic compliance times Σ E·γ/V, where E is a mode's energy with its zero-point part, γ its Grüneisen tensor and V the volume. At 300 K that gives 0.32%, 0.58% and 0.19% along a, b and c. The cell then has a = 7.638, b = 9.957 and c = 10.155 Å, with α = 89.4°, β = 90.0° and γ = 68.5°, which is 1.2% larger in volume. The fractional coordinates are left as DFT's.

#### Thermal motion

An atom of mass m has U = Σ E·e·e*/(m·ω²), averaged over the mesh's wave vectors and summed over the branches, where E is a mode's energy with its zero-point part and e the atom's part of its eigenvector. These come from the learned potential's harmonic phonons, on a mesh of 8×6×6. A finite mesh misses a little of the longest waves' motion. At 300 K the distinct sites have the following, in Å², with B = 8π²U for the mean.

| Element and Wyckoff letter | x | y | z | Least U | Middle | Greatest | Mean U | B |
| --- | --- | --- | --- | --- | --- | --- | --- | --- |
| F a | 0.4424 | 0.9969 | 0.1868 | 0.0071 | 0.0204 | 0.0222 | 0.0166 | 1.31 |
| F a | 0.9488 | 0.4922 | 0.3143 | 0.0069 | 0.0180 | 0.0210 | 0.0153 | 1.21 |
| F a | 0.4304 | 0.8054 | 0.0054 | 0.0079 | 0.0137 | 0.0180 | 0.0132 | 1.04 |
| F a | 0.3835 | 0.2041 | 0.9826 | 0.0071 | 0.0128 | 0.0169 | 0.0123 | 0.97 |
| F a | 0.8976 | 0.4923 | 0.6894 | 0.0068 | 0.0163 | 0.0194 | 0.0142 | 1.12 |
| F a | 0.3999 | 0.9934 | 0.8134 | 0.0068 | 0.0166 | 0.0215 | 0.0150 | 1.18 |
| F a | 0.8929 | 0.6892 | 0.5101 | 0.0067 | 0.0152 | 0.0181 | 0.0133 | 1.05 |
| F a | 0.9347 | 0.2921 | 0.4934 | 0.0068 | 0.0127 | 0.0172 | 0.0122 | 0.97 |
| F a | 0.3146 | 0.2533 | 0.3145 | 0.0117 | 0.0253 | 0.0278 | 0.0216 | 1.71 |
| F a | 0.7596 | 0.3074 | 0.2639 | 0.0076 | 0.0202 | 0.0302 | 0.0194 | 1.53 |
| F a | 0.2845 | 0.7825 | 0.2408 | 0.0082 | 0.0197 | 0.0279 | 0.0186 | 1.47 |
| F a | 0.7980 | 0.7595 | 0.1937 | 0.0113 | 0.0232 | 0.0272 | 0.0206 | 1.62 |
| F a | 0.0219 | 0.2539 | 0.8182 | 0.0100 | 0.0204 | 0.0229 | 0.0177 | 1.40 |
| F a | 0.5604 | 0.2026 | 0.7604 | 0.0074 | 0.0197 | 0.0294 | 0.0188 | 1.49 |
| F a | 0.0428 | 0.7297 | 0.7455 | 0.0083 | 0.0214 | 0.0262 | 0.0186 | 1.47 |
| F a | 0.5303 | 0.7322 | 0.6881 | 0.0107 | 0.0242 | 0.0276 | 0.0209 | 1.65 |
| F a | 0.6432 | 0.0521 | 0.3759 | 0.0060 | 0.0149 | 0.0247 | 0.0152 | 1.20 |
| F a | 0.1299 | 0.5750 | 0.1205 | 0.0063 | 0.0151 | 0.0232 | 0.0148 | 1.17 |
| F a | 0.6981 | 0.4415 | 0.8687 | 0.0054 | 0.0148 | 0.0219 | 0.0140 | 1.11 |
| F a | 0.6287 | 0.5816 | 0.1418 | 0.0070 | 0.0171 | 0.0276 | 0.0172 | 1.36 |
| F a | 0.1820 | 0.4319 | 0.8494 | 0.0056 | 0.0144 | 0.0220 | 0.0140 | 1.11 |
| F a | 0.6982 | 0.9121 | 0.6470 | 0.0062 | 0.0166 | 0.0257 | 0.0161 | 1.27 |
| F a | 0.1305 | 0.0799 | 0.3492 | 0.0061 | 0.0172 | 0.0307 | 0.0180 | 1.42 |
| F a | 0.1974 | 0.9213 | 0.6376 | 0.0060 | 0.0143 | 0.0244 | 0.0149 | 1.18 |
| F a | 0.0729 | 0.8193 | 0.0250 | 0.0086 | 0.0157 | 0.0191 | 0.0144 | 1.14 |
| F a | 0.9397 | 0.9999 | 0.8261 | 0.0073 | 0.0197 | 0.0264 | 0.0178 | 1.41 |
| F a | 0.4459 | 0.4697 | 0.6917 | 0.0070 | 0.0158 | 0.0168 | 0.0132 | 1.04 |
| F a | 0.5934 | 0.2857 | 0.4861 | 0.0065 | 0.0139 | 0.0183 | 0.0129 | 1.02 |
| F a | 0.2461 | 0.6905 | 0.5221 | 0.0062 | 0.0146 | 0.0198 | 0.0136 | 1.07 |
| F a | 0.3786 | 0.5144 | 0.3092 | 0.0079 | 0.0189 | 0.0267 | 0.0178 | 1.41 |
| F a | 0.8776 | 0.0415 | 0.1857 | 0.0071 | 0.0162 | 0.0185 | 0.0139 | 1.10 |
| F a | 0.7356 | 0.2049 | 0.9810 | 0.0077 | 0.0129 | 0.0156 | 0.0120 | 0.95 |
| F a | 0.8717 | 0.0676 | 0.5771 | 0.0072 | 0.0085 | 0.0157 | 0.0105 | 0.83 |
| F a | 0.3550 | 0.1106 | 0.5733 | 0.0092 | 0.0116 | 0.0193 | 0.0134 | 1.06 |
| F a | 0.4624 | 0.8853 | 0.4553 | 0.0075 | 0.0123 | 0.0172 | 0.0124 | 0.98 |
| F a | 0.9823 | 0.8960 | 0.4032 | 0.0083 | 0.0089 | 0.0200 | 0.0124 | 0.98 |
| F a | 0.4628 | 0.4169 | 0.0809 | 0.0080 | 0.0100 | 0.0181 | 0.0120 | 0.95 |
| F a | 0.9662 | 0.3962 | 0.0417 | 0.0075 | 0.0121 | 0.0148 | 0.0115 | 0.91 |
| F a | 0.8525 | 0.6219 | 0.9211 | 0.0094 | 0.0115 | 0.0158 | 0.0122 | 0.97 |
| F a | 0.3551 | 0.5961 | 0.9126 | 0.0083 | 0.0115 | 0.0150 | 0.0116 | 0.91 |
| F a | 0.6928 | 0.9561 | 0.9882 | 0.0075 | 0.0134 | 0.0177 | 0.0129 | 1.02 |
| F a | 0.1934 | 0.4311 | 0.5263 | 0.0065 | 0.0140 | 0.0199 | 0.0135 | 1.06 |
| F a | 0.1310 | 0.0611 | 0.0190 | 0.0070 | 0.0130 | 0.0189 | 0.0130 | 1.03 |
| F a | 0.6402 | 0.5492 | 0.4843 | 0.0067 | 0.0128 | 0.0191 | 0.0128 | 1.01 |
| Ti a | 0.4470 | 0.9174 | 0.6446 | 0.0055 | 0.0068 | 0.0100 | 0.0074 | 0.59 |
| Ti a | 0.9104 | 0.0089 | 0.9987 | 0.0053 | 0.0064 | 0.0083 | 0.0066 | 0.52 |
| Mn a | 0.9403 | 0.4347 | 0.8617 | 0.0048 | 0.0064 | 0.0092 | 0.0068 | 0.54 |
| Mn a | 0.3825 | 0.0759 | 0.3713 | 0.0055 | 0.0077 | 0.0110 | 0.0081 | 0.64 |
| Mn a | 0.8755 | 0.5866 | 0.1304 | 0.0060 | 0.0075 | 0.0106 | 0.0081 | 0.64 |
| Fe a | 0.9190 | 0.4873 | 0.4942 | 0.0052 | 0.0063 | 0.0083 | 0.0066 | 0.52 |
| Fe a | 0.4106 | 0.0036 | 0.0080 | 0.0061 | 0.0066 | 0.0090 | 0.0072 | 0.57 |
| Zr a | 0.8472 | 0.1415 | 0.3772 | 0.0049 | 0.0064 | 0.0069 | 0.0060 | 0.48 |
| Zr a | 0.4798 | 0.3552 | 0.8849 | 0.0048 | 0.0062 | 0.0067 | 0.0059 | 0.47 |
| Sn a | 0.9825 | 0.8449 | 0.5907 | 0.0052 | 0.0059 | 0.0089 | 0.0067 | 0.53 |
| Sn a | 0.3474 | 0.6456 | 0.1032 | 0.0049 | 0.0065 | 0.0172 | 0.0095 | 0.75 |
| Sn a | 0.4177 | 0.4874 | 0.4971 | 0.0046 | 0.0061 | 0.0081 | 0.0063 | 0.50 |

| T (K) | Mean U of F | Mean U of Ti | Mean U of Mn | Mean U of Fe | Mean U of Zr | Mean U of Sn |
| --- | --- | --- | --- | --- | --- | --- |
| 0 | 0.0042 | 0.0016 | 0.0016 | 0.0016 | 0.0012 | 0.0012 |
| 100 | 0.0064 | 0.0029 | 0.0030 | 0.0028 | 0.0023 | 0.0028 |
| 200 | 0.0105 | 0.0049 | 0.0053 | 0.0048 | 0.0041 | 0.0051 |
| 300 | 0.0149 | 0.0070 | 0.0076 | 0.0069 | 0.0060 | 0.0075 |
| 400 | 0.0195 | 0.0092 | 0.0101 | 0.0091 | 0.0079 | 0.0099 |
| 600 | 0.0288 | 0.0137 | 0.0149 | 0.0135 | 0.0118 | 0.0148 |
| 900 | 0.0430 | 0.0204 | 0.0223 | 0.0201 | 0.0176 | 0.0222 |

#### The strongest X-ray line, worked through

For 2 0 0, d = 3.5542 Å, so 2θ = 25.03° and sin θ/λ = 0.1407 per Å. Each element's sum is over its atoms in the calculated cell of 56, and holds their phases and thermal factors.

| Element | f (electrons) | Sum, real part | Imaginary part |
| --- | --- | --- | --- |
| F | 7.71 | 1.944 | −3.354 |
| Ti | 17.95 | 1.205 | −1.507 |
| Mn | 21.10 | 0.825 | −2.650 |
| Fe | 22.16 | 0.947 | −1.731 |
| Zr | 34.20 | 0.621 | −1.181 |
| Sn | 43.88 | 1.138 | −2.000 |

Adding f times each sum gives |F| = 311.7 electrons. The line's strength is |F|² times the number of equivalent reflections, 2, times the Lorentz and polarisation factor (1 + cos²2θ)/(sin²θ·cos θ) = 39.7. Neutrons have the same form without the factor 1 + cos²2θ.

#### Lines

From 2θ = 3.1° to 70°, 427 distinct reflections reach 1% of the strongest for X-rays or for neutrons. These are the 150 strongest. Reflections that overlap are listed apart.

| h k l | d (Å) | 2θ (°) | Equivalents | X-ray F (electrons) | X-ray strength (strongest = 100) | Neutron F (fm) | Neutron strength (strongest = 100) |
| --- | --- | --- | --- | --- | --- | --- | --- |
| 0 1 0 | 9.2671 | 9.54 | 2 | 34.9 | 9.0 | 9.8 | 5.4 |
| 1 1 0 | 7.0132 | 12.61 | 2 | 92.6 | 36.2 | 28.6 | 26.7 |
| 1 0 −1 | 5.8327 | 15.18 | 2 | 43.8 | 5.6 | 44.2 | 44.0 |
| 1 0 1 | 5.8142 | 15.23 | 2 | 44.0 | 5.6 | 44.1 | 43.5 |
| 1 1 1 | 5.7843 | 15.31 | 2 | 67.2 | 12.9 | 22.0 | 10.7 |
| 0 0 2 | 5.0773 | 17.45 | 2 | 162.4 | 57.4 | 44.8 | 34.4 |
| 0 2 0 | 4.6335 | 19.14 | 2 | 147.3 | 39.0 | 30.0 | 12.9 |
| 0 1 2 | 4.4737 | 19.83 | 2 | 170.2 | 48.5 | 26.9 | 9.6 |
| 0 1 −2 | 4.4322 | 20.02 | 2 | 216.4 | 76.8 | 42.7 | 23.9 |
| −1 1 1 | 4.3892 | 20.22 | 2 | 85.6 | 11.8 | 30.2 | 11.8 |
| 1 2 1 | 4.3241 | 20.52 | 2 | 39.5 | 2.4 | 27.0 | 9.1 |
| 1 2 −1 | 4.2940 | 20.67 | 2 | 41.1 | 2.6 | 25.9 | 8.3 |
| 0 2 1 | 4.2332 | 20.97 | 2 | 169.5 | 42.8 | 16.0 | 3.1 |
| 0 2 −1 | 4.1979 | 21.15 | 2 | 135.4 | 26.8 | 2.5 | 0.1 |
| 1 1 −2 | 4.1029 | 21.64 | 2 | 64.5 | 5.8 | 11.9 | 1.6 |
| 2 0 0 | 3.5542 | 25.03 | 2 | 311.7 | 100.0 | 47.8 | 19.4 |
| 2 2 0 | 3.5066 | 25.38 | 2 | 274.2 | 75.2 | 38.3 | 12.1 |
| 1 2 −2 | 3.4564 | 25.75 | 2 | 100.9 | 9.9 | 31.9 | 8.2 |
| 2 0 −1 | 3.3582 | 26.52 | 2 | 136.4 | 16.9 | 30.8 | 7.2 |
| 2 0 1 | 3.3511 | 26.58 | 2 | 92.4 | 7.7 | 13.5 | 1.4 |
| 2 2 1 | 3.3197 | 26.83 | 2 | 152.4 | 20.6 | 30.4 | 6.9 |
| 1 3 0 | 3.3099 | 26.92 | 2 | 115.0 | 11.7 | 30.2 | 6.8 |
| 2 2 −1 | 3.3094 | 26.92 | 2 | 111.0 | 10.9 | 12.5 | 1.2 |
| −1 2 1 | 3.1992 | 27.87 | 2 | 117.1 | 11.3 | 4.0 | 0.1 |
| 0 1 3 | 3.1908 | 27.94 | 2 | 218.7 | 39.0 | 35.0 | 8.4 |
| 1 −2 1 | 3.1808 | 28.03 | 2 | 117.7 | 11.2 | 5.7 | 0.2 |
| 0 1 −3 | 3.1681 | 28.14 | 2 | 215.4 | 37.3 | 32.2 | 7.1 |
| 0 3 1 | 2.9645 | 30.12 | 2 | 196.9 | 26.9 | 36.0 | 7.8 |
| 0 3 −1 | 2.9462 | 30.31 | 2 | 191.5 | 25.1 | 35.7 | 7.5 |
| 2 0 −2 | 2.9164 | 30.63 | 2 | 96.0 | 6.2 | 16.1 | 1.5 |
| 2 0 2 | 2.9071 | 30.73 | 2 | 99.7 | 6.6 | 14.9 | 1.3 |
| 2 2 2 | 2.8922 | 30.89 | 2 | 100.3 | 6.6 | 20.9 | 2.5 |
| 2 2 −2 | 2.8786 | 31.04 | 2 | 103.6 | 7.0 | 22.2 | 2.8 |
| 2 3 1 | 2.8114 | 31.80 | 2 | 105.4 | 6.9 | 24.4 | 3.2 |
| 2 3 −1 | 2.8000 | 31.94 | 2 | 96.9 | 5.7 | 21.4 | 2.5 |
| 1 −2 2 | 2.7897 | 32.06 | 2 | 62.9 | 2.4 | 38.6 | 7.9 |
| −1 1 3 | 2.7861 | 32.10 | 2 | 107.4 | 7.0 | 25.6 | 3.5 |
| 0 2 3 | 2.7478 | 32.56 | 2 | 162.0 | 15.4 | 7.5 | 0.3 |
| 0 2 −3 | 2.7189 | 32.92 | 2 | 111.3 | 7.1 | 10.8 | 0.6 |
| 0 3 2 | 2.6521 | 33.77 | 2 | 72.1 | 2.8 | 34.2 | 5.6 |
| 0 3 −2 | 2.6261 | 34.11 | 2 | 116.5 | 7.2 | 20.2 | 1.9 |
| −2 1 2 | 2.5738 | 34.83 | 2 | 91.2 | 4.2 | 56.6 | 14.6 |
| 2 −1 2 | 2.5595 | 35.03 | 2 | 140.8 | 9.9 | 38.1 | 6.5 |
| 2 3 2 | 2.5392 | 35.32 | 2 | 83.6 | 3.4 | 64.9 | 18.7 |
| 0 0 4 | 2.5387 | 35.33 | 2 | 74.2 | 2.7 | 43.0 | 8.2 |
| 2 1 3 | 2.5340 | 35.39 | 2 | 146.5 | 10.5 | 35.3 | 5.5 |
| 2 1 −3 | 2.5317 | 35.43 | 2 | 146.9 | 10.6 | 35.3 | 5.5 |
| 2 3 −2 | 2.5224 | 35.56 | 2 | 133.3 | 8.6 | 47.5 | 9.9 |
| 0 1 4 | 2.4554 | 36.57 | 2 | 29.2 | 0.4 | 41.4 | 7.2 |
| 2 0 −3 | 2.4553 | 36.57 | 2 | 56.6 | 1.5 | 47.9 | 9.6 |
| −1 3 1 | 2.4485 | 36.67 | 2 | 4.9 | 0.0 | 50.7 | 10.7 |
| 2 0 3 | 2.4470 | 36.70 | 2 | 14.8 | 0.1 | 70.8 | 20.8 |
| 2 2 3 | 2.4415 | 36.78 | 2 | 80.1 | 2.9 | 42.3 | 7.4 |
| 2 2 −3 | 2.4293 | 36.97 | 2 | 15.0 | 0.1 | 65.8 | 17.7 |
| 1 4 −1 | 2.4096 | 37.29 | 2 | 54.0 | 1.3 | 44.6 | 8.0 |
| 1 1 4 | 2.3909 | 37.59 | 2 | 39.0 | 0.7 | 40.9 | 6.6 |
| 1 0 4 | 2.3882 | 37.63 | 2 | 105.0 | 4.7 | 58.9 | 13.7 |
| 1 1 −4 | 2.3833 | 37.71 | 2 | 39.3 | 0.7 | 46.4 | 8.5 |
| 1 3 3 | 2.3788 | 37.79 | 2 | 70.7 | 2.1 | 41.4 | 6.7 |
| −2 2 1 | 2.3623 | 38.06 | 2 | 24.2 | 0.2 | 66.8 | 17.3 |
| 2 −2 1 | 2.3537 | 38.21 | 2 | 26.1 | 0.3 | 91.1 | 32.0 |
| 3 3 0 | 2.3377 | 38.48 | 2 | 50.0 | 1.0 | 58.1 | 12.8 |
| 2 4 1 | 2.3213 | 38.76 | 2 | 15.4 | 0.1 | 66.7 | 16.7 |
| 0 4 0 | 2.3168 | 38.84 | 2 | 5.1 | 0.0 | 44.3 | 7.4 |
| 2 4 −1 | 2.3119 | 38.92 | 2 | 32.8 | 0.4 | 93.3 | 32.5 |
| 3 0 −1 | 2.3092 | 38.97 | 2 | 37.7 | 0.6 | 80.9 | 24.3 |
| 3 0 1 | 2.3058 | 39.03 | 2 | 49.8 | 1.0 | 89.1 | 29.5 |
| 0 3 −3 | 2.2692 | 39.69 | 2 | 26.0 | 0.3 | 40.0 | 5.8 |
| 0 4 1 | 2.2642 | 39.78 | 2 | 88.4 | 3.0 | 46.7 | 7.8 |
| 3 1 −2 | 2.2637 | 39.79 | 2 | 20.8 | 0.2 | 44.1 | 7.0 |
| 3 1 2 | 2.2626 | 39.81 | 2 | 25.9 | 0.3 | 46.3 | 7.7 |
| −1 1 4 | 2.2566 | 39.92 | 2 | 11.5 | 0.0 | 66.1 | 15.6 |
| 1 −1 4 | 2.2416 | 40.20 | 2 | 2.0 | 0.0 | 63.6 | 14.2 |
| −2 1 3 | 2.2416 | 40.20 | 2 | 20.0 | 0.1 | 107.7 | 40.8 |
| 2 −1 3 | 2.2274 | 40.47 | 2 | 20.4 | 0.2 | 103.2 | 37.0 |
| 2 3 3 | 2.2191 | 40.62 | 2 | 32.8 | 0.4 | 104.6 | 37.8 |
| 2 3 −3 | 2.2023 | 40.95 | 2 | 28.0 | 0.3 | 101.4 | 35.0 |
| −2 2 2 | 2.1946 | 41.10 | 2 | 39.9 | 0.6 | 60.8 | 12.5 |
| 2 −2 2 | 2.1808 | 41.37 | 2 | 15.9 | 0.1 | 61.9 | 12.8 |
| 2 4 2 | 2.1621 | 41.74 | 2 | 49.0 | 0.8 | 68.8 | 15.5 |
| 2 4 −2 | 2.1470 | 42.05 | 2 | 27.1 | 0.2 | 72.7 | 17.1 |
| −3 1 1 | 2.0750 | 43.58 | 2 | 58.9 | 1.1 | 45.2 | 6.2 |
| 1 4 3 | 2.0145 | 44.96 | 2 | 87.0 | 2.2 | 87.5 | 22.1 |
| 1 4 −3 | 1.9940 | 45.45 | 2 | 93.1 | 2.4 | 85.6 | 20.8 |
| 0 1 5 | 1.9885 | 45.58 | 2 | 281.2 | 22.1 | 133.7 | 50.4 |
| 0 1 −5 | 1.9793 | 45.81 | 2 | 288.8 | 23.0 | 128.1 | 45.9 |
| 1 5 0 | 1.9788 | 45.82 | 2 | 57.4 | 0.9 | 80.5 | 18.1 |
| −2 3 1 | 1.9635 | 46.20 | 2 | 219.6 | 13.1 | 72.5 | 14.5 |
| 2 −3 1 | 1.9568 | 46.37 | 2 | 212.7 | 12.2 | 71.1 | 13.8 |
| 1 1 5 | 1.9534 | 46.45 | 2 | 83.3 | 1.9 | 48.2 | 6.4 |
| 2 4 −3 | 1.9383 | 46.83 | 2 | 5.2 | 0.0 | 50.8 | 6.9 |
| 2 5 1 | 1.9319 | 47.00 | 2 | 211.6 | 11.7 | 66.7 | 11.9 |
| 3 4 2 | 1.9293 | 47.06 | 2 | 35.6 | 0.3 | 59.6 | 9.5 |
| 2 5 −1 | 1.9248 | 47.18 | 2 | 205.9 | 10.9 | 65.6 | 11.5 |
| 3 4 −2 | 1.9199 | 47.31 | 2 | 71.2 | 1.3 | 65.8 | 11.5 |
| 4 2 0 | 1.9090 | 47.59 | 2 | 434.8 | 47.8 | 195.4 | 100.0 |
| 0 2 5 | 1.8677 | 48.71 | 2 | 111.6 | 3.0 | 55.5 | 7.7 |
| −1 4 2 | 1.8659 | 48.77 | 2 | 193.7 | 9.0 | 42.8 | 4.6 |
| −2 3 2 | 1.8647 | 48.80 | 2 | 89.6 | 1.9 | 92.4 | 21.5 |
| 2 −3 2 | 1.8533 | 49.12 | 2 | 40.8 | 0.4 | 74.5 | 13.8 |
| 0 2 −5 | 1.8526 | 49.14 | 2 | 162.8 | 6.2 | 74.3 | 13.7 |
| 2 5 2 | 1.8379 | 49.56 | 2 | 104.4 | 2.5 | 92.5 | 20.9 |
| 0 5 1 | 1.8269 | 49.88 | 2 | 216.9 | 10.7 | 120.4 | 35.1 |
| 2 5 −2 | 1.8257 | 49.91 | 2 | 53.5 | 0.7 | 71.4 | 12.3 |
| 0 5 −1 | 1.8197 | 50.09 | 2 | 207.0 | 9.7 | 113.2 | 30.8 |
| 3 5 0 | 1.8177 | 50.15 | 2 | 100.8 | 2.3 | 52.5 | 6.6 |
| −3 1 3 | 1.7996 | 50.69 | 2 | 93.0 | 1.9 | 54.6 | 7.0 |
| −1 3 4 | 1.7965 | 50.78 | 2 | 168.8 | 6.2 | 68.0 | 10.9 |
| 2 1 5 | 1.7937 | 50.86 | 2 | 245.9 | 13.2 | 65.3 | 10.0 |
| 2 1 −5 | 1.7924 | 50.91 | 2 | 247.9 | 13.4 | 66.1 | 10.2 |
| 3 1 −4 | 1.7919 | 50.92 | 2 | 59.7 | 0.8 | 74.3 | 12.9 |
| 3 1 4 | 1.7909 | 50.95 | 2 | 60.7 | 0.8 | 75.3 | 13.2 |
| 1 −3 4 | 1.7782 | 51.34 | 2 | 175.3 | 6.5 | 69.8 | 11.2 |
| 4 0 0 | 1.7771 | 51.37 | 2 | 163.1 | 5.7 | 66.5 | 10.2 |
| 4 4 0 | 1.7533 | 52.12 | 2 | 113.2 | 2.6 | 69.7 | 10.9 |
| 4 3 −2 | 1.7470 | 52.33 | 2 | 176.4 | 6.3 | 40.0 | 3.6 |
| 2 4 4 | 1.7440 | 52.42 | 2 | 170.4 | 5.9 | 34.5 | 2.7 |
| 2 4 −4 | 1.7282 | 52.94 | 2 | 169.7 | 5.7 | 35.4 | 2.7 |
| 0 4 4 | 1.7208 | 53.18 | 2 | 209.8 | 8.6 | 66.6 | 9.7 |
| 0 4 −4 | 1.7019 | 53.82 | 2 | 225.6 | 9.7 | 76.3 | 12.4 |
| 0 0 6 | 1.6924 | 54.15 | 2 | 90.4 | 1.5 | 63.9 | 8.6 |
| 4 0 −2 | 1.6791 | 54.61 | 2 | 97.2 | 1.8 | 54.8 | 6.3 |
| 4 0 2 | 1.6756 | 54.74 | 2 | 102.5 | 1.9 | 54.8 | 6.2 |
| 4 4 2 | 1.6599 | 55.30 | 2 | 90.9 | 1.5 | 54.1 | 6.0 |
| 2 6 0 | 1.6549 | 55.48 | 2 | 54.6 | 0.5 | 55.3 | 6.2 |
| 4 4 −2 | 1.6547 | 55.49 | 2 | 94.7 | 1.6 | 53.1 | 5.7 |
| −4 1 1 | 1.6184 | 56.84 | 2 | 178.3 | 5.4 | 75.5 | 11.2 |
| 3 −3 0 | 1.6162 | 56.93 | 2 | 48.6 | 0.4 | 55.1 | 5.9 |
| 4 −1 1 | 1.6158 | 56.94 | 2 | 176.5 | 5.2 | 78.7 | 12.1 |
| 4 5 1 | 1.5920 | 57.88 | 2 | 195.6 | 6.2 | 72.2 | 9.9 |
| 4 5 −1 | 1.5887 | 58.01 | 2 | 192.3 | 6.0 | 74.0 | 10.4 |
| 1 6 2 | 1.5646 | 58.99 | 2 | 163.3 | 4.1 | 55.4 | 5.7 |
| −2 4 3 | 1.5107 | 61.32 | 2 | 92.0 | 1.2 | 58.8 | 6.0 |
| 2 −4 3 | 1.4991 | 61.84 | 2 | 125.5 | 2.2 | 72.0 | 8.9 |
| 0 3 6 | 1.4912 | 62.20 | 2 | 159.4 | 3.5 | 83.9 | 12.0 |
| 2 6 −3 | 1.4808 | 62.69 | 2 | 132.5 | 2.4 | 75.4 | 9.6 |
| 0 3 −6 | 1.4774 | 62.85 | 2 | 126.0 | 2.1 | 72.2 | 8.8 |
| 3 1 −6 | 1.4068 | 66.40 | 2 | 96.4 | 1.1 | 69.0 | 7.4 |
| 3 1 6 | 1.4060 | 66.44 | 2 | 107.7 | 1.4 | 81.5 | 10.3 |
| 3 −4 1 | 1.4022 | 66.64 | 2 | 69.9 | 0.6 | 61.9 | 5.9 |
| 4 1 −5 | 1.3793 | 67.90 | 2 | 203.0 | 4.7 | 95.8 | 13.8 |
| 4 1 5 | 1.3775 | 68.00 | 2 | 212.8 | 5.2 | 95.2 | 13.6 |
| 0 5 5 | 1.3766 | 68.05 | 2 | 75.3 | 0.6 | 64.8 | 6.3 |
| 4 3 5 | 1.3749 | 68.15 | 2 | 183.3 | 3.8 | 107.2 | 17.2 |
| 0 4 6 | 1.3739 | 68.20 | 2 | 153.2 | 2.7 | 89.1 | 11.9 |
| 4 3 −5 | 1.3706 | 68.39 | 2 | 197.2 | 4.4 | 109.0 | 17.7 |
| 0 5 −5 | 1.3615 | 68.91 | 2 | 70.3 | 0.5 | 64.9 | 6.2 |
| 0 4 −6 | 1.3595 | 69.03 | 2 | 146.2 | 2.4 | 83.6 | 10.3 |
| 2 1 7 | 1.3565 | 69.20 | 2 | 68.8 | 0.5 | 93.8 | 12.9 |
| 2 1 −7 | 1.3557 | 69.25 | 2 | 71.3 | 0.6 | 95.6 | 13.4 |

### Ordering F2-190

DFT's static cell, in P1, has a = 7.710, b = 9.937 and c = 9.993 Å, with α = 89.3°, β = 68.1° and γ = 89.5°. The thermal strain comes from the learned potential's phonons in twelve strained cells. To first order it is the elastic compliance times Σ E·γ/V, where E is a mode's energy with its zero-point part, γ its Grüneisen tensor and V the volume. At 300 K that gives 0.26%, 0.47% and 1.11% along a, b and c. The cell then has a = 7.730, b = 9.984 and c = 10.103 Å, with α = 89.6°, β = 68.7° and γ = 89.5°, which is 2.2% larger in volume. The fractional coordinates are left as DFT's.

#### Thermal motion

An atom of mass m has U = Σ E·e·e*/(m·ω²), averaged over the mesh's wave vectors and summed over the branches, where E is a mode's energy with its zero-point part and e the atom's part of its eigenvector. These come from the learned potential's harmonic phonons, on a mesh of 8×6×6. A finite mesh misses a little of the longest waves' motion. At 300 K the distinct sites have the following, in Å², with B = 8π²U for the mean.

| Element and Wyckoff letter | x | y | z | Least U | Middle | Greatest | Mean U | B |
| --- | --- | --- | --- | --- | --- | --- | --- | --- |
| F a | 0.5749 | 0.1929 | 0.0009 | 0.0074 | 0.0185 | 0.0206 | 0.0155 | 1.22 |
| F a | 0.5679 | 0.3073 | 0.4981 | 0.0068 | 0.0180 | 0.0264 | 0.0171 | 1.35 |
| F a | 0.7562 | 0.0146 | 0.8050 | 0.0093 | 0.0125 | 0.0159 | 0.0126 | 0.99 |
| F a | 0.4399 | 0.9915 | 0.1770 | 0.0099 | 0.0186 | 0.0212 | 0.0166 | 1.31 |
| F a | 0.5992 | 0.7062 | 0.5114 | 0.0065 | 0.0169 | 0.0204 | 0.0146 | 1.15 |
| F a | 0.6103 | 0.8046 | 0.9910 | 0.0070 | 0.0162 | 0.0192 | 0.0142 | 1.12 |
| F a | 0.4116 | 0.5116 | 0.7004 | 0.0073 | 0.0129 | 0.0161 | 0.0121 | 0.96 |
| F a | 0.7553 | 0.5129 | 0.2981 | 0.0083 | 0.0221 | 0.0267 | 0.0190 | 1.50 |
| F a | 0.4634 | 0.3116 | 0.2743 | 0.0117 | 0.0277 | 0.0306 | 0.0233 | 1.84 |
| F a | 0.9414 | 0.2782 | 0.2715 | 0.0098 | 0.0210 | 0.0257 | 0.0188 | 1.49 |
| F a | 0.9266 | 0.2448 | 0.8003 | 0.0079 | 0.0195 | 0.0289 | 0.0188 | 1.48 |
| F a | 0.4442 | 0.2032 | 0.7818 | 0.0132 | 0.0266 | 0.0324 | 0.0241 | 1.90 |
| F a | 0.7173 | 0.8048 | 0.2417 | 0.0122 | 0.0223 | 0.0298 | 0.0214 | 1.69 |
| F a | 0.2449 | 0.7613 | 0.2150 | 0.0096 | 0.0210 | 0.0353 | 0.0220 | 1.74 |
| F a | 0.2462 | 0.7453 | 0.7084 | 0.0074 | 0.0197 | 0.0267 | 0.0180 | 1.42 |
| F a | 0.7084 | 0.6887 | 0.7484 | 0.0102 | 0.0207 | 0.0229 | 0.0179 | 1.42 |
| F a | 0.2928 | 0.3676 | 0.0838 | 0.0059 | 0.0163 | 0.0210 | 0.0144 | 1.14 |
| F a | 0.2983 | 0.1351 | 0.5745 | 0.0057 | 0.0156 | 0.0219 | 0.0144 | 1.14 |
| F a | 0.8563 | 0.8751 | 0.4334 | 0.0052 | 0.0181 | 0.0286 | 0.0173 | 1.37 |
| F a | 0.7953 | 0.1424 | 0.5694 | 0.0057 | 0.0157 | 0.0210 | 0.0141 | 1.12 |
| F a | 0.3743 | 0.8572 | 0.4246 | 0.0053 | 0.0203 | 0.0256 | 0.0171 | 1.35 |
| F a | 0.3816 | 0.6422 | 0.9292 | 0.0057 | 0.0147 | 0.0186 | 0.0130 | 1.03 |
| F a | 0.8150 | 0.3596 | 0.0722 | 0.0059 | 0.0163 | 0.0207 | 0.0143 | 1.13 |
| F a | 0.8607 | 0.6233 | 0.9270 | 0.0056 | 0.0149 | 0.0199 | 0.0135 | 1.06 |
| F a | 0.1099 | 0.0189 | 0.7992 | 0.0070 | 0.0152 | 0.0180 | 0.0134 | 1.06 |
| F a | 0.0738 | 0.7925 | 0.9777 | 0.0061 | 0.0166 | 0.0171 | 0.0133 | 1.05 |
| F a | 0.0665 | 0.6932 | 0.4830 | 0.0072 | 0.0181 | 0.0226 | 0.0160 | 1.26 |
| F a | 0.1099 | 0.4847 | 0.3196 | 0.0084 | 0.0183 | 0.0236 | 0.0168 | 1.32 |
| F a | 0.0687 | 0.5242 | 0.6914 | 0.0074 | 0.0138 | 0.0173 | 0.0128 | 1.01 |
| F a | 0.0818 | 0.3102 | 0.5288 | 0.0072 | 0.0181 | 0.0184 | 0.0145 | 1.15 |
| F a | 0.1035 | 0.1874 | 0.0226 | 0.0061 | 0.0191 | 0.0213 | 0.0155 | 1.22 |
| F a | 0.0581 | 0.9715 | 0.2015 | 0.0084 | 0.0212 | 0.0236 | 0.0177 | 1.40 |
| F a | 0.0494 | 0.5576 | 0.0870 | 0.0071 | 0.0103 | 0.0132 | 0.0102 | 0.80 |
| F a | 0.5358 | 0.5617 | 0.1120 | 0.0088 | 0.0107 | 0.0145 | 0.0113 | 0.90 |
| F a | 0.6349 | 0.4549 | 0.8831 | 0.0072 | 0.0141 | 0.0157 | 0.0124 | 0.98 |
| F a | 0.1444 | 0.4037 | 0.8961 | 0.0073 | 0.0098 | 0.0169 | 0.0113 | 0.89 |
| F a | 0.1403 | 0.0727 | 0.3994 | 0.0077 | 0.0114 | 0.0163 | 0.0118 | 0.93 |
| F a | 0.6379 | 0.0552 | 0.3731 | 0.0076 | 0.0177 | 0.0200 | 0.0151 | 1.19 |
| F a | 0.5276 | 0.9462 | 0.6122 | 0.0085 | 0.0126 | 0.0166 | 0.0126 | 0.99 |
| F a | 0.0355 | 0.9183 | 0.5947 | 0.0078 | 0.0102 | 0.0175 | 0.0118 | 0.94 |
| F a | 0.3639 | 0.9702 | 0.9340 | 0.0072 | 0.0172 | 0.0193 | 0.0146 | 1.15 |
| F a | 0.3703 | 0.5340 | 0.4437 | 0.0072 | 0.0161 | 0.0247 | 0.0160 | 1.27 |
| F a | 0.8196 | 0.0109 | 0.0564 | 0.0074 | 0.0158 | 0.0214 | 0.0149 | 1.17 |
| F a | 0.7928 | 0.4825 | 0.5668 | 0.0073 | 0.0168 | 0.0209 | 0.0150 | 1.19 |
| Ti a | 0.6224 | 0.8774 | 0.4117 | 0.0053 | 0.0071 | 0.0122 | 0.0082 | 0.65 |
| Ti a | 0.0377 | 0.3710 | 0.1120 | 0.0053 | 0.0060 | 0.0112 | 0.0075 | 0.59 |
| Mn a | 0.6227 | 0.6323 | 0.9243 | 0.0049 | 0.0063 | 0.0094 | 0.0069 | 0.54 |
| Mn a | 0.5927 | 0.0018 | 0.9937 | 0.0061 | 0.0062 | 0.0095 | 0.0073 | 0.57 |
| Mn a | 0.0849 | 0.5012 | 0.5001 | 0.0056 | 0.0065 | 0.0088 | 0.0070 | 0.55 |
| Fe a | 0.5483 | 0.3626 | 0.0921 | 0.0062 | 0.0069 | 0.0115 | 0.0082 | 0.65 |
| Fe a | 0.5303 | 0.1400 | 0.6049 | 0.0056 | 0.0074 | 0.0131 | 0.0087 | 0.69 |
| Zr a | 0.1581 | 0.6077 | 0.8505 | 0.0048 | 0.0058 | 0.0072 | 0.0059 | 0.47 |
| Zr a | 0.0114 | 0.1250 | 0.6424 | 0.0046 | 0.0060 | 0.0082 | 0.0063 | 0.49 |
| Sn a | 0.0917 | 0.9897 | 0.9984 | 0.0050 | 0.0055 | 0.0080 | 0.0062 | 0.49 |
| Sn a | 0.5895 | 0.5049 | 0.4956 | 0.0052 | 0.0063 | 0.0092 | 0.0069 | 0.54 |
| Sn a | 0.1388 | 0.8758 | 0.3755 | 0.0049 | 0.0058 | 0.0133 | 0.0080 | 0.63 |

| T (K) | Mean U of F | Mean U of Ti | Mean U of Mn | Mean U of Fe | Mean U of Zr | Mean U of Sn |
| --- | --- | --- | --- | --- | --- | --- |
| 0 | 0.0043 | 0.0017 | 0.0016 | 0.0018 | 0.0012 | 0.0012 |
| 100 | 0.0066 | 0.0032 | 0.0028 | 0.0033 | 0.0024 | 0.0026 |
| 200 | 0.0108 | 0.0054 | 0.0049 | 0.0058 | 0.0042 | 0.0048 |
| 300 | 0.0155 | 0.0079 | 0.0070 | 0.0084 | 0.0061 | 0.0070 |
| 400 | 0.0203 | 0.0103 | 0.0092 | 0.0111 | 0.0080 | 0.0093 |
| 600 | 0.0300 | 0.0153 | 0.0137 | 0.0165 | 0.0120 | 0.0138 |
| 900 | 0.0446 | 0.0229 | 0.0205 | 0.0247 | 0.0179 | 0.0207 |

#### The strongest X-ray line, worked through

For 2 0 0, d = 3.6011 Å, so 2θ = 24.70° and sin θ/λ = 0.1388 per Å. Each element's sum is over its atoms in the calculated cell of 56, and holds their phases and thermal factors.

| Element | f (electrons) | Sum, real part | Imaginary part |
| --- | --- | --- | --- |
| F | 7.74 | 1.460 | 2.893 |
| Ti | 18.01 | 0.914 | 1.442 |
| Mn | 21.16 | 0.897 | 2.767 |
| Fe | 22.23 | 1.731 | 0.932 |
| Zr | 34.29 | 0.581 | 1.049 |
| Sn | 43.99 | 0.660 | 2.775 |

Adding f times each sum gives |F| = 315.7 electrons. The line's strength is |F|² times the number of equivalent reflections, 2, times the Lorentz and polarisation factor (1 + cos²2θ)/(sin²θ·cos θ) = 40.8. Neutrons have the same form without the factor 1 + cos²2θ.

#### Lines

From 2θ = 3.1° to 70°, 447 distinct reflections reach 1% of the strongest for X-rays or for neutrons. These are the 150 strongest. Reflections that overlap are listed apart.

| h k l | d (Å) | 2θ (°) | Equivalents | X-ray F (electrons) | X-ray strength (strongest = 100) | Neutron F (fm) | Neutron strength (strongest = 100) |
| --- | --- | --- | --- | --- | --- | --- | --- |
| 0 1 0 | 9.9837 | 8.85 | 2 | 22.4 | 4.1 | 11.6 | 8.0 |
| 0 0 1 | 9.4133 | 9.39 | 2 | 21.8 | 3.5 | 12.6 | 8.5 |
| 1 0 0 | 7.2022 | 12.28 | 2 | 49.0 | 10.2 | 12.7 | 5.1 |
| 1 0 1 | 7.0977 | 12.46 | 2 | 22.5 | 2.1 | 13.7 | 5.7 |
| 0 1 −1 | 6.8344 | 12.94 | 2 | 10.4 | 0.4 | 20.4 | 11.8 |
| 1 1 0 | 5.8598 | 15.11 | 2 | 92.0 | 23.4 | 39.2 | 32.0 |
| 1 −1 0 | 5.8223 | 15.21 | 2 | 42.4 | 4.9 | 27.6 | 15.7 |
| 1 −1 1 | 5.7580 | 15.38 | 2 | 47.5 | 6.0 | 16.7 | 5.6 |
| 0 2 0 | 4.9918 | 17.75 | 2 | 157.1 | 49.1 | 21.1 | 6.8 |
| 1 0 2 | 4.8228 | 18.38 | 2 | 38.9 | 2.8 | 28.1 | 11.2 |
| 0 0 2 | 4.7066 | 18.84 | 2 | 189.2 | 63.1 | 27.4 | 10.2 |
| 0 2 1 | 4.4179 | 20.08 | 2 | 174.7 | 47.1 | 43.7 | 22.8 |
| 0 2 −1 | 4.4023 | 20.15 | 2 | 173.5 | 46.1 | 42.1 | 21.0 |
| 1 −1 2 | 4.3276 | 20.51 | 2 | 95.2 | 13.4 | 31.5 | 11.4 |
| 0 1 2 | 4.2643 | 20.81 | 2 | 151.1 | 32.8 | 24.1 | 6.4 |
| 0 1 −2 | 4.2503 | 20.88 | 2 | 146.2 | 30.5 | 22.4 | 5.5 |
| 1 2 1 | 4.1023 | 21.65 | 2 | 81.6 | 8.8 | 35.0 | 12.7 |
| 1 −2 1 | 4.0642 | 21.85 | 2 | 27.8 | 1.0 | 32.6 | 10.8 |
| 2 0 0 | 3.6011 | 24.70 | 2 | 315.7 | 100.0 | 43.6 | 15.2 |
| 2 0 2 | 3.5489 | 25.07 | 2 | 303.0 | 89.3 | 43.2 | 14.5 |
| 1 2 −1 | 3.5090 | 25.36 | 2 | 12.8 | 0.2 | 29.1 | 6.5 |
| −1 2 1 | 3.5006 | 25.42 | 2 | 89.6 | 7.6 | 22.2 | 3.7 |
| 0 2 2 | 3.4318 | 25.94 | 2 | 87.5 | 6.9 | 18.7 | 2.5 |
| 0 2 −2 | 3.4172 | 26.05 | 2 | 127.8 | 14.6 | 1.8 | 0.0 |
| 1 0 −2 | 3.4130 | 26.09 | 2 | 78.7 | 5.5 | 32.3 | 7.5 |
| 2 1 0 | 3.3948 | 26.23 | 2 | 122.1 | 13.2 | 32.3 | 7.4 |
| 2 −1 0 | 3.3802 | 26.35 | 2 | 103.6 | 9.4 | 32.0 | 7.2 |
| 2 1 2 | 3.3544 | 26.55 | 2 | 112.5 | 10.9 | 30.0 | 6.3 |
| 2 −1 2 | 3.3335 | 26.72 | 2 | 132.8 | 15.0 | 34.8 | 8.3 |
| 1 1 3 | 3.1899 | 27.95 | 2 | 90.3 | 6.3 | 30.7 | 6.0 |
| 0 3 1 | 3.1418 | 28.38 | 2 | 258.7 | 50.1 | 35.9 | 7.9 |
| 0 3 −1 | 3.1334 | 28.46 | 2 | 238.5 | 42.3 | 33.1 | 6.7 |
| 0 1 3 | 2.9971 | 29.79 | 2 | 199.5 | 26.9 | 18.9 | 2.0 |
| 0 1 −3 | 2.9898 | 29.86 | 2 | 181.9 | 22.2 | 18.6 | 1.9 |
| 2 2 0 | 2.9299 | 30.49 | 2 | 125.7 | 10.2 | 8.2 | 0.4 |
| 2 −2 0 | 2.9111 | 30.69 | 2 | 101.2 | 6.5 | 4.9 | 0.1 |
| −2 1 1 | 2.8850 | 30.97 | 2 | 116.1 | 8.4 | 6.6 | 0.2 |
| 2 −2 2 | 2.8790 | 31.04 | 2 | 120.9 | 9.0 | 9.6 | 0.5 |
| 2 1 3 | 2.8423 | 31.45 | 2 | 126.7 | 9.6 | 7.8 | 0.3 |
| 0 3 2 | 2.7227 | 32.87 | 2 | 109.9 | 6.6 | 10.4 | 0.5 |
| 0 3 −2 | 2.7118 | 33.00 | 2 | 117.3 | 7.4 | 12.1 | 0.7 |
| 0 2 3 | 2.6617 | 33.64 | 2 | 115.1 | 6.9 | 9.7 | 0.4 |
| 0 2 −3 | 2.6514 | 33.78 | 2 | 119.0 | 7.3 | 7.8 | 0.3 |
| 2 2 −1 | 2.5873 | 34.64 | 2 | 113.4 | 6.3 | 31.2 | 4.1 |
| 2 2 3 | 2.5546 | 35.10 | 2 | 97.8 | 4.5 | 40.2 | 6.7 |
| 2 −2 3 | 2.5332 | 35.41 | 2 | 99.4 | 4.6 | 44.2 | 7.9 |
| 2 3 1 | 2.5330 | 35.41 | 2 | 187.3 | 16.3 | 29.0 | 3.4 |
| 1 0 4 | 2.5239 | 35.54 | 2 | 28.3 | 0.4 | 48.3 | 9.4 |
| 2 −3 1 | 2.5105 | 35.74 | 2 | 179.9 | 14.7 | 33.6 | 4.5 |
| 1 1 −3 | 2.4761 | 36.25 | 2 | 3.2 | 0.0 | 41.0 | 6.5 |
| 3 −1 2 | 2.4608 | 36.48 | 2 | 90.4 | 3.6 | 45.3 | 7.9 |
| 2 3 0 | 2.4524 | 36.61 | 2 | 26.1 | 0.3 | 62.7 | 15.0 |
| 2 3 2 | 2.4396 | 36.81 | 2 | 18.7 | 0.1 | 57.9 | 12.7 |
| 2 −3 0 | 2.4358 | 36.87 | 2 | 31.6 | 0.4 | 52.5 | 10.4 |
| 2 −3 2 | 2.4156 | 37.19 | 2 | 24.9 | 0.3 | 74.8 | 20.7 |
| 0 4 −1 | 2.4100 | 37.28 | 2 | 67.7 | 1.9 | 55.4 | 11.3 |
| 3 0 0 | 2.4007 | 37.43 | 2 | 58.0 | 1.4 | 56.1 | 11.5 |
| 2 1 −2 | 2.3908 | 37.59 | 2 | 22.7 | 0.2 | 76.4 | 21.2 |
| −2 1 2 | 2.3882 | 37.63 | 2 | 41.7 | 0.7 | 49.0 | 8.7 |
| 1 4 1 | 2.3619 | 38.07 | 2 | 136.3 | 7.4 | 83.0 | 24.5 |
| 1 −3 3 | 2.3545 | 38.19 | 2 | 41.1 | 0.7 | 44.1 | 6.9 |
| 2 1 4 | 2.3488 | 38.29 | 2 | 19.4 | 0.1 | 63.1 | 14.0 |
| 2 −1 4 | 2.3393 | 38.45 | 2 | 8.8 | 0.0 | 60.8 | 12.9 |
| 3 −1 0 | 2.3306 | 38.60 | 2 | 45.9 | 0.8 | 46.9 | 7.6 |
| 3 1 3 | 2.3073 | 39.01 | 2 | 50.4 | 1.0 | 58.1 | 11.5 |
| 3 −1 3 | 2.2971 | 39.19 | 2 | 82.2 | 2.5 | 72.4 | 17.7 |
| 0 1 4 | 2.2927 | 39.26 | 2 | 122.2 | 5.5 | 72.5 | 17.7 |
| 0 1 −4 | 2.2884 | 39.34 | 2 | 73.9 | 2.0 | 55.5 | 10.3 |
| 0 3 3 | 2.2879 | 39.35 | 2 | 19.0 | 0.1 | 52.7 | 9.3 |
| 0 3 −3 | 2.2781 | 39.53 | 2 | 23.9 | 0.2 | 53.4 | 9.5 |
| 1 2 −3 | 2.2746 | 39.59 | 2 | 95.7 | 3.3 | 44.2 | 6.5 |
| 3 −2 1 | 2.2698 | 39.68 | 2 | 67.8 | 1.7 | 40.8 | 5.5 |
| 1 −2 4 | 2.2461 | 40.11 | 2 | 55.5 | 1.1 | 40.9 | 5.4 |
| 2 3 −1 | 2.2402 | 40.22 | 2 | 26.6 | 0.2 | 116.6 | 43.7 |
| −2 3 1 | 2.2306 | 40.40 | 2 | 20.4 | 0.1 | 102.6 | 33.6 |
| −1 4 1 | 2.2239 | 40.53 | 2 | 83.8 | 2.4 | 40.8 | 5.3 |
| 2 3 3 | 2.2209 | 40.59 | 2 | 21.7 | 0.2 | 93.7 | 27.8 |
| 2 2 −2 | 2.2094 | 40.81 | 2 | 26.3 | 0.2 | 75.5 | 17.9 |
| 0 4 2 | 2.2090 | 40.82 | 2 | 46.9 | 0.7 | 43.2 | 5.9 |
| −2 2 2 | 2.2052 | 40.89 | 2 | 47.3 | 0.8 | 103.3 | 33.4 |
| 0 4 −2 | 2.2012 | 40.97 | 2 | 34.8 | 0.4 | 57.7 | 10.4 |
| 2 −3 3 | 2.1998 | 40.99 | 2 | 23.7 | 0.2 | 113.7 | 40.2 |
| 2 2 4 | 2.1790 | 41.41 | 2 | 30.5 | 0.3 | 96.8 | 28.6 |
| 3 2 0 | 2.1693 | 41.60 | 2 | 85.4 | 2.4 | 65.0 | 12.8 |
| 2 −2 4 | 2.1638 | 41.71 | 2 | 31.9 | 0.3 | 72.6 | 15.9 |
| 3 −2 0 | 2.1578 | 41.83 | 2 | 50.8 | 0.8 | 48.9 | 7.2 |
| 0 2 4 | 2.1321 | 42.36 | 2 | 36.2 | 0.4 | 71.6 | 15.0 |
| 0 2 −4 | 2.1251 | 42.50 | 2 | 26.6 | 0.2 | 62.1 | 11.3 |
| 1 0 −4 | 2.0299 | 44.60 | 2 | 86.5 | 2.1 | 46.3 | 5.7 |
| −1 3 3 | 2.0285 | 44.64 | 2 | 94.7 | 2.5 | 61.5 | 10.1 |
| 1 3 −3 | 2.0264 | 44.68 | 2 | 104.7 | 3.0 | 65.5 | 11.5 |
| 1 3 4 | 2.0177 | 44.89 | 2 | 107.3 | 3.2 | 53.1 | 7.5 |
| 2 1 −3 | 1.9885 | 45.58 | 2 | 243.7 | 15.7 | 65.0 | 10.9 |
| −2 1 3 | 1.9877 | 45.60 | 2 | 229.5 | 13.9 | 59.5 | 9.1 |
| 2 1 5 | 1.9562 | 46.38 | 2 | 226.1 | 13.0 | 54.3 | 7.4 |
| 0 5 1 | 1.9550 | 46.41 | 2 | 276.5 | 19.4 | 115.3 | 33.2 |
| 0 5 −1 | 1.9516 | 46.50 | 2 | 297.3 | 22.4 | 115.4 | 33.2 |
| 2 −1 5 | 1.9500 | 46.53 | 2 | 246.7 | 15.4 | 63.9 | 10.2 |
| 4 0 2 | 1.9321 | 46.99 | 2 | 444.9 | 48.9 | 202.0 | 100.0 |
| 1 5 0 | 1.9275 | 47.11 | 2 | 49.1 | 0.6 | 49.6 | 6.0 |
| 2 2 −3 | 1.8802 | 48.37 | 2 | 24.0 | 0.1 | 48.5 | 5.5 |
| −2 2 3 | 1.8788 | 48.41 | 2 | 30.8 | 0.2 | 62.7 | 9.1 |
| 1 −2 5 | 1.8593 | 48.95 | 2 | 165.5 | 6.2 | 76.8 | 13.5 |
| 2 2 5 | 1.8551 | 49.07 | 2 | 34.5 | 0.3 | 56.6 | 7.3 |
| 0 1 5 | 1.8515 | 49.17 | 2 | 240.9 | 12.9 | 104.7 | 24.9 |
| 0 1 −5 | 1.8486 | 49.25 | 2 | 296.7 | 19.5 | 127.5 | 36.8 |
| 2 −2 5 | 1.8446 | 49.37 | 2 | 34.7 | 0.3 | 51.3 | 5.9 |
| 0 5 2 | 1.8410 | 49.47 | 2 | 181.5 | 7.2 | 98.2 | 21.7 |
| 0 5 −2 | 1.8353 | 49.63 | 2 | 176.5 | 6.8 | 89.0 | 17.7 |
| 4 0 0 | 1.8006 | 50.66 | 2 | 192.0 | 7.7 | 70.1 | 10.6 |
| 1 4 4 | 1.7809 | 51.26 | 2 | 121.3 | 3.0 | 64.2 | 8.7 |
| 2 5 1 | 1.7805 | 51.27 | 2 | 227.1 | 10.5 | 41.9 | 3.7 |
| 1 −4 4 | 1.7685 | 51.64 | 2 | 122.4 | 3.0 | 69.1 | 10.0 |
| 2 −5 1 | 1.7674 | 51.68 | 2 | 224.3 | 10.0 | 40.8 | 3.5 |
| 2 4 −2 | 1.7545 | 52.08 | 2 | 184.5 | 6.7 | 32.9 | 2.2 |
| −2 4 2 | 1.7503 | 52.22 | 2 | 178.8 | 6.2 | 36.1 | 2.7 |
| 2 4 4 | 1.7420 | 52.49 | 2 | 188.2 | 6.8 | 34.6 | 2.4 |
| −1 3 4 | 1.7343 | 52.74 | 2 | 132.9 | 3.4 | 55.7 | 6.3 |
| 2 −4 4 | 1.7266 | 52.99 | 2 | 180.0 | 6.1 | 17.1 | 0.6 |
| 3 −2 5 | 1.7223 | 53.13 | 2 | 102.2 | 2.0 | 57.5 | 6.6 |
| 0 4 4 | 1.7159 | 53.35 | 2 | 245.3 | 11.1 | 66.7 | 8.8 |
| 0 4 −4 | 1.7086 | 53.59 | 2 | 264.2 | 12.8 | 69.0 | 9.4 |
| 4 3 1 | 1.6560 | 55.44 | 2 | 178.5 | 5.4 | 26.7 | 1.3 |
| 4 3 3 | 1.6469 | 55.77 | 2 | 181.5 | 5.5 | 24.1 | 1.1 |
| 4 −3 1 | 1.6446 | 55.86 | 2 | 186.9 | 5.8 | 20.4 | 0.8 |
| −4 1 1 | 1.6367 | 56.15 | 2 | 187.4 | 5.8 | 60.1 | 6.6 |
| 4 1 5 | 1.6114 | 57.12 | 2 | 200.2 | 6.4 | 60.4 | 6.5 |
| 4 −1 5 | 1.6063 | 57.31 | 2 | 185.8 | 5.4 | 52.3 | 4.8 |
| 3 5 1 | 1.5808 | 58.33 | 2 | 89.0 | 1.2 | 56.9 | 5.6 |
| 3 2 −3 | 1.5598 | 59.19 | 2 | 131.3 | 2.5 | 62.2 | 6.5 |
| 3 5 3 | 1.5334 | 60.31 | 2 | 80.2 | 0.9 | 57.5 | 5.4 |
| −2 3 4 | 1.5184 | 60.97 | 2 | 84.1 | 1.0 | 57.5 | 5.3 |
| 4 4 1 | 1.5179 | 60.99 | 2 | 64.2 | 0.6 | 70.3 | 7.9 |
| 2 3 6 | 1.5035 | 61.64 | 2 | 91.3 | 1.1 | 58.4 | 5.4 |
| 4 −4 3 | 1.4972 | 61.93 | 2 | 51.8 | 0.4 | 61.6 | 6.0 |
| −4 1 2 | 1.4909 | 62.22 | 2 | 96.2 | 1.2 | 64.6 | 6.5 |
| 0 6 3 | 1.4726 | 63.08 | 2 | 161.3 | 3.3 | 106.0 | 17.2 |
| 0 6 −3 | 1.4674 | 63.33 | 2 | 190.7 | 4.6 | 121.0 | 22.3 |
| 4 1 6 | 1.4644 | 63.47 | 2 | 68.4 | 0.6 | 59.7 | 5.4 |
| 3 3 6 | 1.4526 | 64.05 | 2 | 140.1 | 2.4 | 76.7 | 8.8 |
| −4 2 2 | 1.4425 | 64.55 | 2 | 45.5 | 0.3 | 65.6 | 6.4 |
| 1 5 −4 | 1.4222 | 65.59 | 2 | 113.8 | 1.5 | 60.4 | 5.3 |
| 4 2 6 | 1.4211 | 65.64 | 2 | 43.7 | 0.2 | 63.5 | 5.8 |
| 3 −6 2 | 1.3867 | 67.49 | 2 | 86.1 | 0.8 | 74.9 | 7.8 |
| 4 5 1 | 1.3821 | 67.74 | 2 | 224.0 | 5.5 | 93.7 | 12.1 |
| 4 5 3 | 1.3773 | 68.01 | 2 | 184.0 | 3.7 | 82.4 | 9.4 |
| 0 5 5 | 1.3727 | 68.27 | 2 | 109.2 | 1.3 | 64.2 | 5.6 |
| 4 −5 1 | 1.3711 | 68.36 | 2 | 195.1 | 4.1 | 81.6 | 9.1 |
| 4 −5 3 | 1.3641 | 68.76 | 2 | 211.8 | 4.7 | 94.6 | 12.2 |
| 4 1 −3 | 1.3507 | 69.54 | 2 | 197.3 | 4.0 | 75.2 | 7.6 |

### Limits

As a test, six supercells were drawn from the harmonic phonons' own distribution of displacements, with zero-point motion. This is the rms force that the harmonic constants miss in them, as a share of the whole, at the first of 100, 300 and 600 K where it passes 40%. A large share need not shift an element's mean frequency much.

| T (K) | All atoms of ordering F2-70 | F | Mn | Ti | Fe | Zr | Sn |
| --- | --- | --- | --- | --- | --- | --- | --- |
| 600 | 41% | 40% | 36% | 42% | 36% | 45% | 49% |

| T (K) | All atoms of ordering F2-1 | F | Ti | Mn | Fe | Zr | Sn |
| --- | --- | --- | --- | --- | --- | --- | --- |
| 600 | 40% | 39% | 43% | 36% | 37% | 32% | 46% |

| T (K) | All atoms of ordering F2-190 | F | Ti | Mn | Fe | Zr | Sn |
| --- | --- | --- | --- | --- | --- | --- | --- |
| 300 | 28% | 27% | 28% | 24% | 41% | 26% | 30% |

Texture, absorption, anomalous scattering and diffuse scattering are left out. Each ordering is periodic, so lines that come only from its order would be weaker, broader or absent in a disordered sample. The neutron pattern is the nuclei's alone, with no magnetic lines. With the force constants interpolated between the supercell's own wave vectors, ordering F2-70 has imaginary modes down to 0.29i THz, which are left out of any sum that meets them. At q = (0, 0, 1/4) in the conventional cell's reciprocal axes, interpolation gives 0.29i THz, and a supercell that holds that wave vector gives 0.59 THz. So that mode is an artefact of the interpolation. With the force constants interpolated between the supercell's own wave vectors, ordering F2-1 has imaginary modes down to 0.24i THz, which are left out of any sum that meets them. At q = (0, 0, 1/5) in the conventional cell's reciprocal axes, interpolation gives 0.24i THz, and a supercell that holds that wave vector gives 0.47 THz. So that mode is an artefact of the interpolation. With the force constants interpolated between the supercell's own wave vectors, ordering F2-190 has imaginary modes down to 0.23i THz, which are left out of any sum that meets them. At q = (0, 0, 1/6) in the conventional cell's reciprocal axes, interpolation gives 0.23i THz, and a supercell that holds that wave vector gives 0.34 THz. So that mode is an artefact of the interpolation. In ordering F2-70 41% of the rms force at 600 K isn't harmonic, so its values at that temperature and above are rough. For Sn in ordering F2-1 46% of the rms force isn't harmonic at 600 K, so that element's motion is rough from there. For Fe in ordering F2-190 41% of the rms force isn't harmonic at 300 K, so that element's motion is rough from there. No separate long-range electric term is added to the phonons, so the splitting of longitudinal from transverse optical modes is missing at Γ and rough near it. Fluorescence from Fe and Mn would raise the background at this wavelength (copper Kα₁).

## Local structure and the atoms' vibrations of polymorph F2

The phonons here are calculated in the learned interatomic potential that was used for the structure search.

Total scattering and X-ray absorption fine structure see distances between atoms, blurred by vibration. Neighbours tend to move together, so the blur is less than their separate motions would give. For two atoms joined by the unit vector d, the mean square relative displacement is σ² = d·U₁·d + d·U₂·d − 2⟨(d·u₁)(d·u₂)⟩, where U is an atom's own mean square displacement and the last term is summed over all the phonons with their phases.

Polymorph F2 is an ensemble of orderings. This covers ordering F2-70 (P1, 56 atoms), ordering F2-1 (P1, 56 atoms) and ordering F2-190 (P1, 56 atoms), which stand for 79%, 16% and 5% of its weight at 300 K, each for itself and for any uncalculated orderings that are assigned to it.

### Ordering F2-70

The phonons are the learned potential's, from a supercell of 448 atoms and a mesh of 8×6×6 wave vectors. Distances are those of its static structure, with no thermal expansion.

#### Near contacts

Each row is a set of contacts that symmetry makes equal, in the first shell of its two elements. Two elements are listed if their shortest distance is within 1.25 times the larger of their nearest-neighbour distances. A shell ends at the widest gap in their distances that begins within 1.35 times the shortest. σ² is in Å². The last column is the share of the two atoms' separate motion at 300 K that their moving together removes.

| Pair | Length (Å) | In the primitive cell | σ² at 20 K | σ² at 100 K | σ² at 200 K | σ² at 300 K | σ² at 450 K | σ² at 600 K | Correlation |
| --- | --- | --- | --- | --- | --- | --- | --- | --- | --- |
| Ti–F | 1.746 | 1 | 0.0017 | 0.0017 | 0.0017 | 0.0018 | 0.0021 | 0.0024 | 92% |
| Ti–F | 1.747 | 1 | 0.0017 | 0.0018 | 0.0019 | 0.0020 | 0.0024 | 0.0028 | 86% |
| Ti–F | 1.849 | 1 | 0.0022 | 0.0022 | 0.0023 | 0.0026 | 0.0032 | 0.0039 | 82% |
| Ti–F | 1.851 | 1 | 0.0026 | 0.0029 | 0.0036 | 0.0045 | 0.0061 | 0.0078 | 70% |
| Ti–F | 1.867 | 1 | 0.0022 | 0.0022 | 0.0024 | 0.0027 | 0.0033 | 0.0040 | 75% |
| Ti–F | 1.873 | 1 | 0.0022 | 0.0022 | 0.0024 | 0.0027 | 0.0033 | 0.0041 | 74% |
| Ti–F | 1.886 | 1 | 0.0026 | 0.0027 | 0.0032 | 0.0038 | 0.0050 | 0.0063 | 73% |
| Ti–F | 1.894 | 1 | 0.0025 | 0.0025 | 0.0028 | 0.0032 | 0.0042 | 0.0052 | 85% |
| Ti–F | 1.917 | 1 | 0.0028 | 0.0029 | 0.0033 | 0.0040 | 0.0053 | 0.0068 | 72% |
| Ti–F | 1.924 | 1 | 0.0026 | 0.0027 | 0.0030 | 0.0035 | 0.0045 | 0.0056 | 77% |
| Ti–F | 1.928 | 1 | 0.0029 | 0.0030 | 0.0035 | 0.0042 | 0.0056 | 0.0071 | 71% |
| Ti–F | 1.935 | 1 | 0.0027 | 0.0027 | 0.0031 | 0.0037 | 0.0048 | 0.0060 | 75% |
| Mn–F | 1.718 | 1 | 0.0017 | 0.0017 | 0.0017 | 0.0018 | 0.0021 | 0.0024 | 91% |
| Mn–F | 1.718 | 1 | 0.0016 | 0.0016 | 0.0017 | 0.0018 | 0.0020 | 0.0024 | 92% |
| Mn–F | 1.724 | 1 | 0.0017 | 0.0017 | 0.0017 | 0.0018 | 0.0021 | 0.0025 | 92% |
| Mn–F | 1.821 | 1 | 0.0021 | 0.0021 | 0.0023 | 0.0026 | 0.0032 | 0.0039 | 81% |
| Mn–F | 1.830 | 1 | 0.0022 | 0.0022 | 0.0024 | 0.0028 | 0.0035 | 0.0043 | 76% |
| Mn–F | 1.832 | 1 | 0.0022 | 0.0022 | 0.0023 | 0.0027 | 0.0033 | 0.0041 | 86% |
| Mn–F | 1.841 | 1 | 0.0023 | 0.0023 | 0.0024 | 0.0028 | 0.0035 | 0.0043 | 80% |
| Mn–F | 1.843 | 1 | 0.0023 | 0.0023 | 0.0025 | 0.0029 | 0.0036 | 0.0045 | 75% |
| Mn–F | 1.887 | 1 | 0.0024 | 0.0025 | 0.0028 | 0.0033 | 0.0042 | 0.0053 | 71% |
| Mn–F | 1.888 | 1 | 0.0024 | 0.0025 | 0.0028 | 0.0033 | 0.0042 | 0.0053 | 71% |
| Mn–F | 1.927 | 1 | 0.0027 | 0.0029 | 0.0034 | 0.0042 | 0.0057 | 0.0072 | 70% |
| Mn–F | 1.932 | 1 | 0.0027 | 0.0029 | 0.0035 | 0.0043 | 0.0058 | 0.0073 | 69% |
| Mn–F | 1.956 | 1 | 0.0029 | 0.0030 | 0.0035 | 0.0043 | 0.0058 | 0.0074 | 80% |
| Mn–F | 1.986 | 1 | 0.0028 | 0.0030 | 0.0036 | 0.0045 | 0.0060 | 0.0076 | 73% |
| Mn–F | 1.986 | 1 | 0.0032 | 0.0033 | 0.0039 | 0.0048 | 0.0065 | 0.0083 | 78% |
| Mn–F | 2.022 | 1 | 0.0030 | 0.0031 | 0.0037 | 0.0047 | 0.0063 | 0.0080 | 70% |
| Mn–F | 2.087 | 1 | 0.0040 | 0.0044 | 0.0058 | 0.0076 | 0.0107 | 0.0139 | 59% |
| Mn–F | 2.120 | 1 | 0.0040 | 0.0043 | 0.0056 | 0.0073 | 0.0102 | 0.0132 | 58% |
| Fe–F | 1.833 | 1 | 0.0021 | 0.0021 | 0.0022 | 0.0025 | 0.0031 | 0.0038 | 81% |
| Fe–F | 1.842 | 1 | 0.0022 | 0.0022 | 0.0023 | 0.0026 | 0.0032 | 0.0040 | 80% |
| Fe–F | 1.911 | 1 | 0.0027 | 0.0028 | 0.0032 | 0.0038 | 0.0051 | 0.0064 | 74% |
| Fe–F | 1.911 | 1 | 0.0026 | 0.0026 | 0.0030 | 0.0035 | 0.0046 | 0.0058 | 74% |
| Fe–F | 1.917 | 1 | 0.0026 | 0.0027 | 0.0031 | 0.0037 | 0.0048 | 0.0060 | 73% |
| Fe–F | 1.919 | 1 | 0.0027 | 0.0028 | 0.0031 | 0.0038 | 0.0050 | 0.0063 | 72% |
| Fe–F | 1.967 | 1 | 0.0028 | 0.0029 | 0.0035 | 0.0044 | 0.0058 | 0.0074 | 66% |
| Fe–F | 1.968 | 1 | 0.0027 | 0.0029 | 0.0034 | 0.0042 | 0.0056 | 0.0071 | 69% |
| Fe–F | 1.975 | 1 | 0.0028 | 0.0030 | 0.0035 | 0.0043 | 0.0057 | 0.0073 | 69% |
| Fe–F | 1.979 | 1 | 0.0029 | 0.0030 | 0.0035 | 0.0044 | 0.0058 | 0.0074 | 69% |
| Fe–F | 1.999 | 1 | 0.0035 | 0.0038 | 0.0049 | 0.0063 | 0.0088 | 0.0113 | 60% |
| Fe–F | 2.015 | 1 | 0.0036 | 0.0039 | 0.0051 | 0.0066 | 0.0092 | 0.0119 | 57% |
| Zr–F | 1.888 | 1 | 0.0016 | 0.0016 | 0.0017 | 0.0018 | 0.0022 | 0.0026 | 86% |
| Zr–F | 1.890 | 1 | 0.0016 | 0.0017 | 0.0017 | 0.0018 | 0.0022 | 0.0026 | 87% |
| Zr–F | 2.046 | 1 | 0.0023 | 0.0023 | 0.0026 | 0.0031 | 0.0040 | 0.0051 | 70% |
| Zr–F | 2.048 | 1 | 0.0023 | 0.0024 | 0.0027 | 0.0032 | 0.0041 | 0.0052 | 72% |
| Zr–F | 2.068 | 1 | 0.0023 | 0.0023 | 0.0027 | 0.0032 | 0.0042 | 0.0053 | 71% |
| Zr–F | 2.076 | 1 | 0.0023 | 0.0024 | 0.0028 | 0.0034 | 0.0044 | 0.0056 | 69% |
| Zr–F | 2.084 | 1 | 0.0026 | 0.0027 | 0.0031 | 0.0038 | 0.0050 | 0.0064 | 76% |
| Zr–F | 2.114 | 1 | 0.0026 | 0.0028 | 0.0032 | 0.0039 | 0.0053 | 0.0067 | 73% |
| Zr–F | 2.142 | 1 | 0.0029 | 0.0031 | 0.0038 | 0.0048 | 0.0066 | 0.0084 | 63% |
| Zr–F | 2.148 | 1 | 0.0029 | 0.0031 | 0.0038 | 0.0048 | 0.0066 | 0.0085 | 64% |
| Zr–F | 2.161 | 1 | 0.0031 | 0.0034 | 0.0044 | 0.0058 | 0.0080 | 0.0104 | 64% |
| Zr–F | 2.209 | 1 | 0.0030 | 0.0033 | 0.0042 | 0.0055 | 0.0075 | 0.0097 | 60% |
| Zr–F | 2.222 | 1 | 0.0035 | 0.0042 | 0.0058 | 0.0079 | 0.0112 | 0.0146 | 46% |
| Zr–F | 2.236 | 1 | 0.0032 | 0.0036 | 0.0046 | 0.0060 | 0.0083 | 0.0108 | 57% |
| Zr–F | 2.253 | 1 | 0.0034 | 0.0037 | 0.0049 | 0.0064 | 0.0089 | 0.0116 | 54% |
| Zr–F | 2.280 | 1 | 0.0035 | 0.0042 | 0.0060 | 0.0081 | 0.0115 | 0.0150 | 46% |
| Sn–F | 1.870 | 1 | 0.0015 | 0.0015 | 0.0016 | 0.0017 | 0.0019 | 0.0023 | 89% |
| Sn–F | 1.873 | 1 | 0.0016 | 0.0016 | 0.0016 | 0.0017 | 0.0020 | 0.0024 | 88% |
| Sn–F | 1.928 | 1 | 0.0019 | 0.0020 | 0.0022 | 0.0026 | 0.0033 | 0.0041 | 80% |
| Sn–F | 1.942 | 1 | 0.0018 | 0.0019 | 0.0020 | 0.0023 | 0.0029 | 0.0035 | 82% |
| Sn–F | 1.953 | 1 | 0.0019 | 0.0019 | 0.0021 | 0.0024 | 0.0030 | 0.0037 | 81% |
| Sn–F | 1.954 | 1 | 0.0019 | 0.0020 | 0.0021 | 0.0024 | 0.0031 | 0.0038 | 80% |
| Sn–F | 1.954 | 1 | 0.0019 | 0.0020 | 0.0021 | 0.0024 | 0.0030 | 0.0038 | 87% |
| Sn–F | 1.956 | 1 | 0.0019 | 0.0020 | 0.0021 | 0.0025 | 0.0031 | 0.0038 | 88% |
| Sn–F | 1.982 | 1 | 0.0020 | 0.0021 | 0.0023 | 0.0026 | 0.0033 | 0.0041 | 80% |
| Sn–F | 1.986 | 1 | 0.0021 | 0.0021 | 0.0023 | 0.0027 | 0.0034 | 0.0042 | 80% |
| Sn–F | 2.013 | 1 | 0.0023 | 0.0024 | 0.0027 | 0.0033 | 0.0043 | 0.0055 | 75% |
| Sn–F | 2.025 | 1 | 0.0024 | 0.0024 | 0.0028 | 0.0034 | 0.0045 | 0.0058 | 73% |
| Sn–F | 2.063 | 1 | 0.0027 | 0.0029 | 0.0035 | 0.0043 | 0.0059 | 0.0076 | 75% |
| Sn–F | 2.086 | 1 | 0.0027 | 0.0030 | 0.0039 | 0.0051 | 0.0070 | 0.0091 | 66% |
| Sn–F | 2.089 | 1 | 0.0027 | 0.0029 | 0.0036 | 0.0046 | 0.0063 | 0.0080 | 70% |
| Sn–F | 2.090 | 1 | 0.0029 | 0.0031 | 0.0038 | 0.0048 | 0.0066 | 0.0085 | 65% |
| Sn–F | 2.091 | 1 | 0.0026 | 0.0029 | 0.0036 | 0.0046 | 0.0063 | 0.0081 | 60% |
| Sn–F | 2.129 | 1 | 0.0032 | 0.0036 | 0.0049 | 0.0064 | 0.0090 | 0.0117 | 63% |
| Sn–F | 2.167 | 1 | 0.0030 | 0.0035 | 0.0047 | 0.0062 | 0.0087 | 0.0114 | 57% |
| Sn–F | 2.267 | 1 | 0.0054 | 0.0092 | 0.0158 | 0.0228 | 0.0335 | 0.0444 | 0% |
| Sn–F | 2.320 | 1 | 0.0050 | 0.0091 | 0.0159 | 0.0230 | 0.0338 | 0.0448 | 2% |

Where a shell is narrow, a measurement sees its thermal σ² and the static variance of its lengths added together. By kind, and split at any gap of over 0.2 Å, these are:

| Pair | Contacts in the primitive cell | Mean length (Å) | Static variance (Å²) | Thermal σ² at 20 K (Å²) | At 300 K | Range of lengths (Å) | Range of σ² at 300 K |
| --- | --- | --- | --- | --- | --- | --- | --- |
| Ti–F | 12 | 1.868 | 0.0037 | 0.0024 | 0.0032 | 1.746 to 1.935 | 0.0018 to 0.0045 |
| Mn–F | 18 | 1.895 | 0.0132 | 0.0026 | 0.0037 | 1.718 to 2.120 | 0.0018 to 0.0076 |
| Fe–F | 12 | 1.936 | 0.0031 | 0.0028 | 0.0042 | 1.833 to 2.015 | 0.0025 to 0.0066 |
| Zr–F | 16 | 2.117 | 0.0126 | 0.0027 | 0.0046 | 1.888 to 2.280 | 0.0018 to 0.0081 |
| Sn–F | 21 | 2.035 | 0.0133 | 0.0025 | 0.0053 | 1.870 to 2.320 | 0.0017 to 0.0230 |

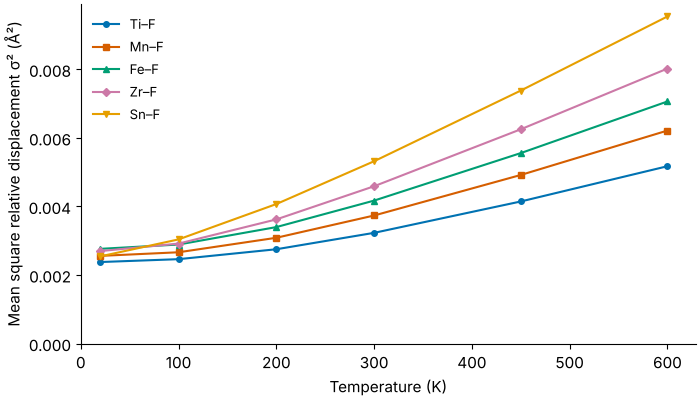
The mean σ² of each kind of near contact in ordering F2-70. A stiff bond has a small value that rises slowly.

#### Pair distribution

Every pair within 13.5 Å adds a Gaussian of variance σ² at its distance. With ρᵢⱼ(r) the pairs of two elements per Å and per atom, each counted from both of its atoms, ρ the atoms per Å³ and w an element's weight, G(r) = Σ wᵢ·wⱼ·ρᵢⱼ(r)/(⟨w⟩²·r) − 4πr·ρ. Here ρ = 1/12.628. For X-rays w is taken as the atomic number, and for neutrons it is the natural element's scattering length in pymatgen's table. That length is negative for Mn and Ti, whose pairs with the other elements give negative peaks. At 300 K, in 1/Å²:

| r (Å) | X-rays | neutrons |
| --- | --- | --- |
| 1.20 | −1.19 | −1.19 |
| 1.30 | −1.29 | −1.29 |
| 1.40 | −1.39 | −1.39 |
| 1.50 | −1.49 | −1.49 |
| 1.60 | −1.58 | −1.60 |
| 1.70 | −0.83 | −2.31 |
| 1.80 | 0.47 | −2.04 |
| 1.90 | 4.20 | 0.33 |
| 2.00 | 3.48 | 1.28 |
| 2.10 | 1.72 | 0.50 |
| 2.20 | −0.22 | −0.72 |
| 2.30 | −1.28 | −1.01 |
| 2.40 | −1.45 | −0.05 |
| 2.50 | −0.91 | 2.24 |
| 2.60 | −0.39 | 4.16 |
| 2.70 | −0.50 | 4.01 |
| 2.80 | −1.04 | 2.52 |
| 2.90 | −1.65 | 0.85 |
| 3.00 | −1.94 | −0.25 |
| 3.10 | −1.93 | −0.86 |
| 3.20 | −2.30 | −1.48 |
| 3.30 | −2.35 | −2.00 |
| 3.40 | −1.53 | −2.18 |
| 3.50 | −0.71 | −2.02 |
| 3.60 | −1.29 | −1.70 |
| 3.70 | −0.06 | −1.02 |
| 3.80 | 2.96 | −0.27 |
| 3.90 | 3.95 | 0.49 |
| 4.00 | 2.41 | 0.67 |
| 4.10 | 1.73 | 0.60 |
| 4.20 | 1.45 | 0.43 |
| 4.30 | 1.14 | 0.03 |
| 4.40 | 1.17 | −0.39 |
| 4.50 | 1.15 | −0.51 |
| 4.60 | 0.52 | −0.23 |
| 4.70 | −0.51 | 0.18 |
| 4.80 | −1.06 | 0.39 |
| 4.90 | −0.94 | 0.42 |
| 5.00 | −0.92 | 0.42 |
| 5.10 | −1.49 | 0.43 |
| 5.20 | −1.74 | 0.31 |
| 5.30 | −1.29 | 0.01 |
| 5.40 | −1.32 | −0.46 |
| 5.50 | −1.02 | −0.60 |
| 5.60 | 0.66 | −0.09 |
| 5.70 | 2.02 | 0.38 |
| 5.80 | 1.54 | 0.15 |
| 5.90 | 0.80 | 0.11 |
| 6.00 | 0.58 | 0.54 |
| 6.10 | 0.28 | 0.88 |
| 6.20 | 0.14 | 0.74 |
| 6.30 | 0.48 | 0.11 |
| 6.40 | 0.55 | −0.63 |
| 6.50 | 0.14 | −0.93 |
| 6.60 | −0.22 | −0.72 |
| 6.70 | −0.53 | −0.48 |
| 6.80 | −0.79 | −0.64 |
| 6.90 | −0.86 | −1.08 |
| 7.00 | −0.72 | −1.14 |
| 7.10 | −0.37 | −0.46 |
| 7.20 | −0.34 | 0.45 |
| 7.30 | −0.51 | 1.06 |
| 7.40 | −0.22 | 1.38 |
| 7.50 | 0.80 | 1.69 |
| 7.60 | 1.48 | 1.66 |
| 7.70 | 0.50 | 0.69 |
| 7.80 | 0.04 | −0.17 |
| 7.90 | 0.08 | −0.29 |
| 8.00 | −0.10 | 0.14 |

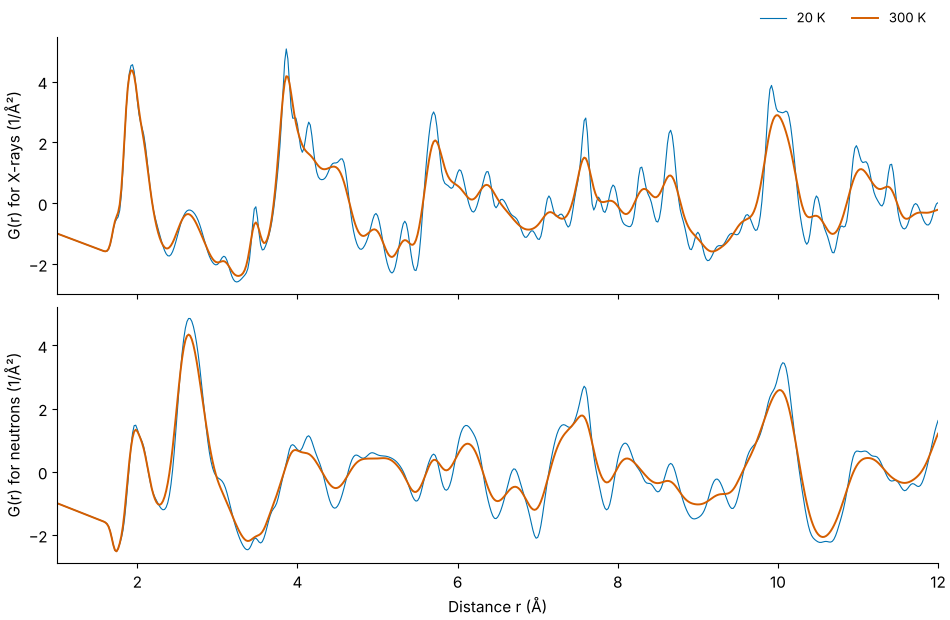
The reduced pair distribution function of ordering F2-70 at 20 and 300 K, weighted for X-rays and for neutrons. The peaks' widths come from harmonic vibration alone, with no instrument's blur.

#### Kinetic energies and isotopes

An atom's kinetic energy K is half of its share of every mode's energy, and its mean force constant is its mass times its mean square angular frequency. K exceeds the classical 3kT/2 by an amount that, when hot, goes as the force constant over the mass, so among one element's sites the stiffest draws the heavy isotopes most. Modes too soft to count elsewhere are given their classical energy here. For a nominal isotope one unit heavier than the element's mean mass m, whether or not it has one, ln β = (K/kT − 3/2)/(m + 1), to first order in the mass. For the first site below at 300 K that is (48.102/25.852 − 1.5)/(19.00 + 1) = 18.04×10⁻³. Between two phases at equilibrium the difference of their 1000 ln β is the vibrational part of the fractionation, per thousand. In the heaviest elements the nucleus's size matters more.

| Element | Atoms | Nearest neighbour (Å) | K at 20 K (meV) | K at 300 K | K at 600 K | Force constant (N/m) | 1000 ln β at 300 K | At 600 K |
| --- | --- | --- | --- | --- | --- | --- | --- | --- |
| F | 1 | 1.849 | 29.490 | 48.102 | 82.588 | 156 | 18.04 | 4.87 |
| F | 1 | 1.842 | 28.205 | 47.333 | 82.143 | 142 | 16.55 | 4.44 |
| F | 1 | 1.919 | 28.580 | 46.718 | 81.736 | 128 | 15.36 | 4.04 |
| F | 1 | 1.911 | 28.522 | 46.709 | 81.732 | 128 | 15.34 | 4.04 |
| F | 1 | 1.821 | 29.318 | 47.780 | 82.377 | 149 | 17.41 | 4.66 |
| F | 1 | 1.833 | 27.787 | 47.435 | 82.227 | 145 | 16.74 | 4.52 |
| F | 1 | 1.911 | 28.908 | 47.097 | 81.957 | 135 | 16.09 | 4.26 |
| F | 1 | 1.917 | 28.863 | 46.823 | 81.789 | 130 | 15.56 | 4.09 |
| F | 1 | 1.746 | 29.376 | 49.309 | 83.424 | 185 | 20.37 | 5.67 |
| F | 1 | 1.890 | 28.950 | 48.578 | 82.912 | 167 | 18.96 | 5.18 |
| F | 1 | 1.888 | 29.285 | 48.678 | 82.971 | 169 | 19.15 | 5.24 |
| F | 1 | 1.724 | 28.527 | 48.622 | 82.997 | 171 | 19.04 | 5.26 |
| F | 1 | 1.718 | 30.682 | 49.431 | 83.427 | 184 | 20.61 | 5.68 |
| F | 1 | 1.873 | 30.014 | 49.144 | 83.229 | 177 | 20.05 | 5.49 |
| F | 1 | 1.870 | 29.613 | 49.062 | 83.208 | 177 | 19.89 | 5.47 |
| F | 1 | 1.718 | 28.804 | 48.896 | 83.173 | 176 | 19.57 | 5.43 |
| F | 1 | 1.867 | 31.655 | 49.223 | 83.203 | 175 | 20.20 | 5.46 |
| F | 1 | 1.888 | 29.708 | 47.849 | 82.403 | 150 | 17.55 | 4.69 |
| F | 1 | 1.830 | 30.703 | 48.301 | 82.644 | 157 | 18.42 | 4.92 |
| F | 1 | 1.887 | 29.026 | 47.556 | 82.240 | 145 | 16.98 | 4.53 |
| F | 1 | 1.843 | 29.915 | 47.842 | 82.382 | 149 | 17.53 | 4.67 |
| F | 1 | 1.932 | 28.285 | 47.188 | 82.031 | 138 | 16.27 | 4.33 |
| F | 1 | 1.873 | 30.617 | 48.722 | 82.923 | 166 | 19.23 | 5.19 |
| F | 1 | 1.927 | 29.137 | 47.445 | 82.162 | 142 | 16.76 | 4.45 |
| F | 1 | 1.886 | 28.909 | 47.122 | 81.979 | 136 | 16.14 | 4.28 |
| F | 1 | 1.747 | 29.683 | 49.136 | 83.298 | 180 | 20.04 | 5.55 |
| F | 1 | 1.928 | 29.468 | 47.992 | 82.503 | 153 | 17.82 | 4.78 |
| F | 1 | 1.953 | 31.165 | 48.504 | 82.758 | 161 | 18.81 | 5.03 |
| F | 1 | 1.942 | 31.161 | 48.710 | 82.896 | 165 | 19.21 | 5.16 |
| F | 1 | 1.954 | 29.388 | 47.635 | 82.280 | 146 | 17.13 | 4.57 |
| F | 1 | 1.935 | 28.574 | 46.877 | 81.835 | 132 | 15.67 | 4.14 |
| F | 1 | 1.851 | 29.241 | 47.476 | 82.193 | 143 | 16.82 | 4.48 |
| F | 1 | 2.084 | 32.566 | 48.645 | 82.764 | 160 | 19.09 | 5.04 |
| F | 1 | 1.924 | 31.792 | 48.407 | 82.645 | 156 | 18.62 | 4.92 |
| F | 1 | 1.894 | 29.209 | 47.349 | 82.097 | 140 | 16.58 | 4.39 |
| F | 1 | 1.954 | 34.198 | 49.856 | 83.472 | 183 | 21.43 | 5.72 |
| F | 1 | 1.956 | 33.842 | 49.675 | 83.370 | 179 | 21.08 | 5.62 |
| F | 1 | 1.841 | 32.748 | 48.879 | 82.905 | 165 | 19.54 | 5.17 |
| F | 1 | 1.832 | 30.518 | 47.940 | 82.420 | 150 | 17.72 | 4.70 |
| F | 1 | 2.063 | 32.290 | 48.469 | 82.670 | 157 | 18.75 | 4.95 |
| F | 1 | 1.917 | 27.770 | 46.357 | 81.543 | 122 | 14.66 | 3.86 |
| F | 1 | 1.975 | 30.214 | 47.861 | 82.386 | 149 | 17.57 | 4.67 |
| F | 1 | 1.928 | 28.439 | 46.620 | 81.680 | 127 | 15.17 | 3.99 |
| F | 1 | 1.979 | 29.717 | 47.718 | 82.317 | 147 | 17.29 | 4.60 |
| Ti | 1 | 1.747 | 34.438 | 50.672 | 84.009 | 505 | 9.41 | 2.55 |
| Ti | 1 | 1.746 | 35.276 | 51.523 | 84.521 | 547 | 10.09 | 2.76 |
| Mn | 1 | 1.718 | 28.382 | 47.560 | 82.293 | 425 | 6.07 | 1.64 |
| Mn | 1 | 1.718 | 35.840 | 51.813 | 84.668 | 641 | 9.01 | 2.46 |
| Mn | 1 | 1.724 | 28.281 | 47.528 | 82.273 | 423 | 6.05 | 1.63 |
| Fe | 1 | 1.842 | 26.528 | 45.879 | 81.286 | 336 | 4.83 | 1.27 |
| Fe | 1 | 1.833 | 25.731 | 45.679 | 81.189 | 328 | 4.70 | 1.24 |
| Zr | 1 | 1.890 | 23.432 | 44.905 | 80.800 | 479 | 2.57 | 0.68 |
| Zr | 1 | 1.888 | 22.764 | 44.635 | 80.658 | 458 | 2.46 | 0.65 |
| Sn | 1 | 1.873 | 17.790 | 43.084 | 79.855 | 444 | 1.39 | 0.37 |
| Sn | 1 | 1.870 | 19.730 | 43.737 | 80.200 | 510 | 1.60 | 0.43 |
| Sn | 1 | 1.928 | 21.550 | 44.462 | 80.581 | 583 | 1.84 | 0.49 |

### Ordering F2-1

The phonons are the learned potential's, from a supercell of 448 atoms and a mesh of 8×6×6 wave vectors. Distances are those of its static structure, with no thermal expansion.

#### Near contacts

Each row is a set of contacts that symmetry makes equal, in the first shell of its two elements. Two elements are listed if their shortest distance is within 1.25 times the larger of their nearest-neighbour distances. A shell ends at the widest gap in their distances that begins within 1.35 times the shortest. σ² is in Å². The last column is the share of the two atoms' separate motion at 300 K that their moving together removes.

| Pair | Length (Å) | In the primitive cell | σ² at 20 K | σ² at 100 K | σ² at 200 K | σ² at 300 K | σ² at 450 K | σ² at 600 K | Correlation |
| --- | --- | --- | --- | --- | --- | --- | --- | --- | --- |
| Ti–F | 1.740 | 1 | 0.0017 | 0.0017 | 0.0017 | 0.0018 | 0.0021 | 0.0025 | 87% |
| Ti–F | 1.742 | 1 | 0.0016 | 0.0017 | 0.0017 | 0.0018 | 0.0020 | 0.0024 | 91% |
| Ti–F | 1.836 | 1 | 0.0024 | 0.0026 | 0.0032 | 0.0039 | 0.0051 | 0.0064 | 74% |
| Ti–F | 1.857 | 1 | 0.0022 | 0.0022 | 0.0024 | 0.0027 | 0.0033 | 0.0041 | 81% |
| Ti–F | 1.881 | 1 | 0.0024 | 0.0024 | 0.0027 | 0.0031 | 0.0039 | 0.0049 | 74% |
| Ti–F | 1.888 | 1 | 0.0024 | 0.0025 | 0.0027 | 0.0032 | 0.0040 | 0.0050 | 74% |
| Ti–F | 1.904 | 1 | 0.0025 | 0.0026 | 0.0028 | 0.0033 | 0.0042 | 0.0053 | 84% |
| Ti–F | 1.912 | 1 | 0.0027 | 0.0029 | 0.0033 | 0.0041 | 0.0054 | 0.0068 | 71% |
| Ti–F | 1.913 | 1 | 0.0028 | 0.0029 | 0.0033 | 0.0039 | 0.0052 | 0.0066 | 73% |
| Ti–F | 1.929 | 1 | 0.0026 | 0.0027 | 0.0030 | 0.0035 | 0.0045 | 0.0057 | 74% |
| Ti–F | 1.931 | 1 | 0.0029 | 0.0030 | 0.0034 | 0.0042 | 0.0055 | 0.0070 | 71% |
| Ti–F | 1.934 | 1 | 0.0027 | 0.0028 | 0.0031 | 0.0036 | 0.0047 | 0.0059 | 76% |
| Mn–F | 1.718 | 1 | 0.0017 | 0.0017 | 0.0017 | 0.0018 | 0.0021 | 0.0024 | 92% |
| Mn–F | 1.721 | 1 | 0.0017 | 0.0017 | 0.0017 | 0.0018 | 0.0021 | 0.0024 | 91% |
| Mn–F | 1.726 | 1 | 0.0017 | 0.0017 | 0.0017 | 0.0018 | 0.0021 | 0.0025 | 92% |
| Mn–F | 1.819 | 1 | 0.0021 | 0.0021 | 0.0023 | 0.0026 | 0.0032 | 0.0039 | 81% |
| Mn–F | 1.822 | 1 | 0.0021 | 0.0021 | 0.0022 | 0.0025 | 0.0031 | 0.0038 | 76% |
| Mn–F | 1.830 | 1 | 0.0022 | 0.0022 | 0.0023 | 0.0026 | 0.0032 | 0.0040 | 75% |
| Mn–F | 1.831 | 1 | 0.0022 | 0.0022 | 0.0024 | 0.0027 | 0.0033 | 0.0041 | 87% |
| Mn–F | 1.842 | 1 | 0.0023 | 0.0023 | 0.0024 | 0.0028 | 0.0035 | 0.0043 | 81% |
| Mn–F | 1.893 | 1 | 0.0024 | 0.0026 | 0.0029 | 0.0035 | 0.0046 | 0.0057 | 72% |
| Mn–F | 1.897 | 1 | 0.0024 | 0.0026 | 0.0029 | 0.0035 | 0.0046 | 0.0058 | 71% |
| Mn–F | 1.904 | 1 | 0.0025 | 0.0026 | 0.0030 | 0.0036 | 0.0047 | 0.0059 | 72% |
| Mn–F | 1.907 | 1 | 0.0025 | 0.0026 | 0.0030 | 0.0036 | 0.0047 | 0.0059 | 73% |
| Mn–F | 1.949 | 1 | 0.0029 | 0.0030 | 0.0034 | 0.0042 | 0.0056 | 0.0071 | 82% |
| Mn–F | 1.988 | 1 | 0.0032 | 0.0033 | 0.0039 | 0.0048 | 0.0065 | 0.0083 | 78% |
| Mn–F | 1.992 | 1 | 0.0028 | 0.0029 | 0.0035 | 0.0043 | 0.0058 | 0.0073 | 74% |
| Mn–F | 2.027 | 1 | 0.0030 | 0.0032 | 0.0039 | 0.0049 | 0.0066 | 0.0085 | 70% |
| Mn–F | 2.078 | 1 | 0.0039 | 0.0042 | 0.0054 | 0.0071 | 0.0099 | 0.0128 | 60% |
| Mn–F | 2.129 | 1 | 0.0041 | 0.0045 | 0.0060 | 0.0079 | 0.0111 | 0.0144 | 57% |
| Fe–F | 1.826 | 1 | 0.0021 | 0.0021 | 0.0022 | 0.0024 | 0.0030 | 0.0037 | 82% |
| Fe–F | 1.843 | 1 | 0.0022 | 0.0022 | 0.0023 | 0.0026 | 0.0033 | 0.0040 | 80% |
| Fe–F | 1.889 | 1 | 0.0025 | 0.0025 | 0.0028 | 0.0032 | 0.0041 | 0.0052 | 77% |
| Fe–F | 1.913 | 1 | 0.0026 | 0.0027 | 0.0031 | 0.0037 | 0.0049 | 0.0062 | 75% |
| Fe–F | 1.923 | 1 | 0.0027 | 0.0028 | 0.0032 | 0.0038 | 0.0051 | 0.0064 | 74% |
| Fe–F | 1.945 | 1 | 0.0027 | 0.0028 | 0.0033 | 0.0040 | 0.0053 | 0.0067 | 71% |
| Fe–F | 1.968 | 1 | 0.0028 | 0.0029 | 0.0034 | 0.0041 | 0.0055 | 0.0070 | 71% |
| Fe–F | 1.975 | 1 | 0.0028 | 0.0030 | 0.0035 | 0.0043 | 0.0057 | 0.0073 | 70% |
| Fe–F | 1.979 | 1 | 0.0028 | 0.0030 | 0.0035 | 0.0044 | 0.0059 | 0.0075 | 68% |
| Fe–F | 1.986 | 1 | 0.0029 | 0.0031 | 0.0038 | 0.0048 | 0.0065 | 0.0083 | 64% |
| Fe–F | 1.986 | 1 | 0.0034 | 0.0036 | 0.0045 | 0.0057 | 0.0079 | 0.0101 | 63% |
| Fe–F | 2.016 | 1 | 0.0036 | 0.0040 | 0.0052 | 0.0068 | 0.0094 | 0.0122 | 57% |
| Zr–F | 1.889 | 1 | 0.0016 | 0.0017 | 0.0017 | 0.0018 | 0.0022 | 0.0026 | 87% |
| Zr–F | 1.892 | 1 | 0.0017 | 0.0017 | 0.0017 | 0.0019 | 0.0022 | 0.0026 | 86% |
| Zr–F | 2.029 | 1 | 0.0022 | 0.0022 | 0.0025 | 0.0029 | 0.0038 | 0.0047 | 75% |
| Zr–F | 2.043 | 1 | 0.0023 | 0.0023 | 0.0026 | 0.0032 | 0.0041 | 0.0052 | 73% |
| Zr–F | 2.067 | 1 | 0.0025 | 0.0026 | 0.0029 | 0.0036 | 0.0047 | 0.0060 | 75% |
| Zr–F | 2.116 | 1 | 0.0025 | 0.0027 | 0.0033 | 0.0041 | 0.0055 | 0.0070 | 63% |
| Zr–F | 2.120 | 1 | 0.0026 | 0.0028 | 0.0033 | 0.0042 | 0.0056 | 0.0072 | 64% |
| Zr–F | 2.120 | 1 | 0.0027 | 0.0028 | 0.0032 | 0.0039 | 0.0052 | 0.0067 | 74% |
| Zr–F | 2.127 | 1 | 0.0028 | 0.0030 | 0.0036 | 0.0046 | 0.0062 | 0.0079 | 66% |
| Zr–F | 2.148 | 1 | 0.0029 | 0.0032 | 0.0040 | 0.0052 | 0.0071 | 0.0091 | 65% |
| Zr–F | 2.175 | 1 | 0.0033 | 0.0037 | 0.0050 | 0.0066 | 0.0092 | 0.0120 | 55% |
| Zr–F | 2.183 | 1 | 0.0031 | 0.0033 | 0.0042 | 0.0053 | 0.0074 | 0.0095 | 61% |
| Zr–F | 2.217 | 1 | 0.0030 | 0.0034 | 0.0046 | 0.0060 | 0.0083 | 0.0108 | 60% |
| Zr–F | 2.222 | 1 | 0.0030 | 0.0033 | 0.0042 | 0.0055 | 0.0076 | 0.0098 | 60% |
| Zr–F | 2.257 | 1 | 0.0035 | 0.0038 | 0.0050 | 0.0066 | 0.0093 | 0.0121 | 55% |
| Zr–F | 2.299 | 1 | 0.0037 | 0.0042 | 0.0057 | 0.0076 | 0.0107 | 0.0139 | 51% |
| Sn–F | 1.866 | 1 | 0.0015 | 0.0015 | 0.0015 | 0.0016 | 0.0019 | 0.0023 | 89% |
| Sn–F | 1.872 | 1 | 0.0015 | 0.0015 | 0.0016 | 0.0017 | 0.0020 | 0.0024 | 89% |
| Sn–F | 1.897 | 1 | 0.0017 | 0.0018 | 0.0019 | 0.0022 | 0.0027 | 0.0033 | 85% |
| Sn–F | 1.934 | 1 | 0.0018 | 0.0019 | 0.0020 | 0.0022 | 0.0028 | 0.0034 | 87% |
| Sn–F | 1.946 | 1 | 0.0018 | 0.0019 | 0.0020 | 0.0022 | 0.0028 | 0.0034 | 83% |
| Sn–F | 1.963 | 1 | 0.0020 | 0.0020 | 0.0022 | 0.0025 | 0.0032 | 0.0040 | 88% |
| Sn–F | 1.964 | 1 | 0.0020 | 0.0020 | 0.0022 | 0.0025 | 0.0031 | 0.0039 | 81% |
| Sn–F | 1.967 | 1 | 0.0019 | 0.0020 | 0.0022 | 0.0025 | 0.0032 | 0.0040 | 80% |
| Sn–F | 1.986 | 1 | 0.0020 | 0.0021 | 0.0023 | 0.0026 | 0.0034 | 0.0042 | 81% |
| Sn–F | 1.987 | 1 | 0.0021 | 0.0021 | 0.0023 | 0.0027 | 0.0034 | 0.0042 | 80% |
| Sn–F | 2.005 | 1 | 0.0022 | 0.0022 | 0.0025 | 0.0030 | 0.0040 | 0.0050 | 74% |
| Sn–F | 2.010 | 1 | 0.0023 | 0.0024 | 0.0027 | 0.0033 | 0.0044 | 0.0055 | 79% |
| Sn–F | 2.043 | 1 | 0.0025 | 0.0025 | 0.0029 | 0.0036 | 0.0048 | 0.0061 | 73% |
| Sn–F | 2.049 | 1 | 0.0024 | 0.0025 | 0.0030 | 0.0037 | 0.0049 | 0.0062 | 73% |
| Sn–F | 2.084 | 1 | 0.0026 | 0.0029 | 0.0036 | 0.0046 | 0.0063 | 0.0081 | 64% |
| Sn–F | 2.091 | 1 | 0.0026 | 0.0029 | 0.0036 | 0.0046 | 0.0064 | 0.0082 | 62% |
| Sn–F | 2.103 | 1 | 0.0031 | 0.0034 | 0.0043 | 0.0056 | 0.0078 | 0.0101 | 69% |
| Sn–F | 2.112 | 1 | 0.0030 | 0.0034 | 0.0044 | 0.0058 | 0.0081 | 0.0105 | 70% |
| Sn–F | 2.119 | 1 | 0.0027 | 0.0030 | 0.0038 | 0.0049 | 0.0067 | 0.0086 | 63% |
| Sn–F | 2.289 | 1 | 0.0052 | 0.0089 | 0.0152 | 0.0220 | 0.0323 | 0.0428 | 5% |

Where a shell is narrow, a measurement sees its thermal σ² and the static variance of its lengths added together. By kind, and split at any gap of over 0.2 Å, these are:

| Pair | Contacts in the primitive cell | Mean length (Å) | Static variance (Å²) | Thermal σ² at 20 K (Å²) | At 300 K | Range of lengths (Å) | Range of σ² at 300 K |
| --- | --- | --- | --- | --- | --- | --- | --- |
| Ti–F | 12 | 1.872 | 0.0043 | 0.0024 | 0.0032 | 1.740 to 1.934 | 0.0018 to 0.0042 |
| Mn–F | 18 | 1.893 | 0.0133 | 0.0025 | 0.0037 | 1.718 to 2.129 | 0.0018 to 0.0079 |
| Fe–F | 12 | 1.937 | 0.0033 | 0.0028 | 0.0042 | 1.826 to 2.016 | 0.0024 to 0.0068 |
| Zr–F | 16 | 2.119 | 0.0126 | 0.0027 | 0.0046 | 1.889 to 2.299 | 0.0018 to 0.0076 |
| Sn–F | 20 | 2.014 | 0.0096 | 0.0023 | 0.0042 | 1.866 to 2.289 | 0.0016 to 0.0220 |

#### Pair distribution

Every pair within 13.5 Å adds a Gaussian of variance σ² at its distance. With ρᵢⱼ(r) the pairs of two elements per Å and per atom, each counted from both of its atoms, ρ the atoms per Å³ and w an element's weight, G(r) = Σ wᵢ·wⱼ·ρᵢⱼ(r)/(⟨w⟩²·r) − 4πr·ρ. Here ρ = 1/12.687. For X-rays w is taken as the atomic number, and for neutrons it is the natural element's scattering length in pymatgen's table. That length is negative for Mn and Ti, whose pairs with the other elements give negative peaks. At 300 K, in 1/Å²:

| r (Å) | X-rays | neutrons |
| --- | --- | --- |
| 1.20 | −1.19 | −1.19 |
| 1.30 | −1.29 | −1.29 |
| 1.40 | −1.39 | −1.39 |
| 1.50 | −1.49 | −1.49 |
| 1.60 | −1.57 | −1.59 |
| 1.70 | −0.79 | −2.32 |
| 1.80 | 0.50 | −1.96 |
| 1.90 | 4.20 | 0.28 |
| 2.00 | 3.64 | 1.41 |
| 2.10 | 1.60 | 0.43 |
| 2.20 | −0.30 | −0.74 |
| 2.30 | −1.39 | −1.12 |
| 2.40 | −1.48 | −0.14 |
| 2.50 | −0.93 | 2.10 |
| 2.60 | −0.35 | 4.21 |
| 2.70 | −0.47 | 4.10 |
| 2.80 | −1.04 | 2.49 |
| 2.90 | −1.60 | 0.88 |
| 3.00 | −1.88 | −0.15 |
| 3.10 | −1.87 | −0.78 |
| 3.20 | −2.30 | −1.42 |
| 3.30 | −2.35 | −1.95 |
| 3.40 | −1.48 | −2.15 |
| 3.50 | −0.63 | −2.04 |
| 3.60 | −1.26 | −1.70 |
| 3.70 | −0.06 | −0.97 |
| 3.80 | 3.07 | −0.16 |
| 3.90 | 3.98 | 0.39 |
| 4.00 | 2.18 | 0.54 |
| 4.10 | 1.36 | 0.39 |
| 4.20 | 0.97 | 0.16 |
| 4.30 | 1.10 | −0.05 |
| 4.40 | 1.44 | −0.26 |
| 4.50 | 1.31 | −0.39 |
| 4.60 | 0.54 | −0.21 |
| 4.70 | −0.30 | 0.22 |
| 4.80 | −0.79 | 0.53 |
| 4.90 | −1.00 | 0.57 |
| 5.00 | −1.17 | 0.44 |
| 5.10 | −1.43 | 0.30 |
| 5.20 | −1.52 | 0.21 |
| 5.30 | −1.17 | 0.04 |
| 5.40 | −1.14 | −0.29 |
| 5.50 | −1.09 | −0.48 |
| 5.60 | 0.03 | −0.15 |
| 5.70 | 1.62 | 0.33 |
| 5.80 | 1.74 | 0.19 |
| 5.90 | 1.11 | 0.11 |
| 6.00 | 0.52 | 0.31 |
| 6.10 | 0.05 | 0.53 |
| 6.20 | 0.08 | 0.57 |
| 6.30 | 0.50 | 0.27 |
| 6.40 | 0.61 | −0.37 |
| 6.50 | 0.49 | −0.80 |
| 6.60 | 0.05 | −0.68 |
| 6.70 | −0.45 | −0.47 |
| 6.80 | −0.80 | −0.68 |
| 6.90 | −0.81 | −1.02 |
| 7.00 | −0.57 | −0.95 |
| 7.10 | −0.52 | −0.41 |
| 7.20 | −0.62 | 0.32 |
| 7.30 | −0.58 | 1.03 |
| 7.40 | −0.06 | 1.48 |
| 7.50 | 1.06 | 1.73 |
| 7.60 | 1.44 | 1.48 |
| 7.70 | 0.56 | 0.56 |
| 7.80 | 0.24 | −0.10 |
| 7.90 | −0.14 | −0.29 |
| 8.00 | −0.63 | −0.10 |

#### Kinetic energies and isotopes

An atom's kinetic energy K is half of its share of every mode's energy, and its mean force constant is its mass times its mean square angular frequency. K exceeds the classical 3kT/2 by an amount that, when hot, goes as the force constant over the mass, so among one element's sites the stiffest draws the heavy isotopes most. Modes too soft to count elsewhere are given their classical energy here. For a nominal isotope one unit heavier than the element's mean mass m, whether or not it has one, ln β = (K/kT − 3/2)/(m + 1), to first order in the mass. For the first site below at 300 K that is (47.717/25.852 − 1.5)/(19.00 + 1) = 17.29×10⁻³. Between two phases at equilibrium the difference of their 1000 ln β is the vibrational part of the fractionation, per thousand. In the heaviest elements the nucleus's size matters more.

| Element | Atoms | Nearest neighbour (Å) | K at 20 K (meV) | K at 300 K | K at 600 K | Force constant (N/m) | 1000 ln β at 300 K | At 600 K |
| --- | --- | --- | --- | --- | --- | --- | --- | --- |
| F | 1 | 1.826 | 28.306 | 47.717 | 82.388 | 150 | 17.29 | 4.67 |
| F | 1 | 1.843 | 27.604 | 47.028 | 81.974 | 137 | 15.96 | 4.27 |
| F | 1 | 1.913 | 28.753 | 46.889 | 81.835 | 131 | 15.69 | 4.14 |
| F | 1 | 1.923 | 28.733 | 46.783 | 81.769 | 129 | 15.48 | 4.07 |
| F | 1 | 1.819 | 29.484 | 47.809 | 82.388 | 149 | 17.47 | 4.67 |
| F | 1 | 1.857 | 28.638 | 47.584 | 82.289 | 147 | 17.03 | 4.58 |
| F | 1 | 1.945 | 29.077 | 47.154 | 81.986 | 136 | 16.20 | 4.28 |
| F | 1 | 1.889 | 29.034 | 47.011 | 81.900 | 133 | 15.93 | 4.20 |
| F | 1 | 1.726 | 28.823 | 48.788 | 83.091 | 173 | 19.36 | 5.35 |
| F | 1 | 1.889 | 28.864 | 48.521 | 82.881 | 166 | 18.85 | 5.15 |
| F | 1 | 1.872 | 29.885 | 49.087 | 83.207 | 176 | 19.94 | 5.47 |
| F | 1 | 1.718 | 28.689 | 48.810 | 83.119 | 175 | 19.40 | 5.38 |
| F | 1 | 1.721 | 30.542 | 49.348 | 83.375 | 182 | 20.45 | 5.63 |
| F | 1 | 1.892 | 28.900 | 48.482 | 82.852 | 165 | 18.77 | 5.12 |
| F | 1 | 1.866 | 29.947 | 49.241 | 83.316 | 180 | 20.24 | 5.57 |
| F | 1 | 1.742 | 29.106 | 49.274 | 83.421 | 185 | 20.30 | 5.67 |
| F | 1 | 1.893 | 29.956 | 47.984 | 82.476 | 152 | 17.81 | 4.76 |
| F | 1 | 1.904 | 29.654 | 47.887 | 82.427 | 150 | 17.62 | 4.71 |
| F | 1 | 1.822 | 31.426 | 48.751 | 82.901 | 165 | 19.29 | 5.17 |
| F | 1 | 1.907 | 29.037 | 47.588 | 82.255 | 145 | 17.04 | 4.54 |
| F | 1 | 1.830 | 30.589 | 48.256 | 82.620 | 156 | 18.33 | 4.90 |
| F | 1 | 1.888 | 29.674 | 47.888 | 82.425 | 150 | 17.62 | 4.71 |
| F | 1 | 1.897 | 28.802 | 47.641 | 82.303 | 147 | 17.14 | 4.59 |
| F | 1 | 1.881 | 30.464 | 48.258 | 82.630 | 157 | 18.34 | 4.91 |
| F | 1 | 1.836 | 28.745 | 47.414 | 82.180 | 143 | 16.70 | 4.47 |
| F | 1 | 1.740 | 30.377 | 49.602 | 83.583 | 190 | 20.94 | 5.83 |
| F | 1 | 1.964 | 29.950 | 47.852 | 82.393 | 149 | 17.55 | 4.68 |
| F | 1 | 1.946 | 31.513 | 48.724 | 82.884 | 165 | 19.24 | 5.15 |
| F | 1 | 1.967 | 30.695 | 48.333 | 82.671 | 158 | 18.48 | 4.95 |
| F | 1 | 1.897 | 29.418 | 48.466 | 82.819 | 164 | 18.74 | 5.09 |
| F | 1 | 1.929 | 28.367 | 46.860 | 81.832 | 132 | 15.63 | 4.14 |
| F | 1 | 1.912 | 29.746 | 47.361 | 82.090 | 139 | 16.60 | 4.39 |
| F | 1 | 2.043 | 33.410 | 49.021 | 82.966 | 166 | 19.81 | 5.23 |
| F | 1 | 1.904 | 29.059 | 47.240 | 82.034 | 138 | 16.37 | 4.33 |
| F | 1 | 1.934 | 31.739 | 48.315 | 82.589 | 155 | 18.45 | 4.87 |
| F | 1 | 1.934 | 33.589 | 49.731 | 83.426 | 181 | 21.19 | 5.68 |
| F | 1 | 2.067 | 32.547 | 48.696 | 82.799 | 161 | 19.18 | 5.07 |
| F | 1 | 1.842 | 32.622 | 48.818 | 82.871 | 163 | 19.42 | 5.14 |
| F | 1 | 1.831 | 30.446 | 47.915 | 82.408 | 149 | 17.67 | 4.69 |
| F | 1 | 1.963 | 33.085 | 49.176 | 83.090 | 171 | 20.11 | 5.35 |
| F | 1 | 1.913 | 27.928 | 46.460 | 81.601 | 124 | 14.86 | 3.91 |
| F | 1 | 1.968 | 30.186 | 47.905 | 82.415 | 150 | 17.65 | 4.70 |
| F | 1 | 1.931 | 28.425 | 46.661 | 81.704 | 127 | 15.25 | 4.01 |
| F | 1 | 1.975 | 29.814 | 47.696 | 82.298 | 146 | 17.25 | 4.59 |
| Ti | 1 | 1.742 | 34.868 | 51.214 | 84.345 | 533 | 9.84 | 2.69 |
| Ti | 1 | 1.740 | 34.525 | 50.788 | 84.087 | 512 | 9.51 | 2.58 |
| Mn | 1 | 1.721 | 36.155 | 52.039 | 84.797 | 653 | 9.17 | 2.50 |
| Mn | 1 | 1.726 | 29.023 | 47.942 | 82.500 | 444 | 6.34 | 1.71 |
| Mn | 1 | 1.718 | 27.832 | 47.269 | 82.134 | 411 | 5.87 | 1.58 |
| Fe | 1 | 1.843 | 26.404 | 45.842 | 81.267 | 335 | 4.81 | 1.26 |
| Fe | 1 | 1.826 | 25.811 | 45.712 | 81.208 | 330 | 4.72 | 1.24 |
| Zr | 1 | 1.889 | 23.397 | 44.910 | 80.803 | 480 | 2.57 | 0.68 |
| Zr | 1 | 1.892 | 22.596 | 44.472 | 80.566 | 445 | 2.39 | 0.63 |
| Sn | 1 | 1.866 | 19.775 | 43.775 | 80.228 | 516 | 1.61 | 0.43 |
| Sn | 1 | 1.872 | 18.581 | 43.470 | 80.061 | 483 | 1.52 | 0.40 |
| Sn | 1 | 1.897 | 21.431 | 44.476 | 80.595 | 586 | 1.84 | 0.49 |

### Ordering F2-190

The phonons are the learned potential's, from a supercell of 3360 atoms and a mesh of 8×6×6 wave vectors. Distances are those of its static structure, with no thermal expansion.

#### Near contacts

Each row is a set of contacts that symmetry makes equal, in the first shell of its two elements. Two elements are listed if their shortest distance is within 1.25 times the larger of their nearest-neighbour distances. A shell ends at the widest gap in their distances that begins within 1.35 times the shortest. σ² is in Å². The last column is the share of the two atoms' separate motion at 300 K that their moving together removes.

| Pair | Length (Å) | In the primitive cell | σ² at 20 K | σ² at 100 K | σ² at 200 K | σ² at 300 K | σ² at 450 K | σ² at 600 K | Correlation |
| --- | --- | --- | --- | --- | --- | --- | --- | --- | --- |
| Ti–F | 1.726 | 1 | 0.0016 | 0.0016 | 0.0016 | 0.0017 | 0.0019 | 0.0022 | 93% |
| Ti–F | 1.727 | 1 | 0.0016 | 0.0016 | 0.0016 | 0.0017 | 0.0019 | 0.0022 | 91% |
| Ti–F | 1.805 | 1 | 0.0020 | 0.0021 | 0.0023 | 0.0026 | 0.0032 | 0.0039 | 83% |
| Ti–F | 1.851 | 1 | 0.0022 | 0.0023 | 0.0025 | 0.0028 | 0.0035 | 0.0043 | 79% |
| Ti–F | 1.872 | 1 | 0.0022 | 0.0022 | 0.0024 | 0.0027 | 0.0034 | 0.0042 | 75% |
| Ti–F | 1.873 | 1 | 0.0023 | 0.0024 | 0.0026 | 0.0030 | 0.0037 | 0.0046 | 74% |
| Ti–F | 1.886 | 1 | 0.0024 | 0.0025 | 0.0027 | 0.0031 | 0.0040 | 0.0050 | 74% |
| Ti–F | 1.897 | 1 | 0.0023 | 0.0023 | 0.0025 | 0.0029 | 0.0037 | 0.0046 | 73% |
| Ti–F | 1.920 | 1 | 0.0024 | 0.0025 | 0.0028 | 0.0033 | 0.0042 | 0.0053 | 80% |
| Ti–F | 1.953 | 1 | 0.0026 | 0.0028 | 0.0032 | 0.0039 | 0.0051 | 0.0065 | 74% |
| Ti–F | 1.973 | 1 | 0.0028 | 0.0029 | 0.0033 | 0.0039 | 0.0051 | 0.0065 | 84% |
| Ti–F | 1.987 | 1 | 0.0028 | 0.0029 | 0.0033 | 0.0040 | 0.0053 | 0.0068 | 80% |
| Mn–F | 1.716 | 1 | 0.0017 | 0.0017 | 0.0017 | 0.0018 | 0.0021 | 0.0024 | 91% |
| Mn–F | 1.725 | 1 | 0.0017 | 0.0017 | 0.0017 | 0.0018 | 0.0021 | 0.0025 | 89% |
| Mn–F | 1.754 | 1 | 0.0018 | 0.0019 | 0.0019 | 0.0021 | 0.0025 | 0.0030 | 89% |
| Mn–F | 1.804 | 1 | 0.0021 | 0.0021 | 0.0023 | 0.0025 | 0.0031 | 0.0039 | 82% |
| Mn–F | 1.826 | 1 | 0.0022 | 0.0022 | 0.0024 | 0.0027 | 0.0034 | 0.0042 | 81% |
| Mn–F | 1.849 | 1 | 0.0023 | 0.0024 | 0.0025 | 0.0029 | 0.0037 | 0.0046 | 73% |
| Mn–F | 1.851 | 1 | 0.0023 | 0.0023 | 0.0025 | 0.0029 | 0.0037 | 0.0046 | 73% |
| Mn–F | 1.858 | 1 | 0.0023 | 0.0023 | 0.0025 | 0.0029 | 0.0036 | 0.0045 | 84% |
| Mn–F | 1.866 | 1 | 0.0023 | 0.0024 | 0.0025 | 0.0029 | 0.0037 | 0.0046 | 85% |
| Mn–F | 1.894 | 1 | 0.0024 | 0.0024 | 0.0027 | 0.0031 | 0.0040 | 0.0050 | 80% |
| Mn–F | 1.901 | 1 | 0.0025 | 0.0026 | 0.0030 | 0.0035 | 0.0046 | 0.0058 | 75% |
| Mn–F | 1.931 | 1 | 0.0028 | 0.0030 | 0.0035 | 0.0043 | 0.0057 | 0.0073 | 68% |
| Mn–F | 1.945 | 1 | 0.0027 | 0.0029 | 0.0034 | 0.0042 | 0.0055 | 0.0070 | 69% |
| Mn–F | 1.986 | 1 | 0.0030 | 0.0033 | 0.0042 | 0.0053 | 0.0073 | 0.0094 | 61% |
| Mn–F | 2.051 | 1 | 0.0031 | 0.0034 | 0.0042 | 0.0054 | 0.0074 | 0.0095 | 65% |
| Mn–F | 2.066 | 1 | 0.0033 | 0.0036 | 0.0046 | 0.0060 | 0.0083 | 0.0107 | 62% |
| Mn–F | 2.094 | 1 | 0.0034 | 0.0037 | 0.0048 | 0.0063 | 0.0087 | 0.0112 | 60% |
| Mn–F | 2.094 | 1 | 0.0034 | 0.0037 | 0.0047 | 0.0061 | 0.0084 | 0.0109 | 61% |
| Fe–F | 1.754 | 1 | 0.0017 | 0.0017 | 0.0017 | 0.0019 | 0.0022 | 0.0025 | 92% |
| Fe–F | 1.758 | 1 | 0.0017 | 0.0017 | 0.0018 | 0.0019 | 0.0022 | 0.0026 | 93% |
| Fe–F | 1.899 | 1 | 0.0025 | 0.0025 | 0.0028 | 0.0033 | 0.0042 | 0.0053 | 80% |
| Fe–F | 1.926 | 1 | 0.0024 | 0.0025 | 0.0028 | 0.0033 | 0.0043 | 0.0053 | 80% |
| Fe–F | 1.927 | 1 | 0.0025 | 0.0026 | 0.0029 | 0.0034 | 0.0045 | 0.0056 | 71% |
| Fe–F | 1.929 | 1 | 0.0027 | 0.0027 | 0.0031 | 0.0037 | 0.0048 | 0.0061 | 77% |
| Fe–F | 1.940 | 1 | 0.0026 | 0.0027 | 0.0030 | 0.0036 | 0.0047 | 0.0059 | 71% |
| Fe–F | 1.984 | 1 | 0.0031 | 0.0032 | 0.0038 | 0.0047 | 0.0063 | 0.0080 | 71% |
| Fe–F | 1.993 | 1 | 0.0030 | 0.0032 | 0.0039 | 0.0050 | 0.0067 | 0.0086 | 59% |
| Fe–F | 1.993 | 1 | 0.0031 | 0.0032 | 0.0040 | 0.0050 | 0.0068 | 0.0087 | 61% |
| Fe–F | 2.133 | 1 | 0.0047 | 0.0054 | 0.0076 | 0.0103 | 0.0148 | 0.0193 | 59% |
| Fe–F | 2.241 | 1 | 0.0065 | 0.0086 | 0.0138 | 0.0197 | 0.0288 | 0.0380 | 37% |
| Zr–F | 1.885 | 1 | 0.0016 | 0.0016 | 0.0017 | 0.0018 | 0.0021 | 0.0026 | 88% |
| Zr–F | 1.885 | 1 | 0.0016 | 0.0016 | 0.0017 | 0.0018 | 0.0021 | 0.0026 | 87% |
| Zr–F | 2.054 | 1 | 0.0023 | 0.0024 | 0.0026 | 0.0031 | 0.0041 | 0.0051 | 72% |
| Zr–F | 2.059 | 1 | 0.0023 | 0.0024 | 0.0027 | 0.0032 | 0.0042 | 0.0052 | 72% |
| Zr–F | 2.070 | 1 | 0.0025 | 0.0025 | 0.0029 | 0.0035 | 0.0046 | 0.0058 | 74% |
| Zr–F | 2.102 | 1 | 0.0028 | 0.0029 | 0.0035 | 0.0044 | 0.0059 | 0.0076 | 71% |
| Zr–F | 2.102 | 1 | 0.0025 | 0.0027 | 0.0031 | 0.0038 | 0.0050 | 0.0064 | 73% |
| Zr–F | 2.111 | 1 | 0.0027 | 0.0028 | 0.0034 | 0.0042 | 0.0057 | 0.0072 | 70% |
| Zr–F | 2.132 | 1 | 0.0027 | 0.0029 | 0.0036 | 0.0046 | 0.0062 | 0.0080 | 60% |
| Zr–F | 2.161 | 1 | 0.0029 | 0.0032 | 0.0040 | 0.0051 | 0.0070 | 0.0090 | 56% |
| Zr–F | 2.187 | 1 | 0.0028 | 0.0031 | 0.0040 | 0.0051 | 0.0070 | 0.0090 | 64% |
| Zr–F | 2.200 | 1 | 0.0031 | 0.0034 | 0.0044 | 0.0057 | 0.0079 | 0.0102 | 59% |
| Zr–F | 2.251 | 1 | 0.0036 | 0.0042 | 0.0057 | 0.0077 | 0.0109 | 0.0142 | 53% |
| Zr–F | 2.251 | 1 | 0.0032 | 0.0036 | 0.0048 | 0.0064 | 0.0090 | 0.0116 | 55% |
| Zr–F | 2.266 | 1 | 0.0039 | 0.0043 | 0.0059 | 0.0079 | 0.0111 | 0.0145 | 55% |
| Zr–F | 2.386 | 1 | 0.0046 | 0.0055 | 0.0082 | 0.0113 | 0.0162 | 0.0213 | 42% |
| Sn–F | 1.872 | 1 | 0.0015 | 0.0015 | 0.0016 | 0.0017 | 0.0020 | 0.0024 | 91% |
| Sn–F | 1.883 | 1 | 0.0016 | 0.0016 | 0.0016 | 0.0017 | 0.0020 | 0.0024 | 89% |
| Sn–F | 1.929 | 1 | 0.0019 | 0.0019 | 0.0021 | 0.0024 | 0.0030 | 0.0037 | 84% |
| Sn–F | 1.940 | 1 | 0.0019 | 0.0019 | 0.0020 | 0.0022 | 0.0027 | 0.0034 | 84% |
| Sn–F | 1.944 | 1 | 0.0019 | 0.0019 | 0.0021 | 0.0023 | 0.0029 | 0.0036 | 83% |
| Sn–F | 1.947 | 1 | 0.0019 | 0.0019 | 0.0020 | 0.0022 | 0.0028 | 0.0034 | 85% |
| Sn–F | 1.948 | 1 | 0.0019 | 0.0019 | 0.0020 | 0.0022 | 0.0028 | 0.0034 | 84% |
| Sn–F | 1.948 | 1 | 0.0019 | 0.0019 | 0.0020 | 0.0023 | 0.0028 | 0.0035 | 84% |
| Sn–F | 1.950 | 1 | 0.0019 | 0.0019 | 0.0020 | 0.0023 | 0.0029 | 0.0036 | 83% |
| Sn–F | 1.960 | 1 | 0.0018 | 0.0019 | 0.0020 | 0.0023 | 0.0029 | 0.0035 | 83% |
| Sn–F | 1.969 | 1 | 0.0020 | 0.0020 | 0.0022 | 0.0025 | 0.0031 | 0.0039 | 79% |
| Sn–F | 1.977 | 1 | 0.0020 | 0.0021 | 0.0023 | 0.0026 | 0.0034 | 0.0042 | 83% |
| Sn–F | 1.993 | 1 | 0.0020 | 0.0021 | 0.0023 | 0.0027 | 0.0035 | 0.0044 | 76% |
| Sn–F | 1.999 | 1 | 0.0020 | 0.0021 | 0.0024 | 0.0029 | 0.0037 | 0.0046 | 73% |
| Sn–F | 2.008 | 1 | 0.0021 | 0.0022 | 0.0024 | 0.0029 | 0.0037 | 0.0047 | 79% |
| Sn–F | 2.021 | 1 | 0.0024 | 0.0025 | 0.0030 | 0.0037 | 0.0049 | 0.0062 | 81% |
| Sn–F | 2.038 | 1 | 0.0022 | 0.0023 | 0.0027 | 0.0033 | 0.0044 | 0.0056 | 69% |
| Sn–F | 2.051 | 1 | 0.0025 | 0.0027 | 0.0032 | 0.0040 | 0.0055 | 0.0070 | 81% |
| Sn–F | 2.368 | 1 | 0.0048 | 0.0081 | 0.0137 | 0.0198 | 0.0291 | 0.0384 | 10% |

Where a shell is narrow, a measurement sees its thermal σ² and the static variance of its lengths added together. By kind, and split at any gap of over 0.2 Å, these are:

| Pair | Contacts in the primitive cell | Mean length (Å) | Static variance (Å²) | Thermal σ² at 20 K (Å²) | At 300 K | Range of lengths (Å) | Range of σ² at 300 K |
| --- | --- | --- | --- | --- | --- | --- | --- |
| Ti–F | 12 | 1.872 | 0.0067 | 0.0023 | 0.0030 | 1.726 to 1.987 | 0.0017 to 0.0040 |
| Mn–F | 18 | 1.901 | 0.0136 | 0.0025 | 0.0037 | 1.716 to 2.094 | 0.0018 to 0.0063 |
| Fe–F | 12 | 1.956 | 0.0168 | 0.0030 | 0.0055 | 1.754 to 2.241 | 0.0019 to 0.0197 |
| Zr–F | 16 | 2.131 | 0.0162 | 0.0028 | 0.0050 | 1.885 to 2.386 | 0.0018 to 0.0113 |
| Sn–F from 1.87 Å | 18 | 1.965 | 0.0021 | 0.0020 | 0.0026 | 1.872 to 2.051 | 0.0017 to 0.0040 |
| Sn–F from 2.37 Å | 1 | 2.368 | 0.0000 | 0.0048 | 0.0198 | 2.368 to 2.368 | 0.0198 to 0.0198 |

#### Pair distribution

Every pair within 13.5 Å adds a Gaussian of variance σ² at its distance. With ρᵢⱼ(r) the pairs of two elements per Å and per atom, each counted from both of its atoms, ρ the atoms per Å³ and w an element's weight, G(r) = Σ wᵢ·wⱼ·ρᵢⱼ(r)/(⟨w⟩²·r) − 4πr·ρ. Here ρ = 1/12.911. For X-rays w is taken as the atomic number, and for neutrons it is the natural element's scattering length in pymatgen's table. That length is negative for Mn and Ti, whose pairs with the other elements give negative peaks. At 300 K, in 1/Å²:

| r (Å) | X-rays | neutrons |
| --- | --- | --- |
| 1.20 | −1.17 | −1.17 |
| 1.30 | −1.27 | −1.27 |
| 1.40 | −1.36 | −1.36 |
| 1.50 | −1.46 | −1.46 |
| 1.60 | −1.54 | −1.57 |
| 1.70 | −0.58 | −1.97 |
| 1.80 | 0.41 | −2.08 |
| 1.90 | 4.56 | 0.47 |
| 2.00 | 3.83 | 1.30 |
| 2.10 | 0.82 | −0.19 |
| 2.20 | −0.71 | −0.92 |
| 2.30 | −1.37 | −1.10 |
| 2.40 | −1.49 | −0.40 |
| 2.50 | −1.02 | 1.70 |
| 2.60 | −0.42 | 3.96 |
| 2.70 | −0.38 | 4.25 |
| 2.80 | −0.84 | 2.88 |
| 2.90 | −1.43 | 1.09 |
| 3.00 | −1.80 | −0.19 |
| 3.10 | −1.84 | −0.95 |
| 3.20 | −2.13 | −1.32 |
| 3.30 | −2.06 | −1.64 |
| 3.40 | −1.86 | −1.84 |
| 3.50 | −1.19 | −1.82 |
| 3.60 | −0.89 | −1.57 |
| 3.70 | −0.09 | −1.20 |
| 3.80 | 2.26 | −0.86 |
| 3.90 | 3.75 | −0.51 |
| 4.00 | 2.26 | 0.01 |
| 4.10 | 1.45 | 0.12 |
| 4.20 | 1.42 | 0.08 |
| 4.30 | 1.53 | 0.08 |
| 4.40 | 1.44 | 0.13 |
| 4.50 | 1.28 | 0.24 |
| 4.60 | 0.65 | 0.36 |
| 4.70 | −0.39 | 0.61 |
| 4.80 | −1.21 | 0.92 |
| 4.90 | −1.48 | 1.12 |
| 5.00 | −1.33 | 1.13 |
| 5.10 | −1.20 | 0.85 |
| 5.20 | −1.15 | 0.31 |
| 5.30 | −0.78 | −0.09 |
| 5.40 | −0.30 | −0.22 |
| 5.50 | −0.09 | −0.33 |
| 5.60 | 0.19 | −0.44 |
| 5.70 | 0.73 | −0.35 |
| 5.80 | 1.04 | −0.26 |
| 5.90 | 0.93 | −0.14 |
| 6.00 | 0.81 | 0.16 |
| 6.10 | 0.64 | 0.37 |
| 6.20 | 0.23 | 0.31 |
| 6.30 | −0.11 | −0.07 |
| 6.40 | −0.32 | −0.45 |
| 6.50 | −0.42 | −0.52 |
| 6.60 | −0.24 | −0.45 |
| 6.70 | −0.10 | −0.62 |
| 6.80 | −0.15 | −0.84 |
| 6.90 | −0.10 | −0.82 |
| 7.00 | −0.03 | −0.65 |
| 7.10 | −0.39 | −0.42 |
| 7.20 | −0.56 | 0.01 |
| 7.30 | −0.36 | 0.67 |
| 7.40 | −0.14 | 1.17 |
| 7.50 | −0.03 | 1.24 |
| 7.60 | 0.28 | 1.27 |
| 7.70 | 0.82 | 1.29 |
| 7.80 | 0.14 | 0.65 |
| 7.90 | −0.15 | 0.20 |
| 8.00 | 0.13 | 0.14 |

#### Kinetic energies and isotopes

An atom's kinetic energy K is half of its share of every mode's energy, and its mean force constant is its mass times its mean square angular frequency. K exceeds the classical 3kT/2 by an amount that, when hot, goes as the force constant over the mass, so among one element's sites the stiffest draws the heavy isotopes most. Modes too soft to count elsewhere are given their classical energy here. For a nominal isotope one unit heavier than the element's mean mass m, whether or not it has one, ln β = (K/kT − 3/2)/(m + 1), to first order in the mass. For the first site below at 300 K that is (46.972/25.852 − 1.5)/(19.00 + 1) = 15.85×10⁻³. Between two phases at equilibrium the difference of their 1000 ln β is the vibrational part of the fractionation, per thousand. In the heaviest elements the nucleus's size matters more.

| Element | Atoms | Nearest neighbour (Å) | K at 20 K (meV) | K at 300 K | K at 600 K | Force constant (N/m) | 1000 ln β at 300 K | At 600 K |
| --- | --- | --- | --- | --- | --- | --- | --- | --- |
| F | 1 | 1.899 | 27.911 | 46.972 | 81.916 | 134 | 15.85 | 4.22 |
| F | 1 | 1.926 | 30.349 | 48.770 | 82.964 | 168 | 19.33 | 5.23 |
| F | 1 | 1.858 | 28.818 | 47.009 | 81.908 | 134 | 15.92 | 4.21 |
| F | 1 | 1.754 | 28.812 | 48.096 | 82.626 | 158 | 18.02 | 4.90 |
| F | 1 | 1.920 | 31.453 | 48.810 | 82.936 | 166 | 19.40 | 5.20 |
| F | 1 | 1.826 | 28.475 | 47.184 | 82.031 | 138 | 16.26 | 4.33 |
| F | 1 | 1.977 | 30.657 | 48.005 | 82.461 | 151 | 17.85 | 4.74 |
| F | 1 | 1.883 | 28.981 | 48.707 | 83.002 | 170 | 19.21 | 5.27 |
| F | 1 | 1.754 | 26.349 | 47.856 | 82.580 | 157 | 17.56 | 4.86 |
| F | 1 | 1.727 | 29.822 | 49.631 | 83.648 | 192 | 20.99 | 5.89 |
| F | 1 | 1.885 | 29.183 | 48.684 | 82.976 | 169 | 19.16 | 5.24 |
| F | 1 | 1.758 | 26.672 | 47.985 | 82.646 | 159 | 17.81 | 4.92 |
| F | 1 | 1.726 | 29.592 | 49.716 | 83.713 | 195 | 21.16 | 5.95 |
| F | 1 | 1.872 | 29.538 | 49.034 | 83.179 | 176 | 19.84 | 5.44 |
| F | 1 | 1.885 | 29.216 | 48.684 | 82.975 | 169 | 19.16 | 5.24 |
| F | 1 | 1.716 | 30.409 | 49.343 | 83.381 | 182 | 20.43 | 5.63 |
| F | 1 | 1.873 | 28.404 | 47.262 | 82.091 | 140 | 16.41 | 4.39 |
| F | 1 | 1.927 | 29.619 | 47.665 | 82.283 | 146 | 17.19 | 4.57 |
| F | 1 | 1.897 | 31.416 | 49.237 | 83.221 | 176 | 20.23 | 5.48 |
| F | 1 | 1.940 | 29.037 | 47.335 | 82.097 | 140 | 16.55 | 4.39 |
| F | 1 | 1.872 | 30.111 | 48.458 | 82.783 | 162 | 18.72 | 5.06 |
| F | 1 | 1.849 | 29.517 | 47.383 | 82.111 | 140 | 16.64 | 4.41 |
| F | 1 | 1.886 | 28.524 | 47.141 | 82.005 | 137 | 16.18 | 4.30 |
| F | 1 | 1.851 | 30.077 | 47.754 | 82.320 | 147 | 17.36 | 4.61 |
| F | 1 | 1.950 | 30.592 | 48.276 | 82.639 | 157 | 18.37 | 4.92 |
| F | 1 | 1.969 | 30.130 | 47.936 | 82.437 | 151 | 17.71 | 4.72 |
| F | 1 | 1.945 | 28.712 | 47.204 | 82.029 | 138 | 16.30 | 4.33 |
| F | 1 | 1.725 | 29.732 | 49.025 | 83.215 | 177 | 19.82 | 5.47 |
| F | 1 | 1.894 | 29.740 | 47.470 | 82.157 | 142 | 16.81 | 4.45 |
| F | 1 | 1.931 | 27.015 | 46.105 | 81.411 | 118 | 14.17 | 3.73 |
| F | 1 | 1.953 | 30.125 | 48.261 | 82.645 | 157 | 18.34 | 4.92 |
| F | 1 | 1.929 | 29.161 | 47.964 | 82.494 | 153 | 17.77 | 4.78 |
| F | 1 | 1.851 | 32.044 | 48.761 | 82.893 | 165 | 19.31 | 5.16 |
| F | 1 | 1.866 | 31.725 | 48.435 | 82.667 | 157 | 18.68 | 4.94 |
| F | 1 | 1.804 | 31.331 | 48.533 | 82.766 | 161 | 18.87 | 5.04 |
| F | 1 | 1.987 | 32.842 | 49.038 | 82.996 | 167 | 19.84 | 5.26 |
| F | 1 | 1.944 | 31.519 | 48.602 | 82.800 | 162 | 19.00 | 5.07 |
| F | 1 | 1.805 | 29.762 | 48.365 | 82.755 | 162 | 18.54 | 5.03 |
| F | 1 | 1.929 | 31.323 | 48.210 | 82.537 | 153 | 18.24 | 4.82 |
| F | 1 | 2.051 | 32.756 | 48.890 | 82.910 | 165 | 19.56 | 5.18 |
| F | 1 | 1.940 | 29.295 | 47.766 | 82.368 | 149 | 17.39 | 4.65 |
| F | 1 | 1.948 | 29.416 | 48.027 | 82.526 | 154 | 17.89 | 4.81 |
| F | 1 | 1.948 | 29.495 | 47.923 | 82.456 | 151 | 17.69 | 4.74 |
| F | 1 | 1.947 | 29.252 | 47.720 | 82.337 | 148 | 17.30 | 4.62 |
| Ti | 1 | 1.726 | 35.330 | 51.816 | 84.730 | 565 | 10.32 | 2.84 |
| Ti | 1 | 1.727 | 34.304 | 51.114 | 84.325 | 533 | 9.76 | 2.68 |
| Mn | 1 | 1.716 | 35.554 | 51.703 | 84.606 | 635 | 8.94 | 2.44 |
| Mn | 1 | 1.754 | 28.004 | 47.143 | 82.036 | 401 | 5.78 | 1.55 |
| Mn | 1 | 1.725 | 28.563 | 47.393 | 82.188 | 415 | 5.96 | 1.60 |
| Fe | 1 | 1.754 | 24.924 | 45.824 | 81.330 | 343 | 4.79 | 1.28 |
| Fe | 1 | 1.758 | 26.334 | 46.629 | 81.769 | 383 | 5.34 | 1.43 |
| Zr | 1 | 1.885 | 22.335 | 44.379 | 80.521 | 438 | 2.35 | 0.62 |
| Zr | 1 | 1.885 | 22.796 | 44.684 | 80.686 | 463 | 2.48 | 0.66 |
| Sn | 1 | 1.929 | 21.616 | 44.552 | 80.632 | 593 | 1.87 | 0.50 |
| Sn | 1 | 1.883 | 21.308 | 44.633 | 80.692 | 606 | 1.89 | 0.51 |
| Sn | 1 | 1.872 | 19.469 | 43.824 | 80.253 | 521 | 1.63 | 0.44 |

### Limits

As a test, six supercells were drawn from the harmonic phonons' own distribution of displacements, with zero-point motion. This is the rms force that the harmonic constants miss in them, as a share of the whole, at the first of 100, 300 and 600 K where it passes 40%. A large share need not shift an element's mean frequency much.

| T (K) | All atoms of ordering F2-70 | F | Mn | Ti | Fe | Zr | Sn |
| --- | --- | --- | --- | --- | --- | --- | --- |
| 600 | 41% | 40% | 36% | 42% | 36% | 45% | 49% |

| T (K) | All atoms of ordering F2-1 | F | Ti | Mn | Fe | Zr | Sn |
| --- | --- | --- | --- | --- | --- | --- | --- |
| 600 | 40% | 39% | 43% | 36% | 37% | 32% | 46% |

| T (K) | All atoms of ordering F2-190 | F | Ti | Mn | Fe | Zr | Sn |
| --- | --- | --- | --- | --- | --- | --- | --- |
| 300 | 28% | 27% | 28% | 24% | 41% | 26% | 30% |

The motion is harmonic, so the peaks are symmetric. These values have no error bar of their own. With the force constants interpolated between the supercell's own wave vectors, ordering F2-70 has imaginary modes down to 0.29i THz, which are left out of any sum that meets them. At q = (0, 0, 1/4) in the conventional cell's reciprocal axes, interpolation gives 0.29i THz, and a supercell that holds that wave vector gives 0.59 THz. So that mode is an artefact of the interpolation. The potential has no spins, so magnetic order, its heat capacity and its coupling to the lattice are left out. With the force constants interpolated between the supercell's own wave vectors, ordering F2-1 has imaginary modes down to 0.24i THz, which are left out of any sum that meets them. At q = (0, 0, 1/5) in the conventional cell's reciprocal axes, interpolation gives 0.24i THz, and a supercell that holds that wave vector gives 0.47 THz. So that mode is an artefact of the interpolation. With the force constants interpolated between the supercell's own wave vectors, ordering F2-190 has imaginary modes down to 0.23i THz, which are left out of any sum that meets them. At q = (0, 0, 1/6) in the conventional cell's reciprocal axes, interpolation gives 0.23i THz, and a supercell that holds that wave vector gives 0.34 THz. So that mode is an artefact of the interpolation. In ordering F2-70 41% of the rms force at 600 K isn't harmonic, so its values at that temperature and above are rough. For Sn in ordering F2-1 46% of the rms force isn't harmonic at 600 K, so that element's motion is rough from there. For Fe in ordering F2-190 41% of the rms force isn't harmonic at 300 K, so that element's motion is rough from there. No separate long-range electric term is added to the phonons, so the splitting of longitudinal from transverse optical modes is missing at Γ and rough near it.

## Optical properties of Zr2Ti2Mn3Fe2Sn3F44 in polymorph F2

Values are weighted means over 2 orderings of this polymorph, ordering F2-70 (P1) (79%) and ordering F2-1 (P1) (16%), which together stand for 95% of its weight at 300 K. Each one's share includes the orderings that it stands for, which have no DFT of their own.

### Ordering F2-70 (P1)

#### Set-up

The cell has 56 atoms, and these vectors in Å, which fix the axes x, y and z and all fractional coordinates: a₁ = (7.6299, -0.0003, 0.0009); a₂ = (3.6466, 9.1595, 0.0015); a₃ = (0.0072, 0.1008, 10.0970). The ground state is that of r²SCAN+rVV10 in VASP, at 600 eV on a 3×2×2 mesh, with 475 valence electrons. A Hubbard U − J of 4 eV on the d shell of Mn and 4 eV on the d shell of Fe is added, as calculated in VASP for this composition, chosen within the range tried to match half of HSE06's gap, and the structure is kept as it was relaxed, without a U and with the relaxation's own spins. The spins are parallel, as in the relaxation, which need not be the lowest order.

```
       N       E                     dE             d eps       ncg     rms          rms(c)
DAV:   1     0.147840658651E+05    0.14784E+05   -0.19006E+05 18328   0.669E+03
DAV:   2     0.550241908764E+04   -0.92816E+04   -0.81434E+04 11992   0.182E+03
DAV:   3     0.978132677571E+03   -0.45243E+04   -0.41936E+04 15648   0.890E+02
DAV:   4    -0.343574739491E+03   -0.13217E+04   -0.11895E+04 18792   0.608E+02
DAV:   5    -0.653403880119E+03   -0.30983E+03   -0.29280E+03 18756   0.449E+02
DAV:   6    -0.740969613931E+03   -0.87566E+02   -0.84224E+02 19184   0.239E+02    0.669E+01
DAV:   7    -0.525688849591E+03    0.21528E+03   -0.37758E+02 18848   0.185E+02    0.453E+01
DAV:   8    -0.516928682321E+03    0.87602E+01   -0.12702E+02 19168   0.111E+02    0.314E+01
DAV:   9    -0.515118589225E+03    0.18101E+01   -0.55516E+01 19168   0.854E+01    0.226E+01
DAV:  10    -0.516373816809E+03   -0.12552E+01   -0.23327E+01 19200   0.514E+01    0.171E+01
DAV:  11    -0.517247604947E+03   -0.87379E+00   -0.10447E+01 18016   0.437E+01    0.662E+00
DAV:  12    -0.517772794539E+03   -0.52519E+00   -0.48404E+00 19152   0.211E+01    0.508E+00
DAV:  13    -0.517751972027E+03    0.20823E-01   -0.14544E+00 18488   0.174E+01    0.300E+00
DAV:  14    -0.517773996375E+03   -0.22024E-01   -0.43280E-01 18904   0.771E+00    0.207E+00
DAV:  15    -0.517772520786E+03    0.14756E-02   -0.17720E-01 19064   0.422E+00    0.119E+00
DAV:  16    -0.517773645672E+03   -0.11249E-02   -0.72107E-02 17808   0.262E+00    0.687E-01
DAV:  17    -0.517775503693E+03   -0.18580E-02   -0.29737E-02 19112   0.203E+00    0.342E-01
DAV:  18    -0.517775550737E+03   -0.47044E-04   -0.12865E-02 18072   0.120E+00    0.241E-01
DAV:  19    -0.517775815735E+03   -0.26500E-03   -0.43041E-03 19104   0.638E-01    0.115E-01
DAV:  20    -0.517775888467E+03   -0.72731E-04   -0.12970E-03 18668   0.469E-01    0.109E-01
DAV:  21    -0.517775928033E+03   -0.39566E-04   -0.53251E-04 16624   0.244E-01    0.319E-02
DAV:  22    -0.517775934023E+03   -0.59897E-05   -0.19149E-04 12816   0.158E-01    0.179E-02
DAV:  23    -0.517775935842E+03   -0.18197E-05   -0.55985E-05  9376   0.798E-02
   1 F= -.51777594E+03 E0= -.51777594E+03  d E =-.137557E-59  mag=    21.0000
```

Its density was then held while many empty bands were found on other meshes. ε₂ is the sum of the squared dipoles of all the vertical transitions at each energy, broadened by Gaussians of 0.1 eV, since tetrahedra need too much memory in so large a cell. This treats electrons and holes as independent, so it has no excitons, no local fields and no transitions that need a phonon. These are the optical run's main settings.

```
ENCUT = 600
NBANDS = 451
ISMEAR = 0
SIGMA = 0.1
ISPIN = 2
LDAU = True
LDAUL = -1 -1 2 2 -1 -1
LDAUU = 0 0 4 4 0 0
METAGGA = R2SCAN
LUSE_VDW = True
BPARAM = 11.95
CPARAM = 0.0093
ICHARG = 11
LOPTICS = True
OMEGAMAX = 120
NEDOS = 12001
CSHIFT = 1e-06
```

#### Convergence

On the 2×1×1 mesh VASP's real part begins with the static tensor:

```
  frequency dependent      REAL DIELECTRIC FUNCTION (independent particle, no local field effects) density-density
     E(ev)        X           Y           Z
    0.000000    2.438884    2.650898    2.548173
```

On the 3×2×2 mesh VASP's real part begins with the static tensor:

```
  frequency dependent      REAL DIELECTRIC FUNCTION (independent particle, no local field effects) density-density
     E(ev)        X           Y           Z
    0.000000    2.434740    2.645037    2.550389
```

| Mesh | Distinct points | Bands | Complete to (eV) | Least direct gap (eV) | ε₁(0) along x | Along y | Along z | Mean |
| --- | --- | --- | --- | --- | --- | --- | --- | --- |
| 2×1×1 | 2 | 464 | 29.07 | 1.981 | 2.439 | 2.651 | 2.548 | 2.546 |
| 3×2×2 | 8 | 464 | 29.08 | 1.981 | 2.435 | 2.645 | 2.550 | 2.543 |

A run is complete up to its top band's lowest level, measured from the valence top. VASP rounds the number of bands up to suit its processors, so two meshes can have unlike numbers. The finer mesh is the one used from here on. As a check, the static limit was also summed directly from the dipoles at the mesh's points, as ε = 1 + (8π e²/V) Σ w r²/ΔE, where r² is the squared dipole as a mean over x, y and z, with e² = 14.400 eV Å, V = 705.65 Å³ and w each point's weight with its spins. That gives 2.543, against 2.543 from VASP. Up to 27 eV, where both runs are complete, this sum is 2.444 on the coarser mesh and 2.441 on the finer. The table shows how this sum and the oscillator strengths build up with the transitions' energy.

| Up to (eV) | ε₁(0) so far | Electrons' worth of strength |
| --- | --- | --- |
| 2 | 1.000 | 0.00 |
| 3 | 1.007 | 0.02 |
| 4 | 1.027 | 0.15 |
| 5 | 1.077 | 0.71 |
| 6 | 1.267 | 3.72 |
| 7 | 1.418 | 6.94 |
| 8 | 1.551 | 10.77 |
| 9 | 1.685 | 15.73 |
| 10 | 1.794 | 20.75 |
| 12 | 1.954 | 30.57 |
| 14 | 2.050 | 38.78 |
| 16 | 2.122 | 47.13 |
| 18 | 2.187 | 56.76 |
| 20 | 2.253 | 68.96 |
| 22 | 2.317 | 83.39 |
| 24 | 2.376 | 99.24 |
| 26 | 2.422 | 113.79 |
| 28 | 2.458 | 127.27 |
| 30 | 2.483 | 138.25 |
| all | 2.543 | 185.31 |

A complete set of bands would give about the cell's 475 electrons, so 290 are missing, all in transitions above 29.08 eV. One electron's strength at the energy ΔE adds (4π e² ħ²/mV)/ΔE² = 1.95 eV²/ΔE² to the static permittivity. So the permittivity here is too low, by at most 290 × 1.95/29.08² = 0.67, and by less as far as those transitions lie higher.

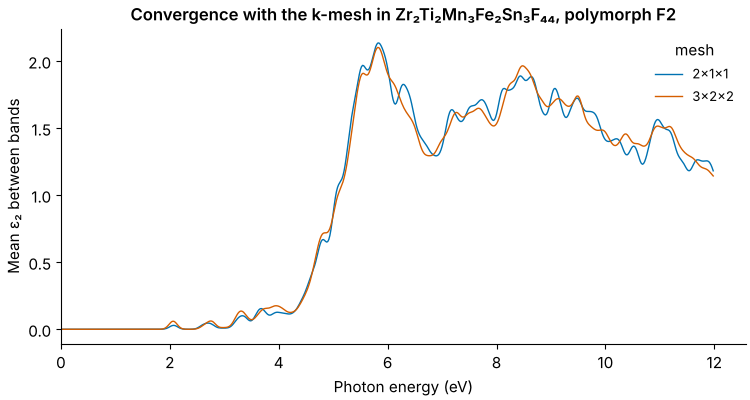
Ordering F2-70 (P1). The mean ε₂ of transitions between bands on each k-mesh, as calculated, with no shift and no further smoothing.

#### The gap

The band edges were sought on the finer mesh and in a further run at the held density, at Γ and at the points where the band edges lay without a U. These are VASP's levels in eV round the gap, where the edges and the least direct gap lie.

```
 spin component 1
 k-point     2 :       0.4000    0.2500    0.0000
  band No.  band energies     occupation
    247      -0.0941      1.00000
    248      -0.0393      1.00000
    249       1.9984      0.00000
    250       2.6814      0.00000
 spin component 1
 k-point     3 :       0.0000    0.5000    0.5000
  band No.  band energies     occupation
    247      -0.1378      1.00000
    248      -0.0779      1.00000
    249       1.9089      0.00000
    250       2.6409      0.00000
 spin component 1
 k-point     1 :       0.0000    0.0000    0.0000
  band No.  band energies     occupation
    247      -0.1416      1.00000
    248      -0.0633      1.00000
    249       1.9181      0.00000
    250       2.6404      0.00000
```

So r²SCAN+rVV10+U has the valence top at (0.4, 0.25, 0), spin 1 and the conduction bottom at (0, 0.5, 0.5), spin 1, and its gap is 1.9089 − (-0.0393) = 1.948 eV. The least direct gap is 1.981 eV, at Γ, spin 1.

A semilocal functional tends to make gaps too narrow, so the levels were calculated again in the hybrid HSE06, with no U. A gap needs fewer k-points than a spectrum does. It was run at 500 eV on a 2×2×1 mesh, with the points where the band edges lay without a U added at no weight where the mesh lacks them. r²SCAN+U was run first with the same settings and no rVV10, to give the starting orbitals and a gap to compare with.

```
 spin component 1
 k-point     1 :       0.0000    0.0000    0.0000
  band No.  band energies     occupation
    247      -0.1396      1.00000
    248      -0.0631      1.00000
    249       1.9150      0.00000
    250       2.6434      0.00000
 k-point     2 :       0.5000    0.0000    0.0000
  band No.  band energies     occupation
    247      -0.0899      1.00000
    248      -0.0383      1.00000
    249       2.0019      0.00000
    250       2.6911      0.00000
 k-point     3 :       0.0000    0.5000    0.0000
  band No.  band energies     occupation
    247      -0.1355      1.00000
    248      -0.0686      1.00000
    249       1.9150      0.00000
    250       2.6430      0.00000
 k-point     4 :       0.5000    0.5000    0.0000
  band No.  band energies     occupation
    247      -0.0905      1.00000
    248      -0.0338      1.00000
    249       2.0009      0.00000
    250       2.6907      0.00000
 k-point     5 :       0.4000    0.2500    0.0000
  band No.  band energies     occupation
    247      -0.0925      1.00000
    248      -0.0394      1.00000
    249       1.9933      0.00000
    250       2.6854      0.00000
 k-point     6 :       0.0000    0.5000    0.5000
  band No.  band energies     occupation
    247      -0.1359      1.00000
    248      -0.0779      1.00000
    249       1.9055      0.00000
    250       2.6437      0.00000
 spin component 2
 k-point     1 :       0.0000    0.0000    0.0000
  band No.  band energies     occupation
    226      -0.9884      1.00000
    227      -0.9750      1.00000
    228       3.1299      0.00000
    229       3.2696      0.00000
 k-point     2 :       0.5000    0.0000    0.0000
  band No.  band energies     occupation
    226      -1.0215      1.00000
    227      -0.9843      1.00000
    228       3.1826      0.00000
    229       3.3694      0.00000
 k-point     3 :       0.0000    0.5000    0.0000
  band No.  band energies     occupation
    226      -1.0038      1.00000
    227      -0.9805      1.00000
    228       3.1302      0.00000
    229       3.2697      0.00000
 k-point     4 :       0.5000    0.5000    0.0000
  band No.  band energies     occupation
    226      -1.0200      1.00000
    227      -0.9903      1.00000
    228       3.1830      0.00000
    229       3.3703      0.00000
 k-point     5 :       0.4000    0.2500    0.0000
  band No.  band energies     occupation
    226      -1.0143      1.00000
    227      -0.9871      1.00000
    228       3.1768      0.00000
    229       3.3696      0.00000
 k-point     6 :       0.0000    0.5000    0.5000
  band No.  band energies     occupation
    226      -1.0065      1.00000
    227      -0.9826      1.00000
    228       3.1176      0.00000
    229       3.2696      0.00000
```

Its gap is 1.9055 − (-0.0338) = 1.939 eV, and its least direct gap among these few points 1.978 eV. The hybrid then took these settings and cycles.

```
ENCUT = 500
NBANDS = 264
ISPIN = 2
GGA = PE
LHFCALC = True
HFSCREEN = 0.20787
PRECFOCK = Fast
```

```
       N       E                     dE             d eps       ncg     rms          rms(c)
DAV:   1    -0.433390536138E+03   -0.43339E+03   -0.74827E+00 12080   0.350E+01    0.246E+00
DAV:   2    -0.433492078120E+03   -0.10154E+00   -0.12598E+00 12672   0.944E+00    0.186E+00
DAV:   3    -0.433497322216E+03   -0.52441E-02   -0.30786E-01 12560   0.476E+00    0.138E+00
DAV:   4    -0.433506894976E+03   -0.95728E-02   -0.10770E-01 12312   0.264E+00    0.103E+00
DAV:   5    -0.433510408563E+03   -0.35136E-02   -0.41087E-02 10968   0.160E+00    0.817E-01
DAV:   6    -0.433512220568E+03   -0.18120E-02   -0.17659E-02  9408   0.101E+00    0.627E-01
DAV:   7    -0.433512930528E+03   -0.70996E-03   -0.53538E-03  5200   0.688E-01    0.489E-01
DAV:   8    -0.433513688336E+03   -0.75781E-03   -0.40189E-03  4664   0.565E-01    0.387E-01
DAV:   9    -0.433513967713E+03   -0.27938E-03   -0.28439E-03  4600   0.525E-01
   1 F= -.43351397E+03 E0= -.43351397E+03  d E =-.234193E-66  mag=    21.0000
```

These are its levels at every point that was run.

```
 spin component 1
 k-point     1 :       0.0000    0.0000    0.0000
  band No.  band energies     occupation
    247      -0.5556      1.00000
    248      -0.4338      1.00000
    249       2.2832      0.00000
    250       3.1565      0.00000
 k-point     2 :       0.5000    0.0000    0.0000
  band No.  band energies     occupation
    247      -0.5134      1.00000
    248      -0.4062      1.00000
    249       2.3974      0.00000
    250       3.2138      0.00000
 k-point     3 :       0.0000    0.5000    0.0000
  band No.  band energies     occupation
    247      -0.5528      1.00000
    248      -0.4374      1.00000
    249       2.2835      0.00000
    250       3.1562      0.00000
 k-point     4 :       0.5000    0.5000    0.0000
  band No.  band energies     occupation
    247      -0.5111      1.00000
    248      -0.4055      1.00000
    249       2.3963      0.00000
    250       3.2136      0.00000
 k-point     5 :       0.4000    0.2500    0.0000
  band No.  band energies     occupation
    247      -0.5172      1.00000
    248      -0.4107      1.00000
    249       2.3860      0.00000
    250       3.2069      0.00000
 k-point     6 :       0.0000    0.5000    0.5000
  band No.  band energies     occupation
    247      -0.5398      1.00000
    248      -0.4442      1.00000
    249       2.2702      0.00000
    250       3.1557      0.00000
 spin component 2
 k-point     1 :       0.0000    0.0000    0.0000
  band No.  band energies     occupation
    226      -2.1237      1.00000
    227      -2.1068      1.00000
    228       3.1557      0.00000
    229       3.1642      0.00000
 k-point     2 :       0.5000    0.0000    0.0000
  band No.  band energies     occupation
    226      -2.1592      1.00000
    227      -2.1141      1.00000
    228       3.1582      0.00000
    229       3.2102      0.00000
 k-point     3 :       0.0000    0.5000    0.0000
  band No.  band energies     occupation
    226      -2.1337      1.00000
    227      -2.1152      1.00000
    228       3.1599      0.00000
    229       3.1637      0.00000
 k-point     4 :       0.5000    0.5000    0.0000
  band No.  band energies     occupation
    226      -2.1555      1.00000
    227      -2.1218      1.00000
    228       3.1585      0.00000
    229       3.2112      0.00000
 k-point     5 :       0.4000    0.2500    0.0000
  band No.  band energies     occupation
    226      -2.1538      1.00000
    227      -2.1192      1.00000
    228       3.1588      0.00000
    229       3.2045      0.00000
 k-point     6 :       0.0000    0.5000    0.5000
  band No.  band energies     occupation
    226      -2.1379      1.00000
    227      -2.1125      1.00000
    228       3.1463      0.00000
    229       3.1538      0.00000
```

The valence top lies at (0.5, 0.5, 0) in spin 1 and the conduction bottom at (0, 0.5, 0.5) in spin 1, so the gap is 2.2702 − (-0.4055) = 2.676 eV. Among these points the least direct gap is 2.714 eV, at (0, 0.5, 0.5). At the same settings the hybrid thus changes the gap by +0.736 eV. Those settings, with no rVV10, a lower cutoff and fewer points, take the gap from r²SCAN+rVV10+U's 1.948 to 1.939 eV, which no error bar here covers. Against the gap of the spectrum's own bands, HSE06's lies 2.6757 − 1.9482 = 0.7275 eV higher. Moving all their empty levels up by that puts their least direct gap at 1.981 + 0.728 = 2.71 eV.

HSE06's gap in this composition was used in choosing U, so the two gaps aren't independent.

These are the gaps within each spin, from the levels of those two runs.

| Spin | r²SCAN+U (eV) | HSE06 (eV) | Change |
| --- | --- | --- | --- |
| 1 | 1.939 | 2.676 | +0.737 |
| 2 | 4.092 | 5.253 | +1.161 |

So one shift doesn't suit every transition. The table of error bars also has the values with all of them moved by 1.161 eV, which shows what that could do to the permittivity and index, and doesn't apply to the edge.

For an error bar both were run again on a 1×1×1 mesh. First r²SCAN+U, then HSE06:

```
 spin component 1
 k-point     2 :       0.4000    0.2500    0.0000
  band No.  band energies     occupation
    247      -0.0942      1.00000
    248      -0.0417      1.00000
    249       2.0171      0.00000
    250       2.7131      0.00000
 spin component 1
 k-point     3 :       0.0000    0.5000    0.5000
  band No.  band energies     occupation
    247      -0.1383      1.00000
    248      -0.0807      1.00000
    249       1.9267      0.00000
    250       2.6712      0.00000
```

```
 spin component 1
 k-point     2 :       0.4000    0.2500    0.0000
  band No.  band energies     occupation
    247      -0.4934      1.00000
    248      -0.3795      1.00000
    249       2.4038      0.00000
    250       3.2380      0.00000
 spin component 1
 k-point     3 :       0.0000    0.5000    0.5000
  band No.  band energies     occupation
    247      -0.5548      1.00000
    248      -0.4553      1.00000
    249       2.3115      0.00000
    250       3.1875      0.00000
```

Here the gaps are 1.9267 − (-0.0417) = 1.968 eV and 2.3115 − (-0.3795) = 2.691 eV, so the hybrid's change is +0.723 eV. HSE06's gaps on the two meshes differ by |2.6757 − 2.6910| = 0.0153 eV.

Spin–orbit coupling was left out, since without a U no p, d or f shell of arsenic or a heavier element makes up 5% of either band edge.

#### Which transitions are allowed

A transition's oscillator strength along an axis is f = ΔE |r|² / (ħ²/2m), with r the dipole between its two states, read from VASP's file WAVEDER. It is added up over degenerate levels, for one spin. ħ²/2m is 3.810 eV Å². Here and below, physical constants are CODATA's. V1 is the highest filled band and C1 the lowest empty one. Here a transition counts as allowed if f reaches 0.05 along some axis, as forbidden if it stays under 0.001, and as weak in between. These are the lowest at the points of the further run, among those from at most the 11 highest filled bands to at most the 7 lowest empty ones, with r²SCAN+rVV10+U's own energies.

At Γ:

| ΔE (eV) | Spin | From | To | r² along x, y, z (Å²) | f along x | f along y | f along z | Kind |
| --- | --- | --- | --- | --- | --- | --- | --- | --- |
| 1.981 | 1 | V1 (Mn d 48% and F p 46%) | C1 (Mn d 65% and F p 27%) | 0.0000, 0.0001, 0.0011 | 0.0000 | 0.0001 | 0.0006 | forbidden |
| 2.060 | 1 | V2 (Mn d 49% and F p 46%) | C1 (Mn d 65% and F p 27%) | 0.0000, 0.0014, 0.0238 | 0.0000 | 0.0008 | 0.0129 | weak |
| 2.600 | 1 | V3 (F p 75% and Mn d 24%) | C1 (Mn d 65% and F p 27%) | 0.0000, 0.0020, 0.0261 | 0.0000 | 0.0014 | 0.0178 | weak |
| 2.657 | 1 | V4 (F p 75% and Mn d 24%) | C1 (Mn d 65% and F p 27%) | 0.0002, 0.0015, 0.0040 | 0.0001 | 0.0010 | 0.0028 | weak |
| 2.687 | 1 | V5 (F p 80% and Mn d 19%) | C1 (Mn d 65% and F p 27%) | 0.0007, 0.0004, 0.0008 | 0.0005 | 0.0003 | 0.0006 | forbidden |
| 2.704 | 1 | V1 (Mn d 48% and F p 46%) | C2 (Mn d 62% and F p 33%) | 0.0000, 0.0006, 0.0000 | 0.0000 | 0.0004 | 0.0000 | forbidden |
| 2.764 | 1 | V6 (F p 81% and Mn d 18%) | C1 (Mn d 65% and F p 27%) | 0.0002, 0.0000, 0.0000 | 0.0001 | 0.0000 | 0.0000 | forbidden |
| 2.782 | 1 | V2 (Mn d 49% and F p 46%) | C2 (Mn d 62% and F p 33%) | 0.0002, 0.0103, 0.0033 | 0.0001 | 0.0075 | 0.0024 | weak |
| 2.919 | 1 | V7 (F p 97%) | C1 (Mn d 65% and F p 27%) | 0.0005, 0.0009, 0.0005 | 0.0004 | 0.0007 | 0.0004 | forbidden |
| 2.938 | 1 | V8 (F p 97%) | C1 (Mn d 65% and F p 27%) | 0.0011, 0.0027, 0.0000 | 0.0008 | 0.0021 | 0.0000 | weak |
| 2.998 | 1 | V9 (F p 96%) | C1 (Mn d 65% and F p 27%) | 0.0020, 0.0007, 0.0000 | 0.0016 | 0.0006 | 0.0000 | weak |
| 3.140 | 1 | V10 (F p 93%) | C1 (Mn d 65% and F p 27%) | 0.0001, 0.0012, 0.0023 | 0.0001 | 0.0010 | 0.0019 | weak |

At (0.4, 0.25, 0):

| ΔE (eV) | Spin | From | To | r² along x, y, z (Å²) | f along x | f along y | f along z | Kind |
| --- | --- | --- | --- | --- | --- | --- | --- | --- |
| 2.038 | 1 | V1 (Mn d 49% and F p 45%) | C1 (Mn d 68% and F p 27%) | 0.0000, 0.0001, 0.0004 | 0.0000 | 0.0001 | 0.0002 | forbidden |
| 2.092 | 1 | V2 (Mn d 48% and F p 47%) | C1 (Mn d 68% and F p 27%) | 0.0001, 0.0018, 0.0129 | 0.0000 | 0.0010 | 0.0071 | weak |
| 2.679 | 1 | V3 (F p 75% and Mn d 24%) | C1 (Mn d 68% and F p 27%) | 0.0000, 0.0023, 0.0229 | 0.0000 | 0.0016 | 0.0161 | weak |
| 2.721 | 1 | V1 (Mn d 49% and F p 45%) | C2 (Mn d 63% and F p 33%) | 0.0000, 0.0007, 0.0005 | 0.0000 | 0.0005 | 0.0003 | forbidden |
| 2.731 | 1 | V4 (F p 75% and Mn d 24%) | C1 (Mn d 68% and F p 27%) | 0.0002, 0.0009, 0.0040 | 0.0001 | 0.0006 | 0.0029 | weak |
| 2.776 | 1 | V2 (Mn d 48% and F p 47%) | C2 (Mn d 63% and F p 33%) | 0.0002, 0.0091, 0.0021 | 0.0001 | 0.0066 | 0.0015 | weak |
| 2.784 | 1 | V5 (F p 80% and Mn d 20%) | C1 (Mn d 68% and F p 27%) | 0.0002, 0.0002, 0.0001 | 0.0002 | 0.0001 | 0.0001 | forbidden |
| 2.857 | 1 | V6 (F p 82% and Mn d 18%) | C1 (Mn d 68% and F p 27%) | 0.0004, 0.0001, 0.0001 | 0.0003 | 0.0000 | 0.0001 | forbidden |
| 3.006 | 1 | V7 (F p 97%) | C1 (Mn d 68% and F p 27%) | 0.0004, 0.0001, 0.0015 | 0.0003 | 0.0001 | 0.0012 | weak |
| 3.032 | 1 | V8 (F p 97%) | C1 (Mn d 68% and F p 27%) | 0.0004, 0.0006, 0.0001 | 0.0003 | 0.0004 | 0.0001 | forbidden |
| 3.072 | 1 | V9 (F p 96%) | C1 (Mn d 68% and F p 27%) | 0.0011, 0.0002, 0.0002 | 0.0009 | 0.0002 | 0.0002 | forbidden |
| 3.240 | 1 | V10 (F p 96%) | C1 (Mn d 68% and F p 27%) | 0.0010, 0.0012, 0.0007 | 0.0009 | 0.0010 | 0.0006 | weak |

At (0, 0.5, 0.5):

| ΔE (eV) | Spin | From | To | r² along x, y, z (Å²) | f along x | f along y | f along z | Kind |
| --- | --- | --- | --- | --- | --- | --- | --- | --- |
| 1.987 | 1 | V1 (Mn d 49% and F p 45%) | C1 (Mn d 66% and F p 27%) | 0.0003, 0.0000, 0.0060 | 0.0002 | 0.0000 | 0.0031 | weak |
| 2.047 | 1 | V2 (Mn d 49% and F p 46%) | C1 (Mn d 66% and F p 27%) | 0.0003, 0.0007, 0.0571 | 0.0002 | 0.0004 | 0.0307 | weak |
| 2.607 | 1 | V3 (F p 76% and Mn d 23%) | C1 (Mn d 66% and F p 27%) | 0.0000, 0.0077, 0.0039 | 0.0000 | 0.0052 | 0.0027 | weak |
| 2.633 | 1 | V4 (F p 75% and Mn d 24%) | C1 (Mn d 66% and F p 27%) | 0.0000, 0.0005, 0.0000 | 0.0000 | 0.0004 | 0.0000 | forbidden |
| 2.679 | 1 | V5 (F p 80% and Mn d 20%) | C1 (Mn d 66% and F p 27%) | 0.0009, 0.0013, 0.0003 | 0.0006 | 0.0009 | 0.0002 | forbidden |
| 2.719 | 1 | V1 (Mn d 49% and F p 45%) | C2 (Mn d 62% and F p 33%) | 0.0001, 0.0016, 0.0032 | 0.0001 | 0.0011 | 0.0023 | weak |
| 2.753 | 1 | V6 (F p 81% and Mn d 18%) | C1 (Mn d 66% and F p 27%) | 0.0001, 0.0000, 0.0001 | 0.0000 | 0.0000 | 0.0001 | forbidden |
| 2.779 | 1 | V2 (Mn d 49% and F p 46%) | C2 (Mn d 62% and F p 33%) | 0.0000, 0.0051, 0.0485 | 0.0000 | 0.0037 | 0.0354 | weak |
| 2.914 | 1 | V7 (F p 97%) | C1 (Mn d 66% and F p 27%) | 0.0002, 0.0013, 0.0006 | 0.0001 | 0.0010 | 0.0005 | forbidden |
| 2.944 | 1 | V8 (F p 97%) | C1 (Mn d 66% and F p 27%) | 0.0031, 0.0016, 0.0033 | 0.0024 | 0.0013 | 0.0026 | weak |
| 2.989 | 1 | V9 (F p 96%) | C1 (Mn d 66% and F p 27%) | 0.0003, 0.0010, 0.0004 | 0.0003 | 0.0008 | 0.0003 | forbidden |
| 3.123 | 1 | V10 (F p 93%) | C1 (Mn d 66% and F p 27%) | 0.0004, 0.0021, 0.0001 | 0.0003 | 0.0017 | 0.0001 | weak |

The lowest transition, at Γ, goes from Mn d 48% and F p 46% to Mn d 65% and F p 27%. It is forbidden. None of the transitions listed is allowed.

#### The spectrum

These are rows of VASP's imaginary part, every 0.1 eV and then every 0.5, on the 3×2×2 mesh, from just under the gap, before any shift.

```
  frequency dependent IMAGINARY DIELECTRIC FUNCTION (independent particle, no local field effects) density-density
     E(ev)      X         Y         Z
    1.700000    0.000000    0.000000    0.000002
    1.800000    0.000011    0.000015    0.000363
    1.900000    0.000271    0.000475    0.015420
    2.000000    0.001600    0.003132    0.117963
    2.100000    0.002189    0.004078    0.156091
    2.200000    0.000523    0.000906    0.033762
    2.300000    0.000019    0.000031    0.001119
    2.400000    0.000002    0.000103    0.000459
    2.500000    0.000104    0.002917    0.011192
    2.600000    0.001354    0.017773    0.059367
    2.700000    0.003450    0.040595    0.121687
    2.800000    0.003154    0.041050    0.117269
    2.900000    0.005733    0.015068    0.033184
    3.000000    0.010507    0.010497    0.018311
    3.100000    0.019031    0.010643    0.042647
    3.200000    0.053959    0.025146    0.168127
    3.300000    0.080573    0.045768    0.279700
    3.400000    0.065063    0.051751    0.198160
    3.500000    0.063476    0.031372    0.119322
    3.600000    0.127579    0.047856    0.129798
    3.700000    0.174610    0.099457    0.167727
    3.800000    0.198189    0.087453    0.178691
    3.900000    0.245066    0.059274    0.206153
    4.000000    0.244534    0.062377    0.211649
    4.100000    0.211793    0.069859    0.160279
    4.200000    0.158666    0.086161    0.135776
    4.300000    0.131762    0.126263    0.156168
    4.400000    0.162575    0.204042    0.209672
    4.500000    0.222569    0.299496    0.296278
    4.600000    0.294919    0.420502    0.468597
    4.700000    0.403184    0.618115    0.718166
    4.800000    0.451460    0.798789    0.868465
    4.900000    0.478951    0.956286    0.728321
    5.000000    0.528750    1.254488    0.760883
    5.100000    0.634890    1.463694    0.949008
    5.200000    0.871112    1.470051    1.052830
    5.300000    1.132541    1.716895    1.225314
    5.400000    1.235322    2.214033    1.515725
    5.500000    1.365453    2.682808    1.597790
    5.600000    1.416872    2.653688    1.620036
    5.700000    1.502332    2.703110    1.687923
    5.800000    1.634925    2.865294    1.776566
    5.900000    1.619262    2.726153    1.792691
    6.000000    1.534873    2.424121    1.757120
    6.100000    1.537425    2.185357    1.771323
    6.200000    1.559268    1.969298    1.725563
    6.300000    1.472444    1.766990    1.720978
    6.400000    1.398099    1.702110    1.649996
    6.500000    1.352582    1.774325    1.402813
    6.600000    1.280659    1.695419    1.155104
    6.700000    1.241323    1.569605    1.087482
    6.800000    1.249872    1.445596    1.180776
    6.900000    1.272439    1.444485    1.306920
    7.000000    1.338216    1.503708    1.400153
    7.100000    1.356480    1.627205    1.450247
    7.200000    1.400346    1.929540    1.433108
    7.300000    1.464615    1.931552    1.431834
    7.400000    1.428743    1.827816    1.489064
    7.500000    1.473818    1.830120    1.533566
    7.600000    1.668664    1.657360    1.584761
    7.700000    1.749368    1.506512    1.675536
    7.800000    1.687209    1.376322    1.689282
    7.900000    1.608671    1.350441    1.616176
    8.000000    1.601122    1.418735    1.586030
    8.100000    1.652837    1.571935    1.727701
    8.200000    1.829415    1.728307    1.813048
    8.300000    1.662193    1.912792    1.970254
    8.400000    1.496395    2.133679    2.128655
    8.500000    1.489389    2.275177    2.128033
    8.600000    1.348334    2.282833    2.129902
    8.700000    1.212787    2.194916    2.048155
    8.800000    1.114802    2.147013    1.908400
    8.900000    1.133410    2.014642    1.856577
    9.000000    1.194047    2.000886    1.831902
    9.100000    1.234488    2.049943    1.866393
    9.200000    1.289440    1.921109    1.904769
    9.300000    1.339412    1.840946    1.816786
    9.400000    1.436463    1.788879    1.836982
    9.500000    1.506340    1.770532    1.932314
    9.600000    1.292985    1.698261    1.858358
    9.700000    1.246319    1.634641    1.707828
    9.800000    1.305140    1.554711    1.617696
    9.900000    1.405299    1.469936    1.582055
   10.000000    1.477230    1.440848    1.493640
   10.100000    1.422954    1.421128    1.340455
   10.200000    1.462330    1.339431    1.311007
   10.300000    1.576300    1.328884    1.376395
   10.400000    1.653447    1.363382    1.327829
   10.500000    1.653570    1.365363    1.160870
   10.600000    1.701931    1.377748    1.079448
   10.700000    1.564705    1.409714    1.136182
   10.800000    1.447981    1.514018    1.259225
   10.900000    1.434572    1.604071    1.444943
   11.000000    1.351207    1.583300    1.584306
   11.100000    1.309283    1.609033    1.584530
   11.200000    1.276694    1.622528    1.652292
   11.300000    1.184601    1.523358    1.588075
   11.400000    1.157351    1.396703    1.482284
   11.500000    1.197509    1.311193    1.398666
   11.600000    1.199471    1.308100    1.316503
   11.700000    1.130009    1.287698    1.274255
   11.800000    1.145112    1.269122    1.200255
   11.900000    1.169484    1.244530    1.124678
   12.000000    1.124858    1.173103    1.106110
   12.500000    1.047537    0.924501    0.930474
   13.000000    1.137097    0.915970    0.930223
   13.500000    1.091352    0.824141    0.835758
   14.000000    1.023129    0.792665    0.904577
   14.500000    0.939412    0.782868    0.847073
   15.000000    0.958674    0.766320    0.826272
   15.500000    0.922372    0.783263    0.835953
   16.000000    0.868427    0.773696    0.796716
   16.500000    0.923905    0.771015    0.846106
   17.000000    0.954454    0.841126    0.871917
   17.500000    0.903685    0.869462    0.913219
   18.000000    0.884843    0.913708    0.949726
   18.500000    0.956820    0.930449    0.948827
   19.000000    0.943473    0.954524    0.987169
   19.500000    0.997545    1.046729    1.046885
   20.000000    1.019093    1.043256    1.063114
   20.500000    0.995536    1.079964    1.042174
   21.000000    1.030080    1.068379    1.022568
   21.500000    1.025142    1.075723    1.075498
   22.000000    1.092773    1.111567    1.089644
   22.500000    1.103442    1.124535    1.077713
   23.000000    1.061073    1.087028    1.073647
   23.500000    1.022423    1.031992    1.007341
   24.000000    0.998829    0.999822    0.960855
```

Every transition under 30 eV was moved up by the 0.728 eV that brings the gap to HSE06's, with its dipole kept, and ε₁ was found again. That takes the mean static permittivity from 2.54 to 2.43, with principal values from 2.34 to 2.53.

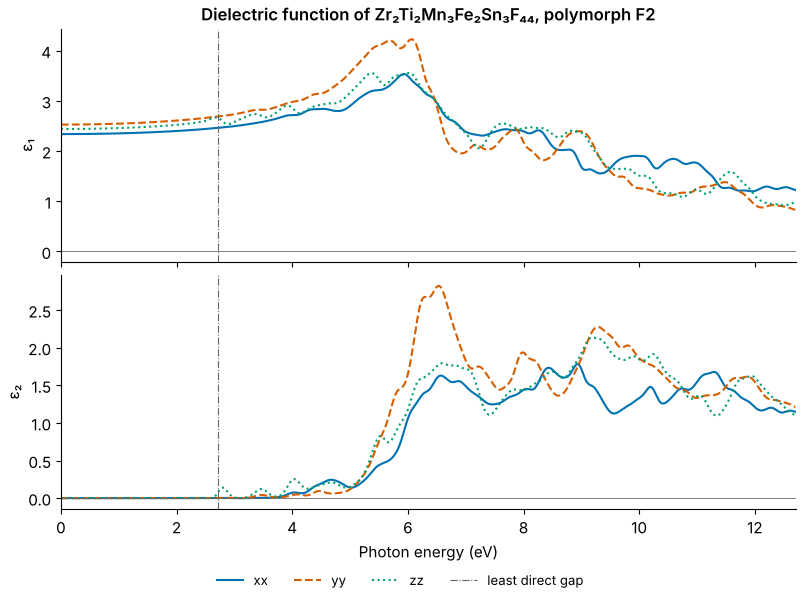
Ordering F2-70 (P1). The real (top) and imaginary (bottom) diagonal parts of the dielectric tensor from independent transitions in r²SCAN+rVV10+U, moved up by 0.73 eV to HSE06's gap, smoothed by 0.05 eV.

The table gives the tensor that results, in the axes above, each value as a mean over 0.02 eV. The complex index is n + ik = √ε, the absorption coefficient is α = 4πk/λ, and the reflectance face on is |(√ε − 1)/(√ε + 1)|². In the table n, k and α are those of the mean of the tensor's diagonal, and R is the mean over its three principal polarisations.

| Energy (eV) | ε₁ xx | ε₁ yy | ε₁ zz | ε₁ xy | ε₁ xz | ε₁ yz | ε₂ xx | ε₂ yy | ε₂ zz | ε₂ xy | ε₂ xz | ε₂ yz | n | k | α (1/µm) | R (%) |
| --- | --- | --- | --- | --- | --- | --- | --- | --- | --- | --- | --- | --- | --- | --- | --- | --- |
| 0.0 | 2.34 | 2.53 | 2.44 | 0.01 | 0.00 | 0.01 | 0.00 | 0.00 | 0.00 | 0.00 | 0.00 | 0.00 | 1.560 | 0.000 | 0.00 | 4.8 |
| 0.5 | 2.34 | 2.53 | 2.44 | 0.01 | 0.00 | 0.01 | 0.00 | 0.00 | 0.00 | 0.00 | 0.00 | 0.00 | 1.561 | 0.000 | 0.00 | 4.8 |
| 1.0 | 2.35 | 2.54 | 2.46 | 0.01 | 0.00 | 0.01 | 0.00 | 0.00 | 0.00 | 0.00 | 0.00 | 0.00 | 1.566 | 0.000 | 0.00 | 4.9 |
| 1.5 | 2.37 | 2.57 | 2.48 | 0.01 | 0.00 | 0.01 | 0.00 | 0.00 | 0.00 | 0.00 | 0.00 | 0.00 | 1.573 | 0.000 | 0.00 | 5.0 |
| 1.8 | 2.39 | 2.59 | 2.50 | 0.01 | 0.00 | 0.01 | 0.00 | 0.00 | 0.00 | 0.00 | 0.00 | 0.00 | 1.579 | 0.000 | 0.00 | 5.0 |
| 1.9 | 2.39 | 2.60 | 2.51 | 0.01 | 0.00 | 0.01 | 0.00 | 0.00 | 0.00 | 0.00 | 0.00 | 0.00 | 1.581 | 0.000 | 0.00 | 5.1 |
| 2.0 | 2.40 | 2.61 | 2.52 | 0.01 | 0.00 | 0.01 | 0.00 | 0.00 | 0.00 | 0.00 | 0.00 | 0.00 | 1.584 | 0.000 | 0.00 | 5.1 |
| 2.1 | 2.41 | 2.62 | 2.53 | 0.01 | 0.00 | 0.01 | 0.00 | 0.00 | 0.00 | 0.00 | 0.00 | 0.00 | 1.587 | 0.000 | 0.00 | 5.1 |
| 2.2 | 2.41 | 2.62 | 2.54 | 0.01 | 0.00 | 0.01 | 0.00 | 0.00 | 0.00 | 0.00 | 0.00 | 0.00 | 1.590 | 0.000 | 0.00 | 5.2 |
| 2.3 | 2.42 | 2.64 | 2.56 | 0.01 | 0.00 | 0.01 | 0.00 | 0.00 | 0.00 | 0.00 | 0.00 | 0.00 | 1.593 | 0.000 | 0.00 | 5.2 |
| 2.4 | 2.43 | 2.65 | 2.58 | 0.01 | 0.00 | 0.01 | 0.00 | 0.00 | 0.00 | 0.00 | 0.00 | 0.00 | 1.597 | 0.000 | 0.00 | 5.3 |
| 2.5 | 2.44 | 2.66 | 2.60 | 0.01 | 0.00 | 0.01 | 0.00 | 0.00 | 0.00 | 0.00 | 0.00 | 0.00 | 1.602 | 0.000 | 0.00 | 5.3 |
| 2.6 | 2.45 | 2.67 | 2.64 | 0.01 | 0.00 | 0.01 | 0.00 | 0.00 | 0.00 | 0.00 | 0.00 | 0.00 | 1.609 | 0.000 | 0.00 | 5.4 |
| 2.7 | 2.46 | 2.69 | 2.69 | 0.01 | 0.00 | 0.01 | 0.00 | 0.00 | 0.00 | 0.00 | 0.00 | 0.00 | 1.616 | 0.000 | 0.00 | 5.5 |
| 2.8 | 2.47 | 2.70 | 2.58 | 0.01 | 0.00 | 0.02 | 0.00 | 0.00 | 0.17 | 0.00 | 0.00 | -0.02 | 1.607 | 0.018 | 0.52 | 5.4 |
| 2.9 | 2.48 | 2.71 | 2.52 | 0.01 | 0.00 | 0.03 | 0.00 | 0.00 | 0.06 | 0.00 | 0.00 | -0.01 | 1.603 | 0.006 | 0.18 | 5.4 |
| 3.0 | 2.50 | 2.73 | 2.58 | 0.01 | 0.00 | 0.03 | 0.00 | 0.00 | 0.00 | 0.00 | 0.00 | 0.00 | 1.613 | 0.000 | 0.01 | 5.5 |
| 3.1 | 2.51 | 2.75 | 2.63 | 0.01 | 0.00 | 0.03 | 0.00 | 0.00 | 0.00 | 0.00 | 0.00 | 0.00 | 1.622 | 0.000 | 0.00 | 5.6 |
| 3.2 | 2.53 | 2.78 | 2.68 | 0.01 | 0.00 | 0.04 | 0.00 | 0.00 | 0.01 | 0.00 | 0.00 | 0.00 | 1.632 | 0.001 | 0.02 | 5.8 |
| 3.3 | 2.54 | 2.81 | 2.73 | 0.01 | 0.00 | 0.04 | 0.00 | 0.01 | 0.04 | 0.00 | 0.00 | 0.02 | 1.641 | 0.006 | 0.19 | 5.9 |
| 3.4 | 2.56 | 2.83 | 2.74 | 0.01 | 0.00 | 0.03 | 0.00 | 0.03 | 0.11 | 0.00 | 0.00 | 0.05 | 1.646 | 0.014 | 0.50 | 6.0 |
| 3.5 | 2.58 | 2.82 | 2.68 | 0.01 | 0.00 | -0.01 | 0.00 | 0.05 | 0.13 | 0.00 | 0.00 | 0.06 | 1.642 | 0.018 | 0.65 | 5.9 |
| 3.6 | 2.61 | 2.83 | 2.67 | 0.01 | 0.00 | -0.03 | 0.00 | 0.02 | 0.05 | 0.00 | 0.00 | 0.02 | 1.644 | 0.008 | 0.28 | 5.9 |
| 3.7 | 2.63 | 2.87 | 2.75 | 0.01 | -0.01 | -0.02 | 0.01 | 0.01 | 0.02 | 0.00 | 0.00 | 0.00 | 1.658 | 0.004 | 0.14 | 6.1 |
| 3.8 | 2.67 | 2.90 | 2.83 | 0.01 | -0.01 | -0.01 | 0.01 | 0.01 | 0.03 | 0.00 | 0.00 | 0.00 | 1.674 | 0.005 | 0.21 | 6.4 |
| 3.9 | 2.71 | 2.95 | 2.92 | 0.01 | -0.01 | -0.01 | 0.04 | 0.02 | 0.12 | 0.00 | 0.00 | -0.02 | 1.691 | 0.018 | 0.73 | 6.6 |
| 4.0 | 2.71 | 2.98 | 2.87 | 0.02 | 0.00 | 0.02 | 0.08 | 0.04 | 0.27 | -0.01 | 0.00 | -0.03 | 1.690 | 0.038 | 1.54 | 6.6 |
| 4.1 | 2.72 | 3.00 | 2.74 | 0.02 | -0.01 | 0.02 | 0.07 | 0.05 | 0.23 | 0.00 | 0.00 | 0.00 | 1.679 | 0.035 | 1.47 | 6.4 |
| 4.2 | 2.76 | 3.02 | 2.77 | 0.01 | -0.01 | 0.00 | 0.06 | 0.04 | 0.13 | 0.01 | -0.01 | -0.01 | 1.689 | 0.022 | 0.95 | 6.6 |
| 4.3 | 2.83 | 3.09 | 2.85 | 0.00 | 0.00 | 0.00 | 0.11 | 0.04 | 0.12 | 0.00 | -0.01 | -0.02 | 1.710 | 0.026 | 1.13 | 6.9 |
| 4.4 | 2.83 | 3.14 | 2.90 | 0.01 | 0.00 | -0.01 | 0.17 | 0.09 | 0.16 | -0.01 | -0.01 | -0.03 | 1.720 | 0.040 | 1.76 | 7.0 |
| 4.5 | 2.84 | 3.14 | 2.92 | 0.01 | 0.01 | 0.03 | 0.19 | 0.10 | 0.18 | -0.01 | 0.00 | -0.06 | 1.722 | 0.045 | 2.07 | 7.1 |
| 4.6 | 2.84 | 3.18 | 2.95 | 0.01 | 0.00 | 0.05 | 0.24 | 0.06 | 0.20 | -0.01 | 0.02 | -0.04 | 1.730 | 0.048 | 2.24 | 7.2 |
| 4.7 | 2.80 | 3.26 | 2.95 | 0.02 | -0.02 | 0.06 | 0.25 | 0.06 | 0.22 | -0.02 | 0.00 | -0.04 | 1.734 | 0.050 | 2.40 | 7.2 |
| 4.8 | 2.79 | 3.34 | 2.96 | 0.04 | -0.02 | 0.07 | 0.22 | 0.07 | 0.18 | -0.01 | -0.01 | -0.03 | 1.742 | 0.044 | 2.16 | 7.3 |
| 4.9 | 2.81 | 3.44 | 3.05 | 0.04 | -0.02 | 0.08 | 0.17 | 0.08 | 0.14 | 0.01 | -0.02 | -0.02 | 1.761 | 0.037 | 1.82 | 7.6 |
| 5.0 | 2.89 | 3.56 | 3.16 | 0.03 | 0.00 | 0.09 | 0.13 | 0.11 | 0.15 | 0.01 | -0.03 | -0.02 | 1.790 | 0.037 | 1.86 | 8.0 |
| 5.1 | 3.00 | 3.69 | 3.27 | 0.02 | 0.01 | 0.11 | 0.15 | 0.18 | 0.19 | 0.01 | -0.02 | -0.02 | 1.823 | 0.048 | 2.46 | 8.5 |
| 5.2 | 3.08 | 3.80 | 3.39 | 0.01 | 0.01 | 0.16 | 0.21 | 0.27 | 0.27 | 0.02 | -0.01 | 0.01 | 1.853 | 0.067 | 3.53 | 9.0 |
| 5.3 | 3.16 | 3.93 | 3.53 | 0.00 | 0.00 | 0.18 | 0.27 | 0.38 | 0.41 | -0.01 | -0.01 | 0.08 | 1.884 | 0.094 | 5.05 | 9.5 |
| 5.4 | 3.21 | 4.06 | 3.57 | 0.04 | 0.01 | 0.15 | 0.37 | 0.56 | 0.65 | -0.02 | -0.02 | 0.17 | 1.906 | 0.138 | 7.55 | 9.9 |
| 5.5 | 3.21 | 4.10 | 3.43 | 0.05 | 0.02 | 0.05 | 0.44 | 0.76 | 0.86 | 0.01 | -0.01 | 0.21 | 1.901 | 0.181 | 10.08 | 10.0 |
| 5.6 | 3.24 | 4.15 | 3.27 | 0.02 | 0.03 | -0.03 | 0.47 | 0.91 | 0.77 | 0.03 | 0.00 | 0.17 | 1.894 | 0.190 | 10.78 | 9.9 |
| 5.7 | 3.32 | 4.23 | 3.42 | 0.00 | 0.03 | -0.07 | 0.51 | 1.16 | 0.72 | -0.01 | 0.03 | 0.10 | 1.923 | 0.208 | 11.99 | 10.4 |
| 5.8 | 3.42 | 4.10 | 3.52 | 0.04 | -0.01 | -0.03 | 0.60 | 1.44 | 0.90 | -0.04 | 0.04 | 0.05 | 1.935 | 0.253 | 14.88 | 10.8 |
| 5.9 | 3.55 | 4.02 | 3.50 | 0.08 | -0.04 | -0.03 | 0.79 | 1.46 | 1.02 | -0.02 | 0.02 | 0.06 | 1.941 | 0.281 | 16.79 | 11.1 |
| 6.0 | 3.50 | 4.19 | 3.56 | 0.12 | -0.06 | -0.01 | 1.08 | 1.61 | 1.16 | 0.01 | -0.03 | 0.02 | 1.965 | 0.326 | 19.83 | 11.6 |
| 6.1 | 3.36 | 4.25 | 3.53 | 0.11 | -0.01 | 0.05 | 1.21 | 2.06 | 1.44 | 0.10 | -0.08 | 0.04 | 1.968 | 0.399 | 24.69 | 12.2 |
| 6.2 | 3.29 | 3.95 | 3.29 | 0.04 | 0.04 | 0.06 | 1.32 | 2.58 | 1.59 | 0.12 | -0.04 | 0.11 | 1.933 | 0.474 | 29.78 | 12.4 |
| 6.3 | 3.14 | 3.41 | 3.17 | -0.01 | 0.01 | -0.01 | 1.42 | 2.70 | 1.60 | 0.10 | -0.03 | 0.16 | 1.870 | 0.509 | 32.52 | 12.0 |
| 6.4 | 3.10 | 3.21 | 3.08 | -0.01 | 0.03 | -0.09 | 1.45 | 2.66 | 1.67 | 0.05 | -0.05 | 0.12 | 1.845 | 0.522 | 33.89 | 11.9 |
| 6.5 | 2.98 | 2.92 | 2.98 | 0.03 | 0.06 | -0.09 | 1.61 | 2.84 | 1.76 | 0.06 | -0.05 | 0.06 | 1.812 | 0.571 | 37.63 | 12.1 |
| 6.6 | 2.76 | 2.44 | 2.80 | 0.02 | 0.11 | -0.07 | 1.64 | 2.79 | 1.81 | 0.09 | -0.03 | 0.02 | 1.738 | 0.598 | 39.98 | 11.7 |
| 6.7 | 2.63 | 2.13 | 2.67 | 0.00 | 0.12 | -0.04 | 1.56 | 2.51 | 1.76 | 0.13 | 0.06 | 0.01 | 1.677 | 0.579 | 39.32 | 10.8 |
| 6.8 | 2.60 | 2.01 | 2.59 | -0.07 | 0.05 | -0.02 | 1.53 | 2.26 | 1.77 | 0.12 | 0.11 | 0.02 | 1.648 | 0.563 | 38.78 | 10.3 |
| 6.9 | 2.48 | 1.95 | 2.45 | -0.11 | -0.02 | -0.02 | 1.57 | 2.03 | 1.74 | 0.07 | 0.08 | 0.04 | 1.612 | 0.552 | 38.62 | 9.7 |
| 7.0 | 2.38 | 1.96 | 2.37 | -0.11 | -0.04 | -0.01 | 1.49 | 1.82 | 1.72 | 0.01 | 0.04 | 0.05 | 1.586 | 0.528 | 37.45 | 9.0 |
| 7.1 | 2.34 | 2.10 | 2.20 | -0.08 | -0.02 | -0.03 | 1.42 | 1.70 | 1.69 | -0.02 | 0.00 | 0.06 | 1.572 | 0.510 | 36.68 | 8.6 |
| 7.2 | 2.32 | 2.14 | 2.03 | -0.06 | 0.01 | -0.04 | 1.36 | 1.76 | 1.48 | -0.03 | 0.00 | 0.06 | 1.552 | 0.495 | 36.10 | 8.2 |
| 7.3 | 2.30 | 2.04 | 2.09 | -0.06 | 0.03 | -0.04 | 1.30 | 1.72 | 1.20 | -0.03 | 0.03 | 0.05 | 1.534 | 0.460 | 34.00 | 7.6 |
| 7.4 | 2.34 | 2.02 | 2.31 | -0.04 | 0.01 | -0.04 | 1.25 | 1.60 | 1.09 | -0.06 | 0.07 | 0.05 | 1.550 | 0.423 | 31.72 | 7.3 |
| 7.5 | 2.38 | 2.07 | 2.49 | 0.01 | -0.05 | -0.06 | 1.25 | 1.48 | 1.15 | -0.07 | 0.05 | 0.06 | 1.575 | 0.411 | 31.22 | 7.5 |
| 7.6 | 2.42 | 2.22 | 2.55 | 0.04 | -0.03 | -0.07 | 1.26 | 1.42 | 1.27 | -0.04 | 0.02 | 0.04 | 1.602 | 0.412 | 31.72 | 7.7 |
| 7.7 | 2.44 | 2.32 | 2.55 | 0.05 | -0.05 | -0.07 | 1.32 | 1.50 | 1.37 | 0.01 | 0.03 | 0.05 | 1.619 | 0.431 | 33.63 | 8.1 |
| 7.8 | 2.41 | 2.44 | 2.49 | 0.00 | -0.06 | -0.08 | 1.36 | 1.57 | 1.45 | 0.05 | -0.01 | 0.03 | 1.627 | 0.448 | 35.39 | 8.4 |
| 7.9 | 2.42 | 2.45 | 2.44 | -0.05 | -0.04 | -0.06 | 1.38 | 1.85 | 1.44 | 0.00 | -0.02 | 0.01 | 1.632 | 0.477 | 38.21 | 8.8 |
| 8.0 | 2.40 | 2.15 | 2.44 | -0.01 | -0.02 | -0.08 | 1.45 | 1.97 | 1.43 | -0.06 | -0.05 | 0.06 | 1.608 | 0.503 | 40.76 | 8.9 |
| 8.1 | 2.33 | 2.03 | 2.48 | 0.03 | 0.02 | -0.13 | 1.45 | 1.84 | 1.47 | -0.02 | -0.05 | -0.01 | 1.590 | 0.498 | 40.87 | 8.7 |
| 8.2 | 2.40 | 1.95 | 2.46 | 0.02 | 0.05 | -0.06 | 1.44 | 1.85 | 1.53 | -0.04 | -0.01 | -0.04 | 1.589 | 0.506 | 42.02 | 8.8 |
| 8.3 | 2.42 | 1.81 | 2.46 | 0.07 | 0.04 | -0.04 | 1.61 | 1.71 | 1.56 | -0.04 | 0.02 | 0.00 | 1.580 | 0.515 | 43.30 | 8.8 |
| 8.4 | 2.26 | 1.83 | 2.43 | 0.10 | 0.01 | -0.06 | 1.75 | 1.54 | 1.66 | 0.01 | 0.04 | 0.01 | 1.565 | 0.527 | 44.83 | 8.7 |
| 8.5 | 2.08 | 1.90 | 2.33 | 0.09 | -0.02 | -0.08 | 1.72 | 1.41 | 1.69 | 0.06 | 0.04 | 0.00 | 1.542 | 0.521 | 44.88 | 8.4 |
| 8.6 | 2.02 | 2.07 | 2.25 | 0.04 | -0.03 | -0.09 | 1.63 | 1.35 | 1.64 | 0.12 | 0.02 | 0.00 | 1.537 | 0.501 | 43.65 | 8.1 |
| 8.7 | 2.02 | 2.23 | 2.32 | -0.04 | -0.04 | -0.11 | 1.60 | 1.39 | 1.57 | 0.10 | 0.00 | -0.03 | 1.558 | 0.488 | 43.02 | 8.1 |
| 8.8 | 2.04 | 2.36 | 2.42 | -0.05 | -0.02 | -0.10 | 1.62 | 1.52 | 1.68 | 0.04 | -0.04 | -0.09 | 1.590 | 0.506 | 45.17 | 8.7 |
| 8.9 | 1.96 | 2.39 | 2.38 | -0.04 | 0.04 | 0.00 | 1.79 | 1.69 | 1.79 | 0.00 | -0.03 | -0.11 | 1.597 | 0.551 | 49.69 | 9.4 |
| 9.0 | 1.64 | 2.40 | 2.38 | 0.00 | 0.05 | 0.05 | 1.74 | 1.85 | 1.92 | -0.01 | 0.01 | 0.02 | 1.575 | 0.584 | 53.23 | 9.8 |
| 9.1 | 1.63 | 2.34 | 2.26 | 0.03 | 0.04 | -0.09 | 1.50 | 2.07 | 2.10 | 0.01 | 0.05 | 0.10 | 1.563 | 0.606 | 55.85 | 9.9 |
| 9.2 | 1.62 | 2.14 | 2.03 | 0.04 | 0.00 | -0.19 | 1.50 | 2.25 | 2.14 | 0.03 | 0.07 | -0.05 | 1.531 | 0.641 | 59.81 | 10.1 |
| 9.3 | 1.55 | 1.89 | 1.90 | 0.03 | -0.05 | -0.11 | 1.39 | 2.29 | 2.12 | 0.07 | 0.05 | -0.15 | 1.485 | 0.651 | 61.36 | 9.9 |
| 9.4 | 1.56 | 1.71 | 1.72 | -0.01 | -0.05 | -0.02 | 1.25 | 2.22 | 2.08 | 0.08 | 0.01 | -0.14 | 1.441 | 0.642 | 61.16 | 9.5 |
| 9.5 | 1.65 | 1.60 | 1.65 | -0.02 | -0.02 | 0.00 | 1.13 | 2.17 | 1.94 | 0.08 | -0.01 | -0.11 | 1.419 | 0.616 | 59.27 | 9.0 |
| 9.6 | 1.79 | 1.47 | 1.64 | -0.04 | -0.02 | 0.03 | 1.12 | 2.06 | 1.87 | 0.10 | 0.02 | -0.11 | 1.411 | 0.597 | 58.08 | 8.7 |
| 9.7 | 1.86 | 1.51 | 1.64 | -0.10 | -0.04 | 0.05 | 1.18 | 1.98 | 1.84 | 0.09 | 0.00 | -0.06 | 1.419 | 0.586 | 57.65 | 8.6 |
| 9.8 | 1.88 | 1.43 | 1.66 | -0.13 | 0.00 | 0.02 | 1.23 | 2.05 | 1.84 | 0.03 | -0.01 | -0.04 | 1.421 | 0.600 | 59.64 | 8.9 |
| 9.9 | 1.91 | 1.28 | 1.58 | -0.12 | 0.01 | 0.01 | 1.27 | 1.96 | 1.91 | -0.01 | 0.03 | -0.04 | 1.402 | 0.612 | 61.38 | 9.0 |
| 10.0 | 1.90 | 1.26 | 1.50 | -0.11 | -0.04 | 0.00 | 1.33 | 1.85 | 1.84 | -0.05 | 0.06 | -0.06 | 1.385 | 0.604 | 61.23 | 8.8 |
| 10.1 | 1.91 | 1.24 | 1.52 | -0.08 | -0.09 | 0.03 | 1.39 | 1.80 | 1.82 | -0.07 | 0.01 | -0.08 | 1.386 | 0.604 | 61.78 | 8.7 |
| 10.2 | 1.77 | 1.23 | 1.46 | -0.03 | -0.07 | 0.07 | 1.52 | 1.78 | 1.91 | -0.09 | -0.04 | -0.03 | 1.373 | 0.632 | 65.38 | 9.1 |
| 10.3 | 1.61 | 1.15 | 1.25 | -0.01 | -0.02 | 0.01 | 1.35 | 1.72 | 1.90 | -0.03 | -0.07 | 0.01 | 1.318 | 0.630 | 65.75 | 8.8 |
| 10.4 | 1.74 | 1.13 | 1.16 | -0.05 | 0.02 | 0.00 | 1.24 | 1.65 | 1.74 | -0.05 | -0.04 | -0.04 | 1.301 | 0.592 | 62.42 | 8.2 |
| 10.5 | 1.82 | 1.11 | 1.16 | -0.01 | 0.03 | 0.04 | 1.29 | 1.57 | 1.64 | -0.07 | -0.01 | -0.05 | 1.302 | 0.576 | 61.28 | 7.9 |
| 10.6 | 1.85 | 1.12 | 1.16 | -0.01 | 0.00 | 0.05 | 1.37 | 1.49 | 1.59 | -0.04 | 0.02 | -0.02 | 1.305 | 0.569 | 61.09 | 7.8 |
| 10.7 | 1.80 | 1.17 | 1.09 | -0.01 | -0.02 | 0.04 | 1.46 | 1.45 | 1.53 | -0.07 | 0.00 | 0.01 | 1.296 | 0.571 | 61.96 | 7.7 |
| 10.8 | 1.73 | 1.17 | 1.09 | 0.02 | -0.02 | 0.00 | 1.44 | 1.44 | 1.38 | -0.06 | 0.01 | 0.02 | 1.279 | 0.554 | 60.69 | 7.2 |
| 10.9 | 1.77 | 1.17 | 1.20 | 0.00 | -0.05 | -0.02 | 1.44 | 1.37 | 1.30 | -0.04 | -0.01 | 0.00 | 1.289 | 0.532 | 58.73 | 6.8 |
| 11.0 | 1.77 | 1.25 | 1.25 | 0.01 | -0.03 | -0.03 | 1.54 | 1.32 | 1.36 | -0.08 | -0.06 | -0.04 | 1.310 | 0.538 | 59.93 | 6.9 |
| 11.1 | 1.68 | 1.29 | 1.16 | 0.06 | 0.03 | 0.00 | 1.65 | 1.36 | 1.36 | -0.06 | -0.03 | -0.07 | 1.300 | 0.560 | 63.00 | 7.3 |
| 11.2 | 1.56 | 1.30 | 1.14 | 0.05 | 0.00 | 0.03 | 1.65 | 1.37 | 1.20 | -0.02 | 0.01 | -0.06 | 1.279 | 0.550 | 62.44 | 6.9 |
| 11.3 | 1.46 | 1.32 | 1.27 | 0.04 | -0.01 | 0.05 | 1.70 | 1.37 | 1.09 | -0.01 | -0.01 | -0.06 | 1.282 | 0.540 | 61.89 | 6.7 |
| 11.4 | 1.27 | 1.36 | 1.45 | 0.00 | -0.02 | 0.05 | 1.60 | 1.40 | 1.11 | -0.02 | -0.01 | -0.01 | 1.282 | 0.534 | 61.69 | 6.7 |
| 11.5 | 1.26 | 1.39 | 1.56 | 0.01 | -0.01 | -0.01 | 1.46 | 1.48 | 1.22 | -0.08 | -0.03 | -0.03 | 1.300 | 0.533 | 62.13 | 6.8 |
| 11.6 | 1.27 | 1.32 | 1.60 | 0.11 | 0.00 | 0.03 | 1.45 | 1.59 | 1.39 | -0.10 | -0.03 | -0.14 | 1.310 | 0.564 | 66.31 | 7.4 |
| 11.7 | 1.20 | 1.21 | 1.50 | 0.15 | 0.02 | 0.20 | 1.38 | 1.59 | 1.57 | 0.00 | -0.03 | -0.10 | 1.285 | 0.589 | 69.88 | 7.9 |
| 11.8 | 1.22 | 1.16 | 1.35 | 0.10 | 0.02 | 0.20 | 1.31 | 1.60 | 1.59 | 0.04 | 0.00 | 0.07 | 1.263 | 0.594 | 71.06 | 7.8 |
| 11.9 | 1.20 | 1.05 | 1.28 | 0.10 | 0.01 | 0.10 | 1.29 | 1.62 | 1.62 | 0.03 | 0.01 | 0.12 | 1.243 | 0.608 | 73.36 | 8.0 |
| 12.0 | 1.20 | 0.92 | 1.10 | 0.11 | -0.02 | 0.04 | 1.20 | 1.55 | 1.62 | 0.07 | 0.02 | 0.10 | 1.200 | 0.607 | 73.85 | 7.9 |
| 12.1 | 1.26 | 0.87 | 1.01 | 0.07 | -0.03 | 0.03 | 1.16 | 1.43 | 1.51 | 0.11 | -0.01 | 0.07 | 1.175 | 0.580 | 71.13 | 7.4 |
| 12.2 | 1.30 | 0.89 | 0.96 | 0.04 | -0.02 | 0.03 | 1.18 | 1.33 | 1.43 | 0.11 | -0.02 | 0.08 | 1.169 | 0.561 | 69.40 | 7.0 |
| 12.3 | 1.26 | 0.93 | 0.95 | 0.02 | -0.02 | 0.03 | 1.21 | 1.31 | 1.33 | 0.12 | -0.03 | 0.08 | 1.163 | 0.553 | 68.89 | 6.7 |
| 12.4 | 1.24 | 0.91 | 0.93 | -0.03 | 0.00 | -0.01 | 1.15 | 1.30 | 1.30 | 0.11 | -0.04 | 0.11 | 1.150 | 0.543 | 68.20 | 6.5 |
| 12.5 | 1.29 | 0.90 | 0.91 | -0.03 | 0.02 | -0.04 | 1.13 | 1.27 | 1.22 | 0.08 | -0.03 | 0.07 | 1.145 | 0.527 | 66.79 | 6.3 |
| 12.6 | 1.27 | 0.87 | 0.94 | -0.03 | 0.01 | -0.04 | 1.17 | 1.26 | 1.14 | 0.09 | -0.03 | 0.04 | 1.139 | 0.522 | 66.68 | 6.2 |
| 12.7 | 1.22 | 0.82 | 0.99 | -0.07 | 0.03 | -0.01 | 1.14 | 1.20 | 1.10 | 0.06 | -0.02 | 0.03 | 1.127 | 0.509 | 65.50 | 5.9 |
| 13.0 | 1.28 | 0.83 | 0.94 | -0.03 | -0.01 | -0.05 | 1.03 | 1.01 | 1.03 | 0.02 | -0.01 | 0.00 | 1.110 | 0.461 | 60.78 | 5.0 |
| 13.5 | 1.33 | 0.99 | 1.13 | -0.03 | 0.03 | -0.02 | 1.06 | 0.95 | 0.89 | 0.04 | 0.01 | -0.01 | 1.151 | 0.419 | 57.28 | 4.2 |
| 14.0 | 1.24 | 0.96 | 1.08 | -0.06 | 0.01 | -0.01 | 1.07 | 0.83 | 0.93 | 0.03 | 0.01 | -0.02 | 1.127 | 0.420 | 59.60 | 4.1 |
| 14.5 | 1.18 | 1.07 | 1.19 | -0.04 | -0.02 | 0.01 | 1.03 | 0.75 | 0.88 | -0.06 | 0.01 | 0.01 | 1.140 | 0.389 | 57.11 | 3.6 |
| 15.0 | 1.14 | 1.13 | 1.12 | 0.00 | 0.01 | 0.01 | 0.98 | 0.79 | 0.92 | -0.02 | -0.02 | 0.02 | 1.135 | 0.395 | 59.98 | 3.7 |
| 15.5 | 1.23 | 1.15 | 1.17 | -0.02 | 0.01 | -0.06 | 0.98 | 0.82 | 0.86 | 0.00 | -0.03 | 0.00 | 1.155 | 0.384 | 60.25 | 3.6 |
| 16.0 | 1.16 | 1.18 | 1.19 | -0.02 | 0.01 | 0.00 | 0.91 | 0.78 | 0.83 | -0.02 | 0.02 | -0.02 | 1.145 | 0.366 | 59.31 | 3.3 |
| 16.5 | 1.18 | 1.22 | 1.19 | -0.02 | -0.01 | 0.01 | 0.89 | 0.77 | 0.81 | -0.02 | -0.01 | 0.02 | 1.152 | 0.356 | 59.47 | 3.1 |
| 17.0 | 1.25 | 1.24 | 1.27 | -0.03 | 0.00 | 0.00 | 0.89 | 0.75 | 0.84 | -0.03 | 0.00 | -0.02 | 1.174 | 0.353 | 60.88 | 3.2 |
| 17.5 | 1.22 | 1.28 | 1.26 | 0.00 | 0.02 | 0.00 | 0.94 | 0.80 | 0.83 | -0.03 | 0.00 | 0.00 | 1.178 | 0.363 | 64.32 | 3.4 |
| 18.0 | 1.19 | 1.25 | 1.29 | 0.02 | -0.01 | 0.03 | 0.89 | 0.84 | 0.87 | -0.04 | 0.01 | 0.01 | 1.175 | 0.369 | 67.38 | 3.4 |
| 18.5 | 1.18 | 1.28 | 1.26 | 0.04 | 0.01 | 0.00 | 0.90 | 0.89 | 0.94 | -0.02 | 0.00 | 0.03 | 1.179 | 0.386 | 72.38 | 3.7 |
| 19.0 | 1.19 | 1.25 | 1.21 | 0.00 | 0.01 | 0.01 | 0.93 | 0.93 | 0.95 | 0.00 | -0.01 | 0.00 | 1.173 | 0.400 | 76.96 | 3.9 |
| 19.5 | 1.18 | 1.23 | 1.19 | 0.01 | 0.02 | -0.01 | 0.94 | 0.95 | 1.02 | 0.00 | 0.01 | 0.02 | 1.171 | 0.413 | 81.72 | 4.1 |
| 20.0 | 1.16 | 1.22 | 1.16 | 0.01 | 0.00 | -0.01 | 0.99 | 0.99 | 1.04 | 0.00 | -0.02 | 0.00 | 1.169 | 0.430 | 87.22 | 4.4 |
| 20.5 | 1.14 | 1.16 | 1.11 | -0.01 | 0.00 | -0.02 | 1.04 | 1.02 | 1.06 | 0.01 | -0.02 | 0.01 | 1.157 | 0.450 | 93.54 | 4.7 |
| 21.0 | 1.05 | 1.10 | 1.04 | 0.02 | 0.02 | 0.00 | 1.04 | 1.07 | 1.06 | 0.01 | 0.01 | -0.01 | 1.132 | 0.467 | 99.34 | 4.9 |
| 21.5 | 1.03 | 1.05 | 0.99 | -0.01 | 0.01 | 0.00 | 1.01 | 1.03 | 1.06 | 0.00 | 0.01 | 0.00 | 1.112 | 0.464 | 101.18 | 4.9 |
| 22.0 | 1.00 | 1.00 | 1.01 | 0.03 | 0.01 | 0.00 | 1.06 | 1.06 | 1.05 | 0.00 | 0.02 | 0.01 | 1.109 | 0.476 | 106.14 | 5.1 |
| 22.5 | 0.98 | 0.97 | 0.91 | 0.00 | 0.00 | 0.00 | 1.07 | 1.12 | 1.12 | 0.02 | 0.02 | 0.00 | 1.099 | 0.502 | 114.47 | 5.6 |
| 23.0 | 0.88 | 0.89 | 0.82 | 0.01 | -0.01 | -0.02 | 1.09 | 1.11 | 1.10 | 0.01 | 0.02 | 0.00 | 1.063 | 0.518 | 120.67 | 6.0 |
| 23.5 | 0.80 | 0.76 | 0.75 | 0.02 | -0.02 | 0.00 | 1.09 | 1.12 | 1.09 | 0.02 | 0.00 | -0.01 | 1.028 | 0.535 | 127.33 | 6.5 |
| 24.0 | 0.70 | 0.69 | 0.66 | 0.01 | -0.01 | -0.02 | 1.03 | 1.04 | 1.04 | 0.03 | -0.01 | 0.00 | 0.982 | 0.528 | 128.38 | 6.6 |
| 24.5 | 0.67 | 0.66 | 0.63 | -0.02 | -0.01 | 0.01 | 1.02 | 0.98 | 0.95 | 0.01 | 0.00 | 0.00 | 0.957 | 0.513 | 127.51 | 6.5 |
| 25.0 | 0.59 | 0.61 | 0.58 | 0.00 | 0.01 | 0.00 | 0.96 | 0.96 | 0.90 | -0.01 | 0.00 | -0.01 | 0.924 | 0.509 | 128.90 | 6.7 |

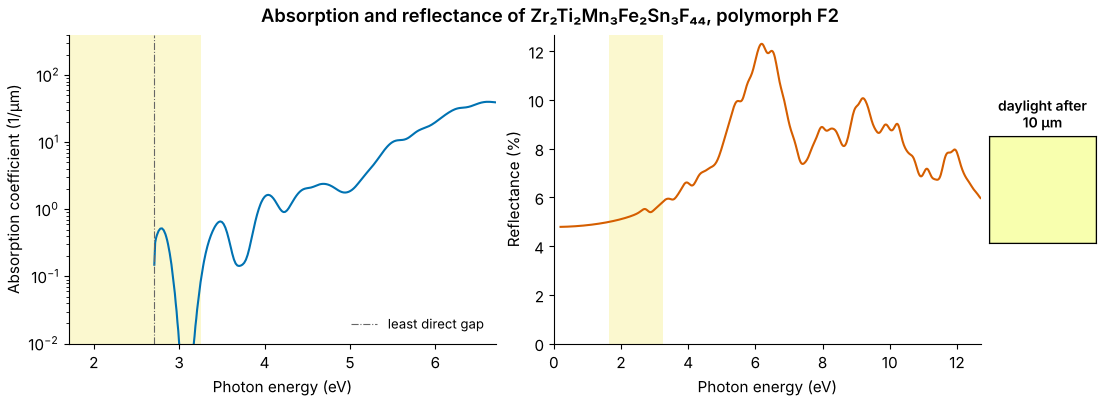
Ordering F2-70 (P1). The absorption coefficient of the mean permittivity (left), and the reflectance face on as a mean over polarisations, smoothed by 0.05 eV (middle), moved up by 0.73 eV to HSE06's gap. Yellow marks the visible range. The square is the colour of daylight after 10 µm of the crystal, with no loss to reflection.

Daylight that has passed 10 µm of the crystal has the CIELAB coordinates L* 100, a* -18, b* 40, which is yellow-green. With no shift it has L* 80, a* -70, b* 64, which is green. Daylight and the eye are the CIE's standards, D65 and the observer of 1931.

These are the most prominent peaks of the mean ε₂ between bands below 13 eV, after smoothing by 0.1 eV. The shares are those of the transitions within 0.25 eV of each, by the shells on which they start and end.

| Energy (eV) | ε₂ | Largest shares |
| --- | --- | --- |
| 6.56 | 2.03 | F p → Ti d 33%, F p → Mn d 23% and F p → Fe d 18% |
| 9.22 | 1.93 | F p → Mn d 20%, F p → Ti d 19% and F p → Zr d 17% |

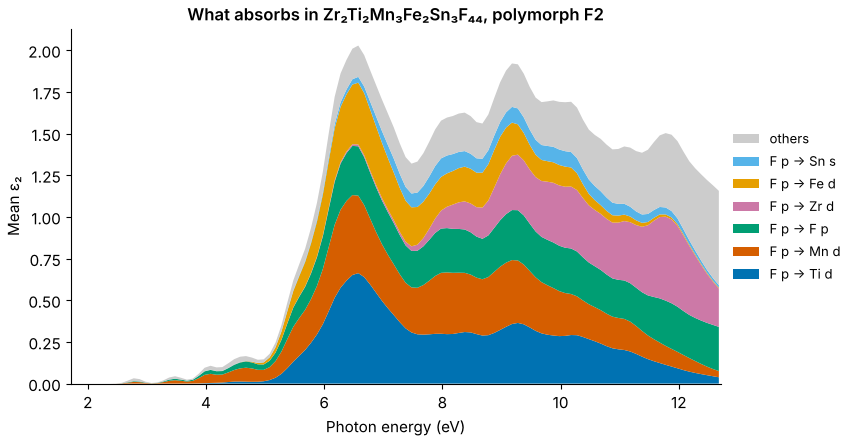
Ordering F2-70 (P1). The mean ε₂, moved up by 0.73 eV to HSE06's gap, smoothed by 0.1 eV and split by the shells on which its transitions start and end. The shares are those at the coarser mesh's points, by the states' weights in the atoms' spheres.

#### Energy loss and films

A fast electron loses energy in proportion to −Im(1/ε), which peaks at a plasmon, where ε₁ passes through zero. A peak at which ε₁ stays far from zero comes from transitions between bands, and the main plasmon can lie above the range shown. Local fields, which are left out, move such peaks, and transitions above 30 eV count here only by their static part. The curve is highest near the end of its range, and isn't reliable there, since local fields can damp such a rise strongly and the calculated bands are running out.

A free-standing film of thickness d passes the share |(1 − r²) e^(iδ) / (1 − r² e^(2iδ))|² of the light, with r = (√ε − 1)/(√ε + 1) and δ = 2π √ε d/λ. The table gives it in %, for the mean permittivity.

| Wavelength (nm) | 50 nm | 200 nm | 1000 nm |
| --- | --- | --- | --- |
| 193 | 15.5 | 0.1 | 0.0 |
| 248 | 75.5 | 63.8 | 12.9 |
| 355 | 76.8 | 82.8 | 45.9 |
| 405 | 81.5 | 81.5 | 99.9 |
| 486 | 84.8 | 85.3 | 82.2 |
| 589 | 88.6 | 98.7 | 83.2 |
| 656 | 90.4 | 99.7 | 93.9 |
| 1064 | 95.9 | 83.4 | 99.4 |
| 1550 | 98.0 | 83.7 | 99.9 |
| 2500 | 99.2 | 90.4 | 90.5 |

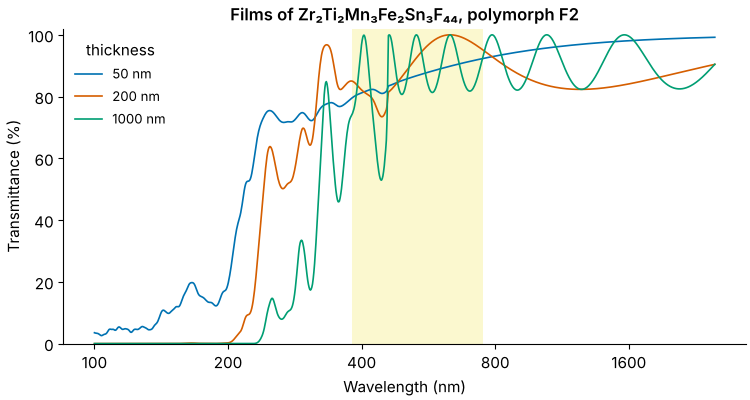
Ordering F2-70 (P1). The transmittance of free-standing films of fine grains, with their interference fringes, moved up by 0.73 eV to HSE06's gap. Yellow marks the visible range.

#### Refractive index

Under the gap the principal indices are the roots of the tensor's eigenvalues, and the birefringence is the greatest less the least. The lattice's part, which lowers the index in the infrared, is left out.

| Wavelength (nm) | Least | Middle | Greatest | Mean | Birefringence |
| --- | --- | --- | --- | --- | --- |
| 486 | 1.563 | 1.617 | 1.634 | 1.605 | 0.070 |
| 589 | 1.551 | 1.591 | 1.618 | 1.587 | 0.067 |
| 656 | 1.546 | 1.584 | 1.612 | 1.581 | 0.066 |
| 1064 | 1.535 | 1.569 | 1.598 | 1.567 | 0.063 |
| 1550 | 1.531 | 1.565 | 1.594 | 1.563 | 0.062 |
| 2500 | 1.530 | 1.562 | 1.591 | 1.561 | 0.062 |
| 5000 | 1.529 | 1.561 | 1.590 | 1.560 | 0.062 |

The Abbe number is (n₅₈₉ − 1)/(n₄₈₆ − n₆₅₆) = 0.5866/0.02381 = 25. Infrared phonons and excitons, which are missing, would both lower it.

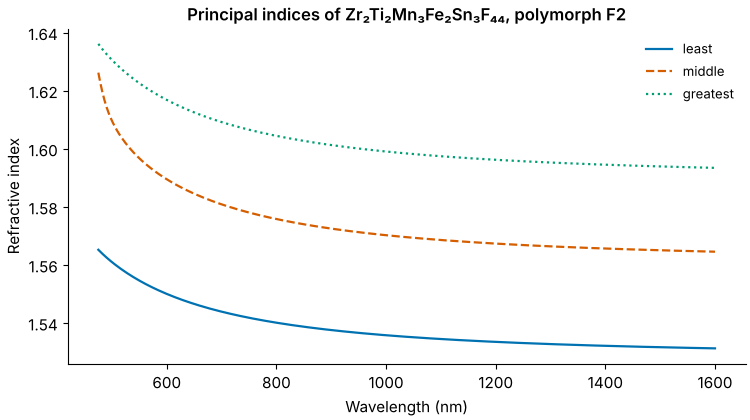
Ordering F2-70 (P1). The three principal refractive indices where the crystal doesn't absorb by direct transitions, moved up by 0.73 eV to HSE06's gap. The lattice's part is left out.

Up to 2.03 eV the mean permittivity fits Sellmeier's form n² = 1.8395 + 0.5943 λ²/(λ² − 0.04295), with λ in µm, and misses by 3.2e-05 as a root mean square. From it come the group index, n − λ dn/dλ, and the dispersion of the group velocity, λ³/(2πc²) d²n/dλ². The lattice's part, which turns the dispersion negative in the infrared, is left out.

| Wavelength (nm) | Index | Group index | Dispersion (fs²/mm) |
| --- | --- | --- | --- |
| 656 | 1.581 | 1.627 | 184 |
| 1064 | 1.568 | 1.583 | 92 |
| 1550 | 1.564 | 1.571 | 59 |
| 2500 | 1.561 | 1.564 | 36 |

#### As a solar absorber

A film of thickness d with a mirror behind it absorbs the share 1 − exp(−2αd) of each energy in the standard spectrum AM1.5G (ASTM G173, 1000 W/m²), which gives its short-circuit current J. Its dark current is taken as the emission of a perfect absorber with its gap of 2.6757 eV, without spin–orbit coupling, at 300 K: J₀ = 2πq (kT)³ (x² + 2x + 2) exp(−x)/(h³c²) = 3.35e-39 mA/cm², with q the electron's charge and x the gap over kT. So a weak edge lowers the current, and isn't allowed to raise the open-circuit voltage, V = kT ln(J/J₀ + 1)/q. The efficiency is the greatest power on the diode's curve, J × V × the fill factor, over the sunlight's. All the sunlight above the gap would give 4.2 mA/cm² and 9.3%, which is Shockley and Queisser's limit. Defects, reflection and transport are left out.

| Thickness (nm) | J (mA/cm²) | Share of the light above the gap (%) | V (V) | Fill factor | Efficiency (%) |
| --- | --- | --- | --- | --- | --- |
| 50 | 0.10 | 2 | 2.230 | 0.937 | 0.2 |
| 100 | 0.19 | 5 | 2.248 | 0.938 | 0.4 |
| 200 | 0.37 | 9 | 2.264 | 0.938 | 0.8 |
| 500 | 0.81 | 19 | 2.285 | 0.939 | 1.7 |
| 1000 | 1.35 | 32 | 2.298 | 0.939 | 2.9 |
| 2000 | 1.98 | 47 | 2.308 | 0.939 | 4.3 |
| 5000 | 2.62 | 62 | 2.315 | 0.939 | 5.7 |

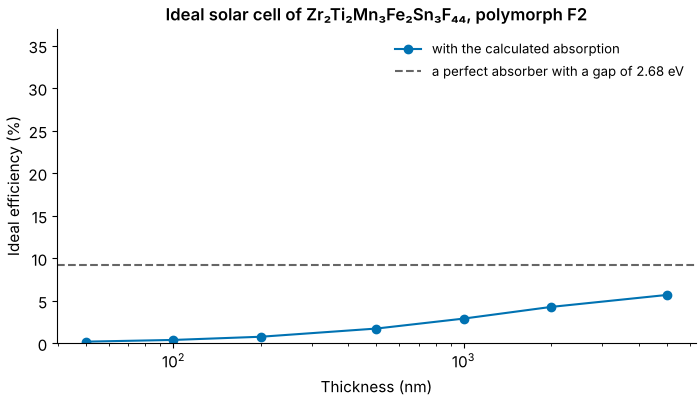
Ordering F2-70 (P1). An ideal solar cell's efficiency against the film's thickness, with two passes of the light and a perfect absorber's dark current.

#### Error bars

Each value was found again from the coarser mesh's spectrum, and with the gap raised by its own error bar. Its error bar is the root of the sum of the two changes' squares. That covers the sampling of the Brillouin zone alone. The last column has each value with r²SCAN+rVV10+U's own gap. Neither covers excitons, local fields or the lattice's motion.

|  | Finer mesh | Coarser mesh | Gap raised by its error bar | ± | Shifted by 1.16 eV | With no shift |
| --- | --- | --- | --- | --- | --- | --- |
| Mean electronic permittivity after the shift | 2.434 | 2.436 | 2.432 | 0.003 | 2.377 | 2.543 |
| Least principal permittivity | 2.336 | 2.340 | 2.334 | 0.004 | 2.286 | 2.434 |
| Greatest principal permittivity | 2.528 | 2.533 | 2.526 | 0.006 | 2.466 | 2.647 |
| Mean index at 589 nm | 1.5866 | 1.5867 | 1.5857 | 0.0009 | 1.5636 | – |
| Birefringence at 589 nm without local fields | 0.0670 | 0.0676 | 0.0669 | 0.0006 | 0.0630 | – |
| Abbe number | 24.6 | 27.5 | 25.2 | 3.0 | 33.8 | – |
| Energy at which absorption first reaches 1 per µm (eV) | 3.931 | 3.982 | 3.946 | 0.054 | 4.353 | 3.230 |
| Absorption 0.5 eV above the least direct gap (1/µm) | 0.03 | 0.06 | 0.03 | 0.03 | 0.03 | 0.02 |
| Absorption 1 eV above the least direct gap (1/µm) | 0.14 | 0.10 | 0.14 | 0.04 | 0.16 | 0.11 |
| Ideal solar efficiency of a 500 nm film (%) | 1.74 | 1.15 | 1.67 | 0.60 | 0.64 | 4.38 |
| Ideal solar efficiency of a 2 µm film (%) | 4.29 | 3.33 | 4.12 | 0.98 | 1.51 | 10.58 |
| Solar limit of a perfect absorber with the same gap (%) | 9.27 | 9.27 | 8.99 | 0.28 | 3.39 | 23.95 |
| Reflectance at 589 nm (%) | 5.15 | 5.15 | 5.13 | 0.01 | 4.84 | 5.66 |

The error bar of HSE06's gaps is the 0.0153 eV between its two meshes, and covers the mesh alone.

### Ordering F2-1 (P1)

#### Set-up

The cell has 56 atoms, and these vectors in Å, which fix the axes x, y and z and all fractional coordinates: a₁ = (7.6128, -0.0077, -0.0032); a₂ = (3.6611, 9.1983, -0.0040); a₃ = (0.0056, 0.1251, 10.1353). The ground state is that of r²SCAN+rVV10 in VASP, at 600 eV on a 3×2×2 mesh, with 475 valence electrons. A Hubbard U − J of 4 eV on the d shell of Mn and 4 eV on the d shell of Fe is added, as calculated in VASP for this composition, chosen within the range tried to match half of HSE06's gap, and the structure is kept as it was relaxed, without a U and with the relaxation's own spins. The spins are parallel, as in the relaxation, which need not be the lowest order.

```
       N       E                     dE             d eps       ncg     rms          rms(c)
DAV:   1     0.147466173411E+05    0.14747E+05   -0.19018E+05 18288   0.668E+03
DAV:   2     0.549547806290E+04   -0.92511E+04   -0.81156E+04 12016   0.183E+03
DAV:   3     0.982277248687E+03   -0.45132E+04   -0.41847E+04 15664   0.891E+02
DAV:   4    -0.341262406309E+03   -0.13235E+04   -0.11934E+04 18784   0.610E+02
DAV:   5    -0.652015424089E+03   -0.31075E+03   -0.29375E+03 18712   0.451E+02
DAV:   6    -0.740260773776E+03   -0.88245E+02   -0.85036E+02 19192   0.240E+02    0.668E+01
DAV:   7    -0.525817822425E+03    0.21444E+03   -0.38184E+02 18976   0.185E+02    0.436E+01
DAV:   8    -0.515831833042E+03    0.99860E+01   -0.12504E+02 19176   0.111E+02    0.294E+01
DAV:   9    -0.514875377835E+03    0.95646E+00   -0.60312E+01 19200   0.893E+01    0.212E+01
DAV:  10    -0.516619177419E+03   -0.17438E+01   -0.21138E+01 19036   0.454E+01    0.170E+01
DAV:  11    -0.517514852572E+03   -0.89568E+00   -0.94707E+00 18832   0.337E+01    0.686E+00
DAV:  12    -0.517774046159E+03   -0.25919E+00   -0.32802E+00 18968   0.194E+01    0.414E+00
DAV:  13    -0.517828628873E+03   -0.54583E-01   -0.93950E-01 19192   0.824E+00    0.300E+00
DAV:  14    -0.517850566247E+03   -0.21937E-01   -0.26859E-01 19072   0.538E+00    0.224E+00
DAV:  15    -0.517844507960E+03    0.60583E-02   -0.98302E-02 18728   0.357E+00    0.135E+00
DAV:  16    -0.517848751082E+03   -0.42431E-02   -0.64406E-02 19200   0.223E+00    0.547E-01
DAV:  17    -0.517849380058E+03   -0.62898E-03   -0.17208E-02 18664   0.126E+00    0.330E-01
DAV:  18    -0.517849455236E+03   -0.75178E-04   -0.62746E-03 19192   0.758E-01    0.139E-01
DAV:  19    -0.517849627029E+03   -0.17179E-03   -0.27604E-03 19104   0.603E-01    0.838E-02
DAV:  20    -0.517849728238E+03   -0.10121E-03   -0.11352E-03 18256   0.286E-01    0.531E-02
DAV:  21    -0.517849744731E+03   -0.16493E-04   -0.40523E-04 15136   0.188E-01    0.301E-02
DAV:  22    -0.517849730218E+03    0.14513E-04   -0.15230E-04 11664   0.121E-01
   1 F= -.51784973E+03 E0= -.51784973E+03  d E =-.374387E-16  mag=    21.0001
```

Its density was then held while many empty bands were found on other meshes. ε₂ is the sum of the squared dipoles of all the vertical transitions at each energy, broadened by Gaussians of 0.1 eV, since tetrahedra need too much memory in so large a cell. This treats electrons and holes as independent, so it has no excitons, no local fields and no transitions that need a phonon. These are the optical run's main settings.

```
ENCUT = 600
NBANDS = 453
ISMEAR = 0
SIGMA = 0.1
ISPIN = 2
LDAU = True
LDAUL = -1 -1 2 2 -1 -1
LDAUU = 0 0 4 4 0 0
METAGGA = R2SCAN
LUSE_VDW = True
BPARAM = 11.95
CPARAM = 0.0093
ICHARG = 11
LOPTICS = True
OMEGAMAX = 120
NEDOS = 12001
CSHIFT = 1e-06
```

#### Convergence

On the 2×1×1 mesh VASP's real part begins with the static tensor:

```
  frequency dependent      REAL DIELECTRIC FUNCTION (independent particle, no local field effects) density-density
     E(ev)        X           Y           Z
    0.000000    2.416742    2.627773    2.535070
```

On the 3×2×2 mesh VASP's real part begins with the static tensor:

```
  frequency dependent      REAL DIELECTRIC FUNCTION (independent particle, no local field effects) density-density
     E(ev)        X           Y           Z
    0.000000    2.412487    2.622076    2.534673
```

| Mesh | Distinct points | Bands | Complete to (eV) | Least direct gap (eV) | ε₁(0) along x | Along y | Along z | Mean |
| --- | --- | --- | --- | --- | --- | --- | --- | --- |
| 2×1×1 | 2 | 464 | 28.72 | 1.944 | 2.417 | 2.628 | 2.535 | 2.526 |
| 3×2×2 | 8 | 464 | 28.87 | 1.948 | 2.412 | 2.622 | 2.534 | 2.523 |

A run is complete up to its top band's lowest level, measured from the valence top. VASP rounds the number of bands up to suit its processors, so two meshes can have unlike numbers. The finer mesh is the one used from here on. As a check, the static limit was also summed directly from the dipoles at the mesh's points, as ε = 1 + (8π e²/V) Σ w r²/ΔE, where r² is the squared dipole as a mean over x, y and z, with e² = 14.400 eV Å, V = 710.01 Å³ and w each point's weight with its spins. That gives 2.523, against 2.523 from VASP. Up to 26 eV, where both runs are complete, this sum is 2.407 on the coarser mesh and 2.403 on the finer. The table shows how this sum and the oscillator strengths build up with the transitions' energy.

| Up to (eV) | ε₁(0) so far | Electrons' worth of strength |
| --- | --- | --- |
| 2 | 1.000 | 0.00 |
| 3 | 1.006 | 0.02 |
| 4 | 1.020 | 0.11 |
| 5 | 1.065 | 0.61 |
| 6 | 1.244 | 3.46 |
| 7 | 1.400 | 6.82 |
| 8 | 1.534 | 10.68 |
| 9 | 1.671 | 15.80 |
| 10 | 1.783 | 20.97 |
| 12 | 1.937 | 30.47 |
| 14 | 2.033 | 38.80 |
| 16 | 2.106 | 47.12 |
| 18 | 2.170 | 56.75 |
| 20 | 2.236 | 68.93 |
| 22 | 2.299 | 83.43 |
| 24 | 2.358 | 99.25 |
| 26 | 2.403 | 113.76 |
| 28 | 2.439 | 127.28 |
| 30 | 2.464 | 138.25 |
| all | 2.523 | 184.79 |

A complete set of bands would give about the cell's 475 electrons, so 290 are missing, all in transitions above 28.87 eV. One electron's strength at the energy ΔE adds (4π e² ħ²/mV)/ΔE² = 1.94 eV²/ΔE² to the static permittivity. So the permittivity here is too low, by at most 290 × 1.94/28.87² = 0.68, and by less as far as those transitions lie higher.

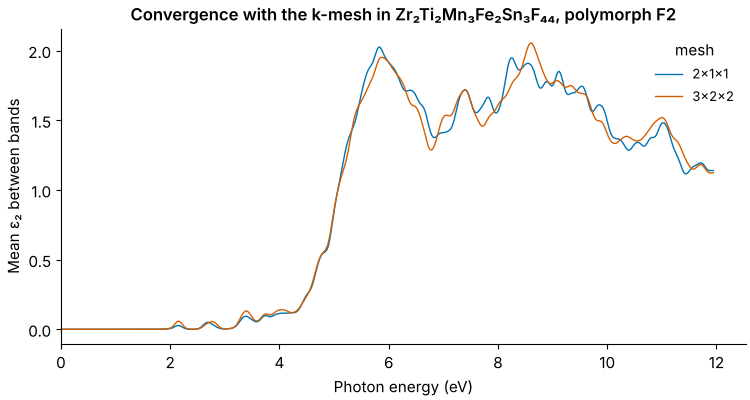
Ordering F2-1 (P1). The mean ε₂ of transitions between bands on each k-mesh, as calculated, with no shift and no further smoothing.

#### The gap

The band edges were sought on the finer mesh and in a further run at the held density, at Γ and at the points where the band edges lay without a U. These are VASP's levels in eV round the gap, where the edges and the least direct gap lie.

```
 spin component 1
 k-point     2 :       0.5000    0.3333    0.0000
  band No.  band energies     occupation
    247      -0.2181      1.00000
    248       0.0018      1.00000
    249       1.9457      0.00000
    250       2.5786      0.00000
 spin component 1
 k-point     3 :       0.0000    0.0000    0.3333
  band No.  band energies     occupation
    247      -0.2232      1.00000
    248      -0.0644      1.00000
    249       1.9099      0.00000
    250       2.5664      0.00000
```

So r²SCAN+rVV10+U has the valence top at (0.5, 0.333, 0), spin 1 and the conduction bottom at (0, 0, 0.333), spin 1, and its gap is 1.9099 − 0.0018 = 1.908 eV. The least direct gap is 1.944 eV, at (0.5, 0.333, 0), spin 1.

A semilocal functional tends to make gaps too narrow, so the levels were calculated again in the hybrid HSE06, with no U. A gap needs fewer k-points than a spectrum does. It was run at 500 eV on a 2×2×1 mesh, with the points where the band edges lay without a U added at no weight where the mesh lacks them. r²SCAN+U was run first with the same settings and no rVV10, to give the starting orbitals and a gap to compare with.

```
 spin component 1
 k-point     1 :       0.0000    0.0000    0.0000
  band No.  band energies     occupation
    247      -0.2176      1.00000
    248      -0.0502      1.00000
    249       1.9087      0.00000
    250       2.5711      0.00000
 k-point     2 :       0.5000    0.0000    0.0000
  band No.  band energies     occupation
    247      -0.2189      1.00000
    248       0.0028      1.00000
    249       1.9402      0.00000
    250       2.5827      0.00000
 k-point     3 :       0.0000    0.5000    0.0000
  band No.  band energies     occupation
    247      -0.2189      1.00000
    248      -0.0481      1.00000
    249       1.9095      0.00000
    250       2.5698      0.00000
 k-point     4 :       0.5000    0.5000    0.0000
  band No.  band energies     occupation
    247      -0.2164      1.00000
    248       0.0035      1.00000
    249       1.9412      0.00000
    250       2.5808      0.00000
 k-point     5 :       0.5000    0.3333    0.0000
  band No.  band energies     occupation
    247      -0.2171      1.00000
    248       0.0032      1.00000
    249       1.9410      0.00000
    250       2.5812      0.00000
 k-point     6 :       0.0000    0.0000    0.3333
  band No.  band energies     occupation
    247      -0.2219      1.00000
    248      -0.0629      1.00000
    249       1.9052      0.00000
    250       2.5691      0.00000
 spin component 2
 k-point     1 :       0.0000    0.0000    0.0000
  band No.  band energies     occupation
    226      -1.0910      1.00000
    227      -0.9512      1.00000
    228       3.1217      0.00000
    229       3.2493      0.00000
 k-point     2 :       0.5000    0.0000    0.0000
  band No.  band energies     occupation
    226      -1.1258      1.00000
    227      -0.9616      1.00000
    228       3.1744      0.00000
    229       3.2771      0.00000
 k-point     3 :       0.0000    0.5000    0.0000
  band No.  band energies     occupation
    226      -1.0952      1.00000
    227      -0.9677      1.00000
    228       3.1229      0.00000
    229       3.2492      0.00000
 k-point     4 :       0.5000    0.5000    0.0000
  band No.  band energies     occupation
    226      -1.1269      1.00000
    227      -0.9653      1.00000
    228       3.1753      0.00000
    229       3.2761      0.00000
 k-point     5 :       0.5000    0.3333    0.0000
  band No.  band energies     occupation
    226      -1.1267      1.00000
    227      -0.9644      1.00000
    228       3.1750      0.00000
    229       3.2764      0.00000
 k-point     6 :       0.0000    0.0000    0.3333
  band No.  band energies     occupation
    226      -1.0903      1.00000
    227      -0.9518      1.00000
    228       3.1164      0.00000
    229       3.2495      0.00000
```

Its gap is 1.9052 − 0.0035 = 1.902 eV, and its least direct gap among these few points 1.937 eV. The hybrid then took these settings and cycles.

```
ENCUT = 500
NBANDS = 264
ISPIN = 2
GGA = PE
LHFCALC = True
HFSCREEN = 0.20787
PRECFOCK = Fast
```

```
       N       E                     dE             d eps       ncg     rms          rms(c)
DAV:   1    -0.433570417367E+03   -0.43357E+03   -0.74016E+00 11904   0.350E+01    0.247E+00
DAV:   2    -0.433675248252E+03   -0.10483E+00   -0.13099E+00 12656   0.959E+00    0.186E+00
DAV:   3    -0.433681803354E+03   -0.65551E-02   -0.31549E-01 12544   0.481E+00    0.138E+00
DAV:   4    -0.433691937135E+03   -0.10134E-01   -0.11027E-01 12264   0.267E+00    0.104E+00
DAV:   5    -0.433695609132E+03   -0.36720E-02   -0.42048E-02 11104   0.163E+00    0.820E-01
DAV:   6    -0.433697178829E+03   -0.15697E-02   -0.17654E-02  9608   0.101E+00    0.627E-01
DAV:   7    -0.433697978153E+03   -0.79932E-03   -0.54009E-03  5160   0.684E-01    0.490E-01
DAV:   8    -0.433698348067E+03   -0.36991E-03   -0.31807E-03  4640   0.565E-01
   1 F= -.43369835E+03 E0= -.43369835E+03  d E =-.659843E-61  mag=    21.0000
```

These are its levels at every point that was run.

```
 spin component 1
 k-point     1 :       0.0000    0.0000    0.0000
  band No.  band energies     occupation
    247      -0.6422      1.00000
    248      -0.4232      1.00000
    249       2.3065      0.00000
    250       3.0900      0.00000
 k-point     2 :       0.5000    0.0000    0.0000
  band No.  band energies     occupation
    247      -0.6422      1.00000
    248      -0.3792      1.00000
    249       2.3371      0.00000
    250       3.1054      0.00000
 k-point     3 :       0.0000    0.5000    0.0000
  band No.  band energies     occupation
    247      -0.6428      1.00000
    248      -0.4217      1.00000
    249       2.3075      0.00000
    250       3.0892      0.00000
 k-point     4 :       0.5000    0.5000    0.0000
  band No.  band energies     occupation
    247      -0.6408      1.00000
    248      -0.3787      1.00000
    249       2.3378      0.00000
    250       3.1038      0.00000
 k-point     5 :       0.5000    0.3333    0.0000
  band No.  band energies     occupation
    247      -0.6432      1.00000
    248      -0.3809      1.00000
    249       2.3376      0.00000
    250       3.1042      0.00000
 k-point     6 :       0.0000    0.0000    0.3333
  band No.  band energies     occupation
    247      -0.6386      1.00000
    248      -0.4322      1.00000
    249       2.2997      0.00000
    250       3.0863      0.00000
 spin component 2
 k-point     1 :       0.0000    0.0000    0.0000
  band No.  band energies     occupation
    226      -2.2338      1.00000
    227      -2.0995      1.00000
    228       3.0641      0.00000
    229       3.1229      0.00000
 k-point     2 :       0.5000    0.0000    0.0000
  band No.  band energies     occupation
    226      -2.2694      1.00000
    227      -2.1120      1.00000
    228       3.0580      0.00000
    229       3.1411      0.00000
 k-point     3 :       0.0000    0.5000    0.0000
  band No.  band energies     occupation
    226      -2.2365      1.00000
    227      -2.1178      1.00000
    228       3.0648      0.00000
    229       3.1308      0.00000
 k-point     4 :       0.5000    0.5000    0.0000
  band No.  band energies     occupation
    226      -2.2691      1.00000
    227      -2.1153      1.00000
    228       3.0578      0.00000
    229       3.1452      0.00000
 k-point     5 :       0.5000    0.3333    0.0000
  band No.  band energies     occupation
    226      -2.2712      1.00000
    227      -2.1165      1.00000
    228       3.0578      0.00000
    229       3.1441      0.00000
 k-point     6 :       0.0000    0.0000    0.3333
  band No.  band energies     occupation
    226      -2.2325      1.00000
    227      -2.0980      1.00000
    228       3.0544      0.00000
    229       3.1243      0.00000
```

The valence top lies at (0.5, 0.5, 0) in spin 1 and the conduction bottom at (0, 0, 0.333) in spin 1, so the gap is 2.2997 − (-0.3787) = 2.678 eV. Among these points the least direct gap is 2.716 eV, at (0.5, 0, 0). At the same settings the hybrid thus changes the gap by +0.777 eV. Those settings, with no rVV10, a lower cutoff and fewer points, take the gap from r²SCAN+rVV10+U's 1.908 to 1.902 eV, which no error bar here covers. Against the gap of the spectrum's own bands, HSE06's lies 2.6784 − 1.9081 = 0.7703 eV higher. Moving all their empty levels up by that puts their least direct gap at 1.944 + 0.770 = 2.71 eV.

HSE06's gap in this composition was used in choosing U, so the two gaps aren't independent.

These are the gaps within each spin, from the levels of those two runs.

| Spin | r²SCAN+U (eV) | HSE06 (eV) | Change |
| --- | --- | --- | --- |
| 1 | 1.902 | 2.678 | +0.776 |
| 2 | 4.068 | 5.152 | +1.084 |

So one shift doesn't suit every transition. The table of error bars also has the values with all of them moved by 1.084 eV, which shows what that could do to the permittivity and index, and doesn't apply to the edge.

For an error bar both were run again on a 1×1×1 mesh. First r²SCAN+U, then HSE06:

```
 spin component 1
 k-point     2 :       0.5000    0.3333    0.0000
  band No.  band energies     occupation
    247      -0.2094      1.00000
    248      -0.0068      1.00000
    249       1.9331      0.00000
    250       2.5657      0.00000
 spin component 1
 k-point     3 :       0.0000    0.0000    0.3333
  band No.  band energies     occupation
    247      -0.2148      1.00000
    248      -0.0735      1.00000
    249       1.8979      0.00000
    250       2.5539      0.00000
```

```
 spin component 1
 k-point     2 :       0.5000    0.3333    0.0000
  band No.  band energies     occupation
    247      -0.5903      1.00000
    248      -0.3594      1.00000
    249       2.3211      0.00000
    250       3.0952      0.00000
 spin component 1
 k-point     3 :       0.0000    0.0000    0.3333
  band No.  band energies     occupation
    247      -0.6439      1.00000
    248      -0.4701      1.00000
    249       2.3121      0.00000
    250       3.0913      0.00000
```

Here the gaps are 1.8979 − (-0.0068) = 1.905 eV and 2.3121 − (-0.3594) = 2.671 eV, so the hybrid's change is +0.767 eV. HSE06's gaps on the two meshes differ by |2.6784 − 2.6715| = 0.0069 eV.

Spin–orbit coupling was left out, since without a U no p, d or f shell of arsenic or a heavier element makes up 5% of either band edge.

#### Which transitions are allowed

A transition's oscillator strength along an axis is f = ΔE |r|² / (ħ²/2m), with r the dipole between its two states, read from VASP's file WAVEDER. It is added up over degenerate levels, for one spin. ħ²/2m is 3.810 eV Å². Here and below, physical constants are CODATA's. V1 is the highest filled band and C1 the lowest empty one. Here a transition counts as allowed if f reaches 0.05 along some axis, as forbidden if it stays under 0.001, and as weak in between. These are the lowest at the points of the further run, among those from at most the 11 highest filled bands to at most the 7 lowest empty ones, with r²SCAN+rVV10+U's own energies.

At (0.333, 0.5, 0):

| ΔE (eV) | Spin | From | To | r² along x, y, z (Å²) | f along x | f along y | f along z | Kind |
| --- | --- | --- | --- | --- | --- | --- | --- | --- |
| 1.948 | 1 | V1 (Mn d 49% and F p 45%) | C1 (Mn d 68% and F p 26%) | 0.0007, 0.0000, 0.0002 | 0.0004 | 0.0000 | 0.0001 | forbidden |
| 2.156 | 1 | V2 (F p 47% and Mn d 47%) | C1 (Mn d 68% and F p 26%) | 0.0000, 0.0015, 0.0147 | 0.0000 | 0.0008 | 0.0083 | weak |
| 2.585 | 1 | V1 (Mn d 49% and F p 45%) | C2 (Mn d 63% and F p 32%) | 0.0001, 0.0002, 0.0002 | 0.0001 | 0.0001 | 0.0001 | forbidden |
| 2.676 | 1 | V3 (F p 75% and Mn d 24%) | C1 (Mn d 68% and F p 26%) | 0.0000, 0.0038, 0.0244 | 0.0000 | 0.0027 | 0.0171 | weak |
| 2.736 | 1 | V4 (F p 75% and Mn d 24%) | C1 (Mn d 68% and F p 26%) | 0.0002, 0.0002, 0.0006 | 0.0002 | 0.0001 | 0.0004 | forbidden |
| 2.777 | 1 | V5 (F p 81% and Mn d 18%) | C1 (Mn d 68% and F p 26%) | 0.0000, 0.0000, 0.0000 | 0.0000 | 0.0000 | 0.0000 | forbidden |
| 2.793 | 1 | V2 (F p 47% and Mn d 47%) | C2 (Mn d 63% and F p 32%) | 0.0003, 0.0092, 0.0023 | 0.0002 | 0.0068 | 0.0017 | weak |
| 2.800 | 1 | V6 (F p 83% and Mn d 16%) | C1 (Mn d 68% and F p 26%) | 0.0002, 0.0003, 0.0006 | 0.0002 | 0.0002 | 0.0005 | forbidden |
| 2.940 | 1 | V7 (F p 94%) | C1 (Mn d 68% and F p 26%) | 0.0002, 0.0002, 0.0004 | 0.0001 | 0.0001 | 0.0003 | forbidden |
| 3.082 | 1 | V8 (F p 97%) | C1 (Mn d 68% and F p 26%) | 0.0003, 0.0002, 0.0006 | 0.0003 | 0.0001 | 0.0005 | forbidden |
| 3.198 | 1 | V1 (Mn d 49% and F p 45%) | C3 (Mn d 66% and F p 27%) | 0.0000, 0.0000, 0.0002 | 0.0000 | 0.0000 | 0.0002 | forbidden |
| 3.206 | 1 | V9 (F p 96%) | C1 (Mn d 68% and F p 26%) | 0.0005, 0.0000, 0.0010 | 0.0004 | 0.0000 | 0.0008 | forbidden |

At (0.5, 0.333, 0):

| ΔE (eV) | Spin | From | To | r² along x, y, z (Å²) | f along x | f along y | f along z | Kind |
| --- | --- | --- | --- | --- | --- | --- | --- | --- |
| 1.944 | 1 | V1 (Mn d 49% and F p 45%) | C1 (Mn d 68% and F p 27%) | 0.0003, 0.0005, 0.0001 | 0.0001 | 0.0003 | 0.0001 | forbidden |
| 2.164 | 1 | V2 (Mn d 48% and F p 47%) | C1 (Mn d 68% and F p 27%) | 0.0000, 0.0016, 0.0127 | 0.0000 | 0.0009 | 0.0072 | weak |
| 2.577 | 1 | V1 (Mn d 49% and F p 45%) | C2 (Mn d 63% and F p 33%) | 0.0000, 0.0003, 0.0002 | 0.0000 | 0.0002 | 0.0001 | forbidden |
| 2.684 | 1 | V3 (F p 75% and Mn d 24%) | C1 (Mn d 68% and F p 27%) | 0.0000, 0.0035, 0.0241 | 0.0000 | 0.0025 | 0.0170 | weak |
| 2.742 | 1 | V4 (F p 75% and Mn d 24%) | C1 (Mn d 68% and F p 27%) | 0.0002, 0.0002, 0.0007 | 0.0001 | 0.0002 | 0.0005 | forbidden |
| 2.787 | 1 | V5 (F p 81% and Mn d 18%) | C1 (Mn d 68% and F p 27%) | 0.0001, 0.0001, 0.0000 | 0.0001 | 0.0001 | 0.0000 | forbidden |
| 2.797 | 1 | V2 (Mn d 48% and F p 47%) | C2 (Mn d 63% and F p 33%) | 0.0001, 0.0094, 0.0025 | 0.0001 | 0.0069 | 0.0018 | weak |
| 2.812 | 1 | V6 (F p 83% and Mn d 16%) | C1 (Mn d 68% and F p 27%) | 0.0001, 0.0002, 0.0003 | 0.0001 | 0.0002 | 0.0003 | forbidden |
| 2.947 | 1 | V7 (F p 94%) | C1 (Mn d 68% and F p 27%) | 0.0002, 0.0003, 0.0004 | 0.0001 | 0.0002 | 0.0003 | forbidden |
| 3.096 | 1 | V8 (F p 97%) | C1 (Mn d 68% and F p 27%) | 0.0002, 0.0003, 0.0002 | 0.0002 | 0.0003 | 0.0002 | forbidden |
| 3.212 | 1 | V9 (F p 96%) | C1 (Mn d 68% and F p 27%) | 0.0005, 0.0001, 0.0007 | 0.0004 | 0.0001 | 0.0006 | forbidden |
| 3.224 | 1 | V1 (Mn d 49% and F p 45%) | C3 (Mn d 68% and F p 27%) | 0.0001, 0.0001, 0.0007 | 0.0001 | 0.0001 | 0.0006 | forbidden |

At (0, 0, 0.333):

| ΔE (eV) | Spin | From | To | r² along x, y, z (Å²) | f along x | f along y | f along z | Kind |
| --- | --- | --- | --- | --- | --- | --- | --- | --- |
| 1.974 | 1 | V1 (Mn d 51% and F p 43%) | C1 (Mn d 69% and F p 25%) | 0.0001, 0.0002, 0.0003 | 0.0000 | 0.0001 | 0.0002 | forbidden |
| 2.133 | 1 | V2 (F p 47% and Mn d 47%) | C1 (Mn d 69% and F p 25%) | 0.0001, 0.0004, 0.0513 | 0.0001 | 0.0003 | 0.0287 | weak |
| 2.631 | 1 | V1 (Mn d 51% and F p 43%) | C2 (Mn d 63% and F p 32%) | 0.0001, 0.0001, 0.0004 | 0.0000 | 0.0001 | 0.0003 | forbidden |
| 2.659 | 1 | V3 (F p 75% and Mn d 24%) | C1 (Mn d 69% and F p 25%) | 0.0000, 0.0042, 0.0126 | 0.0000 | 0.0029 | 0.0088 | weak |
| 2.714 | 1 | V4 (F p 75% and Mn d 24%) | C1 (Mn d 69% and F p 25%) | 0.0005, 0.0003, 0.0001 | 0.0003 | 0.0002 | 0.0001 | forbidden |
| 2.741 | 1 | V5 (F p 81% and Mn d 18%) | C1 (Mn d 69% and F p 25%) | 0.0000, 0.0001, 0.0003 | 0.0000 | 0.0001 | 0.0002 | forbidden |
| 2.761 | 1 | V6 (F p 83% and Mn d 17%) | C1 (Mn d 69% and F p 25%) | 0.0001, 0.0000, 0.0007 | 0.0001 | 0.0000 | 0.0005 | forbidden |
| 2.790 | 1 | V2 (F p 47% and Mn d 47%) | C2 (Mn d 63% and F p 32%) | 0.0000, 0.0064, 0.0299 | 0.0000 | 0.0047 | 0.0219 | weak |
| 2.900 | 1 | V7 (F p 94%) | C1 (Mn d 69% and F p 25%) | 0.0000, 0.0001, 0.0011 | 0.0000 | 0.0001 | 0.0008 | forbidden |
| 3.050 | 1 | V8 (F p 97%) | C1 (Mn d 69% and F p 25%) | 0.0005, 0.0000, 0.0001 | 0.0004 | 0.0000 | 0.0001 | forbidden |
| 3.156 | 1 | V1 (Mn d 51% and F p 43%) | C3 (Mn d 64% and F p 27%) | 0.0000, 0.0001, 0.0001 | 0.0000 | 0.0001 | 0.0001 | forbidden |
| 3.164 | 1 | V9 (F p 95%) | C1 (Mn d 69% and F p 25%) | 0.0000, 0.0001, 0.0017 | 0.0000 | 0.0001 | 0.0014 | weak |

At Γ:

| ΔE (eV) | Spin | From | To | r² along x, y, z (Å²) | f along x | f along y | f along z | Kind |
| --- | --- | --- | --- | --- | --- | --- | --- | --- |
| 1.965 | 1 | V1 (Mn d 50% and F p 44%) | C1 (Mn d 69% and F p 26%) | 0.0001, 0.0000, 0.0001 | 0.0000 | 0.0000 | 0.0001 | forbidden |
| 2.132 | 1 | V2 (F p 48% and Mn d 46%) | C1 (Mn d 69% and F p 26%) | 0.0000, 0.0013, 0.0216 | 0.0000 | 0.0007 | 0.0121 | weak |
| 2.620 | 1 | V1 (Mn d 50% and F p 44%) | C2 (Mn d 63% and F p 32%) | 0.0001, 0.0000, 0.0006 | 0.0000 | 0.0000 | 0.0004 | forbidden |
| 2.657 | 1 | V3 (F p 75% and Mn d 24%) | C1 (Mn d 69% and F p 26%) | 0.0000, 0.0033, 0.0253 | 0.0000 | 0.0023 | 0.0176 | weak |
| 2.717 | 1 | V4 (F p 75% and Mn d 24%) | C1 (Mn d 69% and F p 26%) | 0.0002, 0.0000, 0.0000 | 0.0001 | 0.0000 | 0.0000 | forbidden |
| 2.744 | 1 | V5 (F p 81% and Mn d 18%) | C1 (Mn d 69% and F p 26%) | 0.0000, 0.0001, 0.0000 | 0.0000 | 0.0001 | 0.0000 | forbidden |
| 2.763 | 1 | V6 (F p 83% and Mn d 17%) | C1 (Mn d 69% and F p 26%) | 0.0005, 0.0000, 0.0020 | 0.0004 | 0.0000 | 0.0015 | weak |
| 2.787 | 1 | V2 (F p 48% and Mn d 46%) | C2 (Mn d 63% and F p 32%) | 0.0001, 0.0090, 0.0018 | 0.0000 | 0.0066 | 0.0013 | weak |
| 2.902 | 1 | V7 (F p 94%) | C1 (Mn d 69% and F p 26%) | 0.0000, 0.0001, 0.0001 | 0.0000 | 0.0001 | 0.0000 | forbidden |
| 3.054 | 1 | V8 (F p 97%) | C1 (Mn d 69% and F p 26%) | 0.0007, 0.0000, 0.0002 | 0.0005 | 0.0000 | 0.0002 | forbidden |
| 3.135 | 1 | V1 (Mn d 50% and F p 44%) | C3 (Mn d 63% and F p 27%) | 0.0000, 0.0003, 0.0001 | 0.0000 | 0.0002 | 0.0001 | forbidden |
| 3.168 | 1 | V9 (F p 95%) | C1 (Mn d 69% and F p 26%) | 0.0000, 0.0003, 0.0017 | 0.0000 | 0.0002 | 0.0014 | weak |

The lowest transition, at (0.5, 0.333, 0), goes from Mn d 49% and F p 45% to Mn d 68% and F p 27%. It is forbidden. None of the transitions listed is allowed.

#### The spectrum

These are rows of VASP's imaginary part, every 0.1 eV and then every 0.5, on the 3×2×2 mesh, from just under the gap, before any shift.

```
  frequency dependent IMAGINARY DIELECTRIC FUNCTION (independent particle, no local field effects) density-density
     E(ev)      X         Y         Z
    1.700000    0.000004    0.000003    0.000003
    1.800000    0.000252    0.000167    0.000219
    1.900000    0.002108    0.001295    0.002406
    2.000000    0.002611    0.001764    0.022647
    2.100000    0.001375    0.002853    0.135894
    2.200000    0.001022    0.002585    0.128642
    2.300000    0.000147    0.000357    0.017190
    2.400000    0.000015    0.000044    0.000392
    2.500000    0.000296    0.001476    0.004462
    2.600000    0.001577    0.013273    0.047215
    2.700000    0.003700    0.032730    0.108265
    2.800000    0.003596    0.038504    0.113561
    2.900000    0.001803    0.012060    0.035519
    3.000000    0.002935    0.001484    0.005128
    3.100000    0.004859    0.001942    0.010145
    3.200000    0.012527    0.009908    0.054936
    3.300000    0.038326    0.033474    0.204905
    3.400000    0.076266    0.046948    0.269773
    3.500000    0.060707    0.032127    0.171332
    3.600000    0.033786    0.028798    0.119638
    3.700000    0.056789    0.073610    0.169138
    3.800000    0.097871    0.071641    0.145456
    3.900000    0.164613    0.066157    0.116822
    4.000000    0.187903    0.066445    0.161276
    4.100000    0.178021    0.060201    0.175082
    4.200000    0.133418    0.077884    0.151449
    4.300000    0.124252    0.109888    0.153907
    4.400000    0.135388    0.162118    0.220784
    4.500000    0.163976    0.235820    0.317086
    4.600000    0.216511    0.346620    0.421065
    4.700000    0.274103    0.529149    0.603648
    4.800000    0.325337    0.646887    0.684445
    4.900000    0.433739    0.785805    0.673655
    5.000000    0.557385    1.122461    0.887635
    5.100000    0.557791    1.417187    1.175882
    5.200000    0.727605    1.649614    1.170429
    5.300000    1.004721    1.949788    1.156621
    5.400000    1.179426    2.163317    1.342383
    5.500000    1.213643    2.326462    1.379719
    5.600000    1.304354    2.432210    1.422058
    5.700000    1.329795    2.522660    1.554095
    5.800000    1.312899    2.732498    1.698929
    5.900000    1.323871    2.722745    1.798663
    6.000000    1.419612    2.601753    1.728833
    6.100000    1.507455    2.288510    1.765238
    6.200000    1.606266    1.883572    1.925215
    6.300000    1.619427    1.692578    1.857748
    6.400000    1.572930    1.647150    1.635919
    6.500000    1.539872    1.748949    1.476070
    6.600000    1.477066    1.682727    1.341978
    6.700000    1.354878    1.472049    1.212665
    6.800000    1.358085    1.321252    1.193771
    6.900000    1.491336    1.376696    1.331158
    7.000000    1.584022    1.600381    1.378501
    7.100000    1.562375    1.757950    1.279544
    7.200000    1.450722    1.949534    1.336942
    7.300000    1.456965    2.136750    1.423888
    7.400000    1.686189    1.975065    1.496790
    7.500000    1.650217    1.715574    1.524469
    7.600000    1.526610    1.576681    1.494743
    7.700000    1.484275    1.466640    1.440683
    7.800000    1.501992    1.404158    1.582572
    7.900000    1.567954    1.388591    1.687490
    8.000000    1.600710    1.461102    1.770441
    8.100000    1.665548    1.480333    1.816964
    8.200000    1.678540    1.659392    1.809039
    8.300000    1.665846    1.872254    1.843353
    8.400000    1.617534    2.002982    1.918763
    8.500000    1.548892    2.212731    2.124932
    8.600000    1.497065    2.360226    2.306444
    8.700000    1.501165    2.236104    2.195788
    8.800000    1.497553    2.126227    1.999018
    8.900000    1.391716    2.090973    1.881199
    9.000000    1.354381    1.995965    1.954511
    9.100000    1.435253    1.960425    1.946093
    9.200000    1.500660    1.897659    1.842428
    9.300000    1.524562    1.915336    1.791907
    9.400000    1.533256    1.868147    1.776439
    9.500000    1.466375    1.748353    1.878962
    9.600000    1.374871    1.677122    2.011231
    9.700000    1.273907    1.560491    1.948671
    9.800000    1.239995    1.505355    1.762888
    9.900000    1.356674    1.530793    1.577806
   10.000000    1.398550    1.437728    1.380364
   10.100000    1.376004    1.370528    1.272835
   10.200000    1.374056    1.434680    1.220220
   10.300000    1.437967    1.428510    1.248805
   10.400000    1.424528    1.441147    1.273870
   10.500000    1.347237    1.422592    1.304905
   10.600000    1.276224    1.384792    1.408482
   10.700000    1.342694    1.436700    1.413100
   10.800000    1.377597    1.552842    1.415894
   10.900000    1.353272    1.682221    1.444104
   11.000000    1.352495    1.749469    1.462167
   11.100000    1.314096    1.648545    1.441916
   11.200000    1.301177    1.485300    1.357188
   11.300000    1.235473    1.432843    1.347854
   11.400000    1.105197    1.342971    1.296411
   11.500000    1.081371    1.215517    1.220700
   11.600000    1.084583    1.170220    1.215765
   11.700000    1.089821    1.205576    1.258101
   11.800000    1.071286    1.182223    1.181383
   11.900000    1.113259    1.128163    1.127918
   12.000000    1.154998    1.117940    1.103885
   12.500000    1.046555    0.980483    0.971075
   13.000000    1.122260    0.925285    0.962631
   13.500000    1.045690    0.832535    0.891842
   14.000000    1.011741    0.792161    0.860021
   14.500000    0.959009    0.769525    0.886174
   15.000000    0.941168    0.781287    0.824775
   15.500000    0.886566    0.753159    0.797727
   16.000000    0.894403    0.732794    0.833776
   16.500000    0.916250    0.786588    0.853071
   17.000000    0.910922    0.842532    0.824266
   17.500000    0.881399    0.886054    0.890475
   18.000000    0.917278    0.883401    0.921342
   18.500000    0.921000    0.936998    0.975323
   19.000000    0.961764    0.956560    0.987818
   19.500000    1.013271    1.012657    1.021866
   20.000000    1.047692    1.027925    1.070573
   20.500000    0.999753    1.041779    1.038277
   21.000000    1.013670    1.046554    1.045846
   21.500000    1.054000    1.101256    1.072765
   22.000000    1.087523    1.103934    1.103618
   22.500000    1.078899    1.087755    1.101455
   23.000000    1.077961    1.051172    1.023665
   23.500000    1.032519    1.031537    0.980839
   24.000000    0.982363    0.952812    0.928653
```

Every transition under 30 eV was moved up by the 0.770 eV that brings the gap to HSE06's, with its dipole kept, and ε₁ was found again. That takes the mean static permittivity from 2.52 to 2.41, with principal values from 2.31 to 2.50.

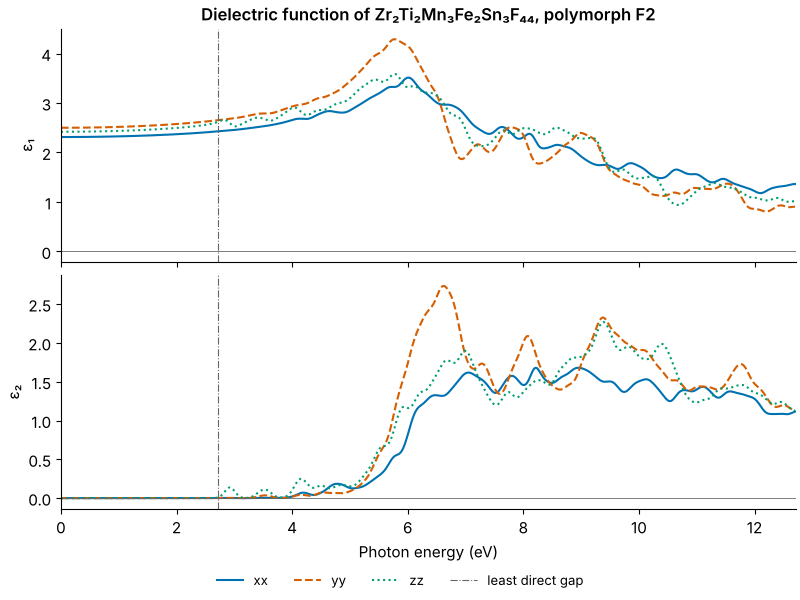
Ordering F2-1 (P1). The real (top) and imaginary (bottom) diagonal parts of the dielectric tensor from independent transitions in r²SCAN+rVV10+U, moved up by 0.77 eV to HSE06's gap, smoothed by 0.05 eV.

The table gives the tensor that results, in the axes above, each value as a mean over 0.02 eV. The complex index is n + ik = √ε, the absorption coefficient is α = 4πk/λ, and the reflectance face on is |(√ε − 1)/(√ε + 1)|². In the table n, k and α are those of the mean of the tensor's diagonal, and R is the mean over its three principal polarisations.

| Energy (eV) | ε₁ xx | ε₁ yy | ε₁ zz | ε₁ xy | ε₁ xz | ε₁ yz | ε₂ xx | ε₂ yy | ε₂ zz | ε₂ xy | ε₂ xz | ε₂ yz | n | k | α (1/µm) | R (%) |
| --- | --- | --- | --- | --- | --- | --- | --- | --- | --- | --- | --- | --- | --- | --- | --- | --- |
| 0.0 | 2.31 | 2.50 | 2.42 | 0.01 | 0.00 | 0.01 | 0.00 | 0.00 | 0.00 | 0.00 | 0.00 | 0.00 | 1.552 | 0.000 | 0.00 | 4.7 |
| 0.5 | 2.32 | 2.50 | 2.42 | 0.01 | 0.00 | 0.01 | 0.00 | 0.00 | 0.00 | 0.00 | 0.00 | 0.00 | 1.554 | 0.000 | 0.00 | 4.7 |
| 1.0 | 2.33 | 2.52 | 2.44 | 0.01 | 0.00 | 0.01 | 0.00 | 0.00 | 0.00 | 0.00 | 0.00 | 0.00 | 1.558 | 0.000 | 0.00 | 4.8 |
| 1.5 | 2.34 | 2.54 | 2.46 | 0.01 | 0.00 | 0.01 | 0.00 | 0.00 | 0.00 | 0.00 | 0.00 | 0.00 | 1.565 | 0.000 | 0.00 | 4.8 |
| 1.8 | 2.36 | 2.56 | 2.48 | 0.01 | 0.00 | 0.01 | 0.00 | 0.00 | 0.00 | 0.00 | 0.00 | 0.00 | 1.570 | 0.000 | 0.00 | 4.9 |
| 1.9 | 2.36 | 2.57 | 2.49 | 0.01 | 0.00 | 0.01 | 0.00 | 0.00 | 0.00 | 0.00 | 0.00 | 0.00 | 1.572 | 0.000 | 0.00 | 5.0 |
| 2.0 | 2.37 | 2.58 | 2.50 | 0.01 | 0.00 | 0.01 | 0.00 | 0.00 | 0.00 | 0.00 | 0.00 | 0.00 | 1.575 | 0.000 | 0.00 | 5.0 |
| 2.1 | 2.38 | 2.58 | 2.51 | 0.01 | 0.00 | 0.01 | 0.00 | 0.00 | 0.00 | 0.00 | 0.00 | 0.00 | 1.577 | 0.000 | 0.00 | 5.0 |
| 2.2 | 2.38 | 2.59 | 2.52 | 0.01 | 0.00 | 0.01 | 0.00 | 0.00 | 0.00 | 0.00 | 0.00 | 0.00 | 1.580 | 0.000 | 0.00 | 5.1 |
| 2.3 | 2.39 | 2.60 | 2.53 | 0.01 | 0.00 | 0.01 | 0.00 | 0.00 | 0.00 | 0.00 | 0.00 | 0.00 | 1.583 | 0.000 | 0.00 | 5.1 |
| 2.4 | 2.40 | 2.61 | 2.54 | 0.01 | 0.00 | 0.01 | 0.00 | 0.00 | 0.00 | 0.00 | 0.00 | 0.00 | 1.587 | 0.000 | 0.00 | 5.1 |
| 2.5 | 2.41 | 2.63 | 2.56 | 0.01 | 0.00 | 0.01 | 0.00 | 0.00 | 0.00 | 0.00 | 0.00 | 0.00 | 1.591 | 0.000 | 0.00 | 5.2 |
| 2.6 | 2.42 | 2.64 | 2.58 | 0.01 | -0.01 | 0.01 | 0.00 | 0.00 | 0.00 | 0.00 | 0.00 | 0.00 | 1.595 | 0.000 | 0.00 | 5.3 |
| 2.7 | 2.43 | 2.65 | 2.61 | 0.01 | -0.01 | 0.01 | 0.00 | 0.00 | 0.00 | 0.00 | 0.00 | 0.00 | 1.601 | 0.000 | 0.00 | 5.3 |
| 2.8 | 2.43 | 2.66 | 2.67 | 0.01 | 0.00 | 0.00 | 0.00 | 0.00 | 0.04 | 0.00 | 0.00 | 0.00 | 1.609 | 0.005 | 0.13 | 5.4 |
| 2.9 | 2.44 | 2.68 | 2.63 | 0.01 | 0.00 | 0.01 | 0.00 | 0.00 | 0.16 | 0.00 | 0.00 | -0.02 | 1.607 | 0.017 | 0.50 | 5.4 |
| 3.0 | 2.46 | 2.69 | 2.51 | 0.01 | 0.00 | 0.02 | 0.00 | 0.00 | 0.09 | 0.00 | 0.00 | -0.01 | 1.597 | 0.010 | 0.31 | 5.3 |
| 3.1 | 2.47 | 2.71 | 2.56 | 0.01 | 0.00 | 0.02 | 0.00 | 0.00 | 0.01 | 0.00 | 0.00 | 0.00 | 1.606 | 0.001 | 0.03 | 5.4 |
| 3.2 | 2.48 | 2.73 | 2.62 | 0.01 | 0.00 | 0.02 | 0.00 | 0.00 | 0.00 | 0.00 | 0.00 | 0.00 | 1.616 | 0.000 | 0.00 | 5.5 |
| 3.3 | 2.50 | 2.76 | 2.67 | 0.01 | 0.00 | 0.03 | 0.00 | 0.00 | 0.01 | 0.00 | 0.00 | 0.00 | 1.626 | 0.001 | 0.05 | 5.7 |
| 3.4 | 2.51 | 2.78 | 2.71 | 0.01 | 0.00 | 0.04 | 0.00 | 0.02 | 0.07 | 0.00 | 0.00 | 0.03 | 1.634 | 0.009 | 0.31 | 5.8 |
| 3.5 | 2.53 | 2.79 | 2.69 | 0.01 | 0.00 | 0.01 | 0.00 | 0.04 | 0.12 | 0.00 | 0.00 | 0.05 | 1.634 | 0.016 | 0.56 | 5.8 |
| 3.6 | 2.55 | 2.78 | 2.64 | 0.01 | -0.01 | -0.02 | 0.00 | 0.03 | 0.10 | 0.00 | 0.00 | 0.04 | 1.630 | 0.014 | 0.50 | 5.7 |
| 3.7 | 2.57 | 2.81 | 2.66 | 0.01 | -0.01 | -0.03 | 0.00 | 0.01 | 0.02 | 0.00 | 0.00 | 0.01 | 1.637 | 0.003 | 0.12 | 5.8 |
| 3.8 | 2.59 | 2.85 | 2.74 | 0.01 | -0.01 | -0.01 | 0.00 | 0.00 | 0.01 | 0.00 | 0.00 | 0.00 | 1.651 | 0.001 | 0.04 | 6.0 |
| 3.9 | 2.62 | 2.89 | 2.82 | 0.01 | 0.00 | -0.01 | 0.01 | 0.00 | 0.02 | 0.00 | 0.00 | 0.00 | 1.666 | 0.003 | 0.10 | 6.2 |
| 4.0 | 2.66 | 2.93 | 2.91 | 0.02 | 0.00 | -0.01 | 0.02 | 0.02 | 0.09 | 0.00 | 0.00 | 0.00 | 1.684 | 0.012 | 0.50 | 6.5 |
| 4.1 | 2.69 | 2.96 | 2.89 | 0.02 | -0.01 | -0.02 | 0.05 | 0.04 | 0.24 | 0.01 | 0.01 | 0.00 | 1.687 | 0.033 | 1.38 | 6.6 |
| 4.2 | 2.68 | 2.97 | 2.76 | 0.01 | -0.01 | -0.02 | 0.08 | 0.04 | 0.25 | 0.01 | 0.00 | -0.02 | 1.675 | 0.037 | 1.57 | 6.4 |
| 4.3 | 2.68 | 3.01 | 2.76 | 0.01 | -0.01 | -0.01 | 0.05 | 0.03 | 0.14 | 0.01 | 0.00 | -0.02 | 1.678 | 0.022 | 0.94 | 6.4 |
| 4.4 | 2.74 | 3.08 | 2.85 | 0.01 | -0.01 | -0.02 | 0.04 | 0.04 | 0.13 | 0.00 | -0.01 | -0.04 | 1.700 | 0.020 | 0.90 | 6.7 |
| 4.5 | 2.80 | 3.11 | 2.86 | 0.01 | 0.00 | 0.01 | 0.07 | 0.08 | 0.17 | 0.00 | -0.01 | -0.08 | 1.709 | 0.031 | 1.43 | 6.9 |
| 4.6 | 2.84 | 3.13 | 2.87 | 0.01 | 0.01 | 0.05 | 0.12 | 0.07 | 0.13 | 0.00 | 0.01 | -0.04 | 1.717 | 0.030 | 1.41 | 7.0 |
| 4.7 | 2.83 | 3.19 | 2.96 | 0.01 | -0.02 | 0.04 | 0.18 | 0.07 | 0.13 | 0.00 | 0.02 | -0.02 | 1.730 | 0.036 | 1.73 | 7.2 |
| 4.8 | 2.81 | 3.25 | 3.00 | 0.01 | -0.03 | 0.04 | 0.19 | 0.06 | 0.17 | -0.01 | 0.00 | -0.03 | 1.738 | 0.040 | 1.96 | 7.3 |
| 4.9 | 2.80 | 3.34 | 3.02 | 0.03 | -0.01 | 0.05 | 0.17 | 0.06 | 0.17 | -0.01 | -0.02 | -0.03 | 1.747 | 0.038 | 1.89 | 7.4 |
| 5.0 | 2.85 | 3.44 | 3.09 | 0.03 | -0.01 | 0.06 | 0.12 | 0.09 | 0.15 | 0.01 | -0.01 | -0.03 | 1.768 | 0.034 | 1.71 | 7.7 |
| 5.1 | 2.92 | 3.55 | 3.21 | 0.02 | -0.01 | 0.07 | 0.13 | 0.12 | 0.17 | 0.00 | 0.00 | -0.03 | 1.796 | 0.039 | 1.99 | 8.1 |
| 5.2 | 2.99 | 3.67 | 3.32 | 0.02 | -0.02 | 0.10 | 0.14 | 0.18 | 0.25 | 0.00 | -0.01 | -0.05 | 1.824 | 0.053 | 2.78 | 8.5 |
| 5.3 | 3.07 | 3.80 | 3.39 | 0.03 | -0.01 | 0.16 | 0.18 | 0.26 | 0.34 | 0.00 | -0.02 | -0.01 | 1.850 | 0.070 | 3.78 | 8.9 |
| 5.4 | 3.13 | 3.94 | 3.48 | 0.05 | 0.00 | 0.15 | 0.23 | 0.40 | 0.47 | 0.02 | 0.00 | 0.07 | 1.878 | 0.099 | 5.39 | 9.4 |
| 5.5 | 3.19 | 4.00 | 3.46 | 0.04 | -0.01 | 0.10 | 0.29 | 0.57 | 0.65 | 0.04 | 0.01 | 0.11 | 1.889 | 0.133 | 7.42 | 9.6 |
| 5.6 | 3.27 | 4.08 | 3.41 | 0.01 | -0.03 | 0.06 | 0.35 | 0.67 | 0.67 | 0.03 | 0.00 | 0.10 | 1.899 | 0.148 | 8.42 | 9.8 |
| 5.7 | 3.34 | 4.27 | 3.54 | 0.01 | -0.02 | 0.07 | 0.48 | 0.87 | 0.71 | 0.00 | -0.01 | 0.08 | 1.936 | 0.178 | 10.28 | 10.5 |
| 5.8 | 3.31 | 4.30 | 3.61 | 0.05 | -0.04 | 0.11 | 0.56 | 1.23 | 0.98 | 0.00 | -0.01 | 0.14 | 1.948 | 0.237 | 13.96 | 10.9 |
| 5.9 | 3.42 | 4.21 | 3.42 | 0.07 | -0.05 | 0.02 | 0.58 | 1.48 | 1.20 | 0.04 | -0.05 | 0.24 | 1.940 | 0.281 | 16.80 | 11.1 |
| 6.0 | 3.54 | 4.16 | 3.29 | 0.04 | -0.01 | -0.11 | 0.81 | 1.72 | 1.14 | 0.09 | -0.09 | 0.17 | 1.940 | 0.316 | 19.21 | 11.3 |
| 6.1 | 3.46 | 4.01 | 3.37 | -0.02 | 0.04 | -0.12 | 1.08 | 2.03 | 1.21 | 0.09 | -0.07 | 0.08 | 1.937 | 0.372 | 22.97 | 11.6 |
| 6.2 | 3.29 | 3.79 | 3.28 | -0.03 | 0.06 | -0.09 | 1.19 | 2.21 | 1.37 | 0.02 | -0.02 | 0.02 | 1.904 | 0.417 | 26.19 | 11.5 |
| 6.3 | 3.21 | 3.58 | 3.20 | 0.02 | 0.03 | -0.04 | 1.23 | 2.37 | 1.37 | 0.03 | 0.03 | 0.03 | 1.877 | 0.442 | 28.22 | 11.4 |
| 6.4 | 3.11 | 3.35 | 3.22 | 0.02 | -0.02 | -0.06 | 1.32 | 2.45 | 1.47 | 0.06 | 0.00 | 0.03 | 1.856 | 0.470 | 30.47 | 11.4 |
| 6.5 | 3.00 | 3.20 | 3.15 | 0.00 | -0.02 | -0.05 | 1.33 | 2.58 | 1.59 | 0.06 | -0.04 | 0.02 | 1.835 | 0.499 | 32.90 | 11.5 |
| 6.6 | 2.96 | 2.84 | 3.05 | 0.00 | 0.00 | -0.06 | 1.31 | 2.77 | 1.74 | 0.07 | -0.07 | 0.02 | 1.799 | 0.539 | 36.07 | 11.6 |
| 6.7 | 2.98 | 2.44 | 2.83 | -0.02 | 0.07 | -0.06 | 1.35 | 2.69 | 1.79 | 0.11 | -0.10 | -0.01 | 1.748 | 0.556 | 37.73 | 11.4 |
| 6.8 | 2.94 | 2.09 | 2.74 | -0.10 | 0.14 | -0.03 | 1.44 | 2.53 | 1.72 | 0.11 | -0.03 | -0.05 | 1.703 | 0.557 | 38.40 | 11.0 |
| 6.9 | 2.87 | 1.84 | 2.72 | -0.13 | 0.12 | 0.04 | 1.54 | 2.16 | 1.82 | 0.03 | 0.08 | -0.04 | 1.668 | 0.551 | 38.57 | 10.5 |
| 7.0 | 2.74 | 1.90 | 2.48 | -0.11 | 0.01 | 0.06 | 1.62 | 1.81 | 1.93 | -0.02 | 0.12 | 0.01 | 1.635 | 0.546 | 38.74 | 9.8 |
| 7.1 | 2.59 | 2.05 | 2.21 | -0.08 | -0.04 | 0.05 | 1.62 | 1.66 | 1.79 | -0.05 | 0.02 | 0.06 | 1.600 | 0.528 | 37.98 | 9.1 |
| 7.2 | 2.50 | 2.20 | 2.13 | -0.03 | 0.03 | 0.01 | 1.56 | 1.68 | 1.58 | -0.05 | -0.01 | 0.10 | 1.591 | 0.506 | 36.91 | 8.7 |
| 7.3 | 2.42 | 2.11 | 2.12 | -0.01 | 0.04 | -0.03 | 1.52 | 1.76 | 1.44 | -0.01 | 0.05 | 0.10 | 1.571 | 0.501 | 37.07 | 8.5 |
| 7.4 | 2.36 | 1.99 | 2.15 | -0.04 | 0.01 | -0.07 | 1.44 | 1.62 | 1.30 | 0.00 | 0.06 | 0.08 | 1.546 | 0.470 | 35.25 | 7.8 |
| 7.5 | 2.41 | 2.05 | 2.28 | -0.05 | -0.02 | -0.09 | 1.33 | 1.40 | 1.19 | -0.04 | 0.07 | 0.03 | 1.557 | 0.420 | 31.96 | 7.3 |
| 7.6 | 2.53 | 2.27 | 2.43 | -0.03 | -0.04 | -0.08 | 1.40 | 1.32 | 1.22 | -0.06 | 0.03 | -0.04 | 1.606 | 0.409 | 31.50 | 7.7 |
| 7.7 | 2.50 | 2.49 | 2.45 | 0.00 | -0.03 | 0.02 | 1.53 | 1.44 | 1.37 | -0.06 | 0.02 | -0.07 | 1.635 | 0.442 | 34.49 | 8.4 |
| 7.8 | 2.38 | 2.52 | 2.34 | 0.02 | -0.02 | 0.09 | 1.59 | 1.66 | 1.35 | -0.06 | 0.00 | 0.02 | 1.624 | 0.472 | 37.31 | 8.6 |
| 7.9 | 2.26 | 2.48 | 2.43 | 0.05 | 0.00 | 0.06 | 1.53 | 1.80 | 1.28 | -0.02 | 0.00 | 0.09 | 1.617 | 0.474 | 37.98 | 8.6 |
| 8.0 | 2.30 | 2.39 | 2.50 | 0.02 | 0.01 | 0.04 | 1.44 | 2.02 | 1.37 | 0.01 | 0.03 | 0.13 | 1.626 | 0.495 | 40.17 | 9.0 |
| 8.1 | 2.41 | 2.03 | 2.48 | 0.02 | -0.03 | -0.02 | 1.51 | 2.13 | 1.44 | -0.02 | 0.04 | 0.19 | 1.608 | 0.526 | 43.21 | 9.3 |
| 8.2 | 2.27 | 1.78 | 2.45 | 0.03 | -0.03 | -0.10 | 1.73 | 1.89 | 1.52 | -0.01 | -0.01 | 0.20 | 1.569 | 0.545 | 45.30 | 9.2 |
| 8.3 | 2.07 | 1.77 | 2.38 | 0.04 | 0.01 | -0.19 | 1.60 | 1.67 | 1.52 | 0.00 | 0.00 | 0.14 | 1.532 | 0.521 | 43.85 | 8.5 |
| 8.4 | 2.09 | 1.82 | 2.36 | 0.05 | 0.00 | -0.19 | 1.51 | 1.53 | 1.47 | 0.03 | 0.05 | 0.05 | 1.527 | 0.492 | 41.92 | 8.0 |
| 8.5 | 2.13 | 1.91 | 2.48 | 0.00 | -0.04 | -0.16 | 1.47 | 1.45 | 1.46 | 0.06 | 0.04 | 0.02 | 1.547 | 0.471 | 40.62 | 7.8 |
| 8.6 | 2.17 | 2.00 | 2.51 | -0.02 | -0.05 | -0.13 | 1.53 | 1.40 | 1.63 | 0.02 | 0.03 | 0.03 | 1.569 | 0.484 | 42.21 | 8.2 |
| 8.7 | 2.12 | 2.14 | 2.45 | -0.01 | -0.06 | -0.17 | 1.57 | 1.41 | 1.71 | 0.00 | 0.03 | 0.06 | 1.575 | 0.496 | 43.73 | 8.4 |
| 8.8 | 2.10 | 2.20 | 2.39 | 0.00 | -0.08 | -0.23 | 1.62 | 1.47 | 1.80 | 0.01 | -0.01 | 0.02 | 1.580 | 0.515 | 45.94 | 8.7 |
| 8.9 | 2.02 | 2.33 | 2.30 | 0.01 | -0.05 | -0.28 | 1.68 | 1.51 | 1.81 | 0.00 | -0.04 | -0.05 | 1.580 | 0.528 | 47.62 | 8.9 |
| 9.0 | 1.92 | 2.42 | 2.28 | 0.01 | -0.01 | -0.25 | 1.68 | 1.73 | 1.82 | 0.02 | -0.03 | -0.18 | 1.584 | 0.550 | 50.20 | 9.2 |
| 9.1 | 1.84 | 2.34 | 2.28 | 0.01 | -0.02 | -0.14 | 1.65 | 1.90 | 1.86 | 0.02 | 0.01 | -0.21 | 1.575 | 0.572 | 52.78 | 9.5 |
| 9.2 | 1.77 | 2.30 | 2.31 | -0.01 | -0.06 | -0.10 | 1.60 | 2.06 | 1.96 | 0.02 | 0.00 | -0.18 | 1.575 | 0.594 | 55.42 | 9.8 |
| 9.3 | 1.74 | 2.15 | 2.22 | 0.01 | -0.03 | -0.12 | 1.53 | 2.28 | 2.20 | 0.00 | -0.04 | -0.17 | 1.563 | 0.641 | 60.41 | 10.4 |
| 9.4 | 1.76 | 1.82 | 1.89 | 0.04 | -0.02 | -0.09 | 1.49 | 2.35 | 2.30 | 0.03 | -0.02 | -0.24 | 1.510 | 0.678 | 64.59 | 10.6 |
| 9.5 | 1.73 | 1.62 | 1.64 | 0.01 | -0.03 | -0.02 | 1.51 | 2.20 | 2.14 | 0.08 | -0.03 | -0.24 | 1.454 | 0.671 | 64.60 | 10.2 |
| 9.6 | 1.66 | 1.56 | 1.59 | -0.05 | -0.02 | 0.01 | 1.47 | 2.12 | 1.94 | 0.08 | -0.02 | -0.26 | 1.422 | 0.648 | 63.07 | 9.5 |
| 9.7 | 1.68 | 1.46 | 1.68 | -0.08 | -0.03 | 0.08 | 1.36 | 2.05 | 1.90 | 0.04 | -0.04 | -0.24 | 1.414 | 0.626 | 61.51 | 9.1 |
| 9.8 | 1.78 | 1.44 | 1.62 | -0.07 | -0.01 | 0.12 | 1.38 | 1.99 | 1.97 | -0.01 | -0.05 | -0.22 | 1.416 | 0.627 | 62.32 | 9.3 |
| 9.9 | 1.79 | 1.37 | 1.50 | -0.03 | 0.01 | 0.19 | 1.46 | 1.94 | 1.92 | -0.03 | -0.04 | -0.17 | 1.397 | 0.635 | 63.72 | 9.4 |
| 10.0 | 1.72 | 1.36 | 1.47 | -0.02 | 0.01 | 0.18 | 1.51 | 1.90 | 1.81 | 0.00 | -0.02 | -0.10 | 1.383 | 0.628 | 63.70 | 9.1 |
| 10.1 | 1.66 | 1.28 | 1.49 | -0.04 | -0.01 | 0.17 | 1.54 | 1.92 | 1.79 | 0.00 | -0.02 | -0.08 | 1.373 | 0.637 | 65.21 | 9.2 |
| 10.2 | 1.55 | 1.17 | 1.52 | -0.05 | -0.02 | 0.19 | 1.52 | 1.84 | 1.79 | -0.01 | -0.04 | -0.06 | 1.348 | 0.636 | 65.70 | 9.1 |
| 10.3 | 1.49 | 1.14 | 1.51 | -0.03 | 0.02 | 0.22 | 1.44 | 1.71 | 1.93 | -0.04 | -0.06 | 0.00 | 1.335 | 0.634 | 66.19 | 9.0 |
| 10.4 | 1.48 | 1.12 | 1.29 | 0.00 | 0.04 | 0.18 | 1.35 | 1.65 | 2.01 | -0.05 | -0.03 | 0.09 | 1.306 | 0.639 | 67.36 | 8.9 |
| 10.5 | 1.53 | 1.14 | 1.07 | 0.03 | 0.03 | 0.10 | 1.24 | 1.53 | 1.90 | -0.01 | -0.02 | 0.12 | 1.272 | 0.612 | 65.17 | 8.3 |
| 10.6 | 1.66 | 1.21 | 0.96 | 0.00 | 0.03 | 0.04 | 1.27 | 1.52 | 1.71 | 0.04 | -0.01 | 0.08 | 1.273 | 0.588 | 63.17 | 8.0 |
| 10.7 | 1.65 | 1.16 | 0.93 | -0.07 | 0.03 | 0.02 | 1.38 | 1.51 | 1.52 | 0.02 | 0.00 | 0.03 | 1.259 | 0.584 | 63.32 | 7.8 |
| 10.8 | 1.58 | 1.17 | 1.00 | -0.06 | 0.01 | 0.06 | 1.40 | 1.40 | 1.33 | -0.04 | 0.02 | 0.01 | 1.247 | 0.552 | 60.41 | 7.0 |
| 10.9 | 1.55 | 1.28 | 1.12 | -0.04 | 0.01 | 0.08 | 1.37 | 1.38 | 1.25 | -0.04 | 0.00 | 0.04 | 1.263 | 0.528 | 58.33 | 6.5 |
| 11.0 | 1.57 | 1.28 | 1.23 | -0.04 | 0.03 | 0.05 | 1.40 | 1.44 | 1.22 | -0.06 | 0.00 | 0.06 | 1.281 | 0.529 | 58.96 | 6.6 |
| 11.1 | 1.50 | 1.27 | 1.30 | -0.01 | 0.02 | 0.04 | 1.45 | 1.43 | 1.27 | -0.09 | 0.03 | 0.03 | 1.283 | 0.539 | 60.60 | 6.7 |
| 11.2 | 1.41 | 1.26 | 1.33 | 0.04 | -0.01 | 0.08 | 1.40 | 1.44 | 1.27 | -0.07 | 0.04 | 0.03 | 1.274 | 0.538 | 61.06 | 6.7 |
| 11.3 | 1.39 | 1.26 | 1.40 | 0.04 | -0.04 | 0.10 | 1.32 | 1.41 | 1.33 | -0.02 | 0.02 | 0.08 | 1.276 | 0.530 | 60.70 | 6.6 |
| 11.4 | 1.46 | 1.32 | 1.35 | -0.02 | -0.03 | 0.06 | 1.28 | 1.39 | 1.42 | -0.02 | -0.01 | 0.15 | 1.287 | 0.530 | 61.28 | 6.6 |
| 11.5 | 1.47 | 1.38 | 1.30 | -0.02 | -0.02 | -0.03 | 1.36 | 1.47 | 1.40 | -0.10 | -0.01 | 0.14 | 1.295 | 0.545 | 63.50 | 6.9 |
| 11.6 | 1.39 | 1.36 | 1.29 | 0.07 | -0.03 | -0.06 | 1.38 | 1.60 | 1.43 | -0.13 | -0.01 | 0.10 | 1.292 | 0.568 | 66.74 | 7.4 |
| 11.7 | 1.35 | 1.24 | 1.25 | 0.15 | -0.02 | -0.08 | 1.35 | 1.71 | 1.45 | -0.06 | -0.03 | 0.07 | 1.276 | 0.590 | 69.93 | 7.7 |
| 11.8 | 1.31 | 1.04 | 1.18 | 0.15 | 0.01 | -0.07 | 1.34 | 1.74 | 1.47 | 0.02 | -0.03 | 0.02 | 1.244 | 0.609 | 72.86 | 8.1 |
| 11.9 | 1.28 | 0.87 | 1.09 | 0.10 | 0.00 | -0.04 | 1.31 | 1.60 | 1.41 | 0.07 | 0.00 | 0.03 | 1.199 | 0.600 | 72.42 | 7.8 |
| 12.0 | 1.22 | 0.86 | 1.09 | 0.06 | -0.02 | -0.07 | 1.29 | 1.46 | 1.35 | 0.06 | -0.01 | 0.05 | 1.181 | 0.579 | 70.42 | 7.4 |
| 12.1 | 1.16 | 0.84 | 1.06 | 0.06 | -0.01 | -0.11 | 1.19 | 1.41 | 1.34 | 0.05 | -0.01 | -0.01 | 1.159 | 0.568 | 69.65 | 7.1 |
| 12.2 | 1.22 | 0.80 | 1.03 | 0.06 | -0.03 | -0.06 | 1.09 | 1.31 | 1.28 | 0.07 | -0.01 | -0.06 | 1.141 | 0.537 | 66.35 | 6.5 |
| 12.3 | 1.28 | 0.84 | 1.05 | 0.04 | -0.04 | -0.03 | 1.08 | 1.19 | 1.21 | 0.10 | -0.05 | -0.03 | 1.146 | 0.506 | 63.06 | 5.8 |
| 12.4 | 1.31 | 0.93 | 1.10 | -0.01 | -0.01 | -0.05 | 1.08 | 1.17 | 1.23 | 0.09 | -0.08 | -0.05 | 1.166 | 0.498 | 62.58 | 5.7 |
| 12.5 | 1.32 | 0.93 | 1.02 | -0.03 | 0.03 | -0.02 | 1.09 | 1.21 | 1.24 | 0.06 | -0.06 | -0.09 | 1.161 | 0.508 | 64.39 | 5.9 |
| 12.6 | 1.35 | 0.88 | 1.00 | -0.03 | 0.04 | 0.05 | 1.08 | 1.16 | 1.16 | 0.04 | -0.03 | -0.08 | 1.149 | 0.493 | 63.00 | 5.7 |
| 12.7 | 1.36 | 0.91 | 1.02 | -0.02 | 0.03 | 0.07 | 1.13 | 1.13 | 1.12 | 0.04 | -0.02 | 0.00 | 1.156 | 0.486 | 62.53 | 5.5 |
| 13.0 | 1.28 | 0.87 | 1.00 | -0.01 | 0.04 | 0.02 | 1.09 | 1.02 | 1.09 | 0.02 | 0.01 | -0.01 | 1.129 | 0.473 | 62.29 | 5.2 |
| 13.5 | 1.32 | 0.94 | 1.08 | -0.01 | 0.02 | 0.00 | 1.17 | 0.97 | 0.94 | 0.00 | 0.00 | -0.01 | 1.147 | 0.448 | 61.28 | 4.7 |
| 14.0 | 1.23 | 0.98 | 1.08 | -0.06 | 0.04 | 0.00 | 1.00 | 0.89 | 0.92 | 0.03 | 0.00 | -0.01 | 1.128 | 0.416 | 59.02 | 4.1 |
| 14.5 | 1.21 | 1.05 | 1.13 | -0.05 | 0.01 | 0.04 | 1.06 | 0.78 | 0.90 | -0.03 | 0.04 | -0.03 | 1.135 | 0.401 | 59.00 | 3.8 |
| 15.0 | 1.17 | 1.10 | 1.15 | 0.01 | -0.03 | 0.04 | 0.97 | 0.80 | 0.90 | 0.01 | 0.00 | 0.02 | 1.137 | 0.391 | 59.45 | 3.6 |
| 15.5 | 1.20 | 1.16 | 1.13 | -0.03 | 0.00 | 0.00 | 0.92 | 0.79 | 0.79 | -0.01 | -0.02 | 0.04 | 1.138 | 0.365 | 57.38 | 3.2 |
| 16.0 | 1.21 | 1.13 | 1.18 | -0.01 | 0.01 | 0.00 | 0.97 | 0.74 | 0.83 | 0.00 | -0.01 | -0.01 | 1.144 | 0.370 | 60.07 | 3.3 |
| 16.5 | 1.21 | 1.20 | 1.21 | -0.02 | 0.01 | -0.02 | 0.87 | 0.74 | 0.85 | -0.03 | -0.02 | 0.02 | 1.154 | 0.356 | 59.47 | 3.2 |
| 17.0 | 1.23 | 1.29 | 1.21 | -0.01 | 0.01 | -0.01 | 0.91 | 0.79 | 0.84 | -0.03 | -0.01 | 0.01 | 1.172 | 0.360 | 62.11 | 3.3 |
| 17.5 | 1.20 | 1.27 | 1.21 | 0.00 | 0.01 | 0.00 | 0.92 | 0.84 | 0.85 | -0.03 | 0.00 | -0.02 | 1.169 | 0.372 | 65.99 | 3.5 |
| 18.0 | 1.16 | 1.26 | 1.26 | 0.00 | 0.00 | 0.00 | 0.89 | 0.84 | 0.84 | -0.01 | 0.00 | 0.00 | 1.167 | 0.367 | 66.87 | 3.4 |
| 18.5 | 1.19 | 1.24 | 1.26 | 0.01 | 0.02 | 0.02 | 0.89 | 0.88 | 0.92 | -0.01 | 0.01 | -0.01 | 1.173 | 0.382 | 71.62 | 3.6 |
| 19.0 | 1.19 | 1.25 | 1.25 | 0.01 | 0.00 | 0.01 | 0.89 | 0.93 | 0.94 | -0.01 | 0.02 | 0.01 | 1.175 | 0.392 | 75.41 | 3.8 |
| 19.5 | 1.20 | 1.22 | 1.19 | 0.02 | -0.02 | 0.02 | 0.92 | 0.93 | 1.00 | 0.01 | 0.01 | 0.02 | 1.170 | 0.406 | 80.23 | 4.0 |
| 20.0 | 1.18 | 1.23 | 1.16 | -0.01 | 0.02 | -0.02 | 0.97 | 1.01 | 1.02 | 0.02 | -0.01 | 0.01 | 1.171 | 0.426 | 86.43 | 4.3 |
| 20.5 | 1.14 | 1.15 | 1.13 | 0.00 | 0.02 | 0.00 | 0.98 | 1.02 | 1.03 | -0.01 | -0.02 | 0.01 | 1.154 | 0.438 | 90.95 | 4.5 |
| 21.0 | 1.05 | 1.10 | 1.04 | 0.01 | 0.01 | 0.01 | 1.00 | 1.08 | 1.03 | 0.01 | -0.01 | 0.01 | 1.128 | 0.460 | 97.82 | 4.8 |
| 21.5 | 1.05 | 1.04 | 1.00 | 0.01 | 0.01 | 0.00 | 1.00 | 1.04 | 1.03 | 0.02 | 0.02 | 0.01 | 1.115 | 0.460 | 100.30 | 4.8 |
| 22.0 | 1.03 | 1.05 | 0.97 | 0.01 | 0.00 | 0.01 | 1.03 | 1.08 | 1.05 | 0.00 | 0.02 | 0.02 | 1.114 | 0.474 | 105.61 | 5.1 |
| 22.5 | 0.97 | 0.95 | 0.93 | 0.03 | -0.01 | -0.01 | 1.11 | 1.11 | 1.06 | -0.01 | 0.00 | 0.00 | 1.095 | 0.498 | 113.60 | 5.5 |
| 23.0 | 0.87 | 0.86 | 0.85 | 0.03 | -0.02 | -0.02 | 1.09 | 1.14 | 1.11 | 0.02 | -0.01 | 0.00 | 1.065 | 0.523 | 121.92 | 6.1 |
| 23.5 | 0.82 | 0.76 | 0.73 | 0.00 | 0.00 | 0.00 | 1.09 | 1.09 | 1.04 | 0.01 | 0.01 | -0.01 | 1.021 | 0.525 | 125.08 | 6.3 |
| 24.0 | 0.71 | 0.70 | 0.69 | 0.01 | 0.00 | -0.01 | 1.03 | 1.01 | 1.03 | 0.01 | -0.01 | -0.02 | 0.985 | 0.520 | 126.47 | 6.4 |
| 24.5 | 0.68 | 0.66 | 0.62 | -0.02 | 0.01 | -0.01 | 0.99 | 1.01 | 0.96 | 0.01 | -0.02 | 0.01 | 0.957 | 0.515 | 127.94 | 6.5 |
| 25.0 | 0.60 | 0.62 | 0.59 | 0.00 | -0.01 | 0.00 | 0.95 | 0.96 | 0.95 | 0.02 | 0.00 | 0.03 | 0.930 | 0.513 | 129.93 | 6.7 |

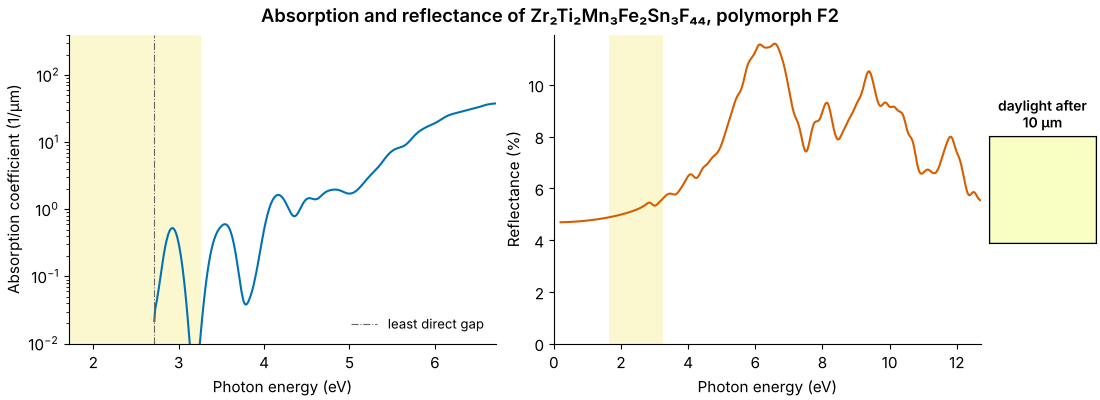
Ordering F2-1 (P1). The absorption coefficient of the mean permittivity (left), and the reflectance face on as a mean over polarisations, smoothed by 0.05 eV (middle), moved up by 0.77 eV to HSE06's gap. Yellow marks the visible range. The square is the colour of daylight after 10 µm of the crystal, with no loss to reflection.

Daylight that has passed 10 µm of the crystal has the CIELAB coordinates L* 100, a* -15, b* 30, which is yellow-green. With no shift it has L* 71, a* -39, b* 38, which is green. Daylight and the eye are the CIE's standards, D65 and the observer of 1931.

These are the most prominent peaks of the mean ε₂ between bands below 13 eV, after smoothing by 0.1 eV. The shares are those of the transitions within 0.25 eV of each, by the shells on which they start and end.

| Energy (eV) | ε₂ | Largest shares |
| --- | --- | --- |
| 6.68 | 1.92 | F p → Ti d 34%, F p → Mn d 21% and F p → Fe d 19% |
| 8.14 | 1.67 | F p → Mn d 22%, F p → Ti d 18% and F p → F p 17% |
| 9.38 | 1.99 | F p → Mn d 20%, F p → Ti d 19% and F p → Zr d 18% |

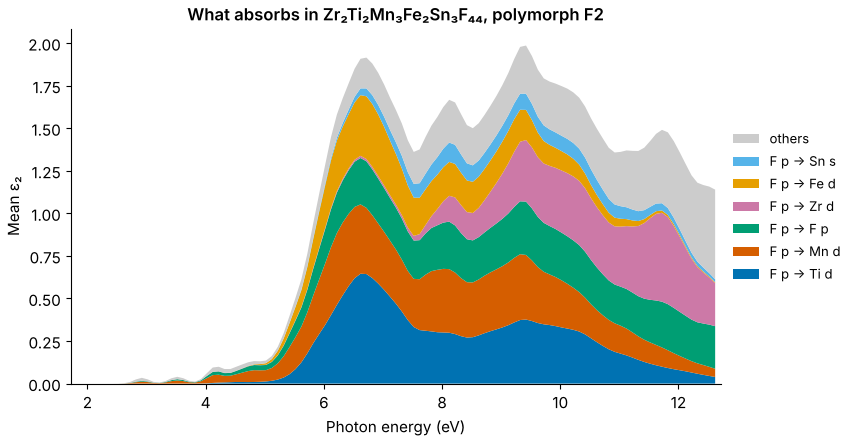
Ordering F2-1 (P1). The mean ε₂, moved up by 0.77 eV to HSE06's gap, smoothed by 0.1 eV and split by the shells on which its transitions start and end. The shares are those at the coarser mesh's points, by the states' weights in the atoms' spheres.

#### Energy loss and films

A fast electron loses energy in proportion to −Im(1/ε), which peaks at a plasmon, where ε₁ passes through zero. A peak at which ε₁ stays far from zero comes from transitions between bands, and the main plasmon can lie above the range shown. Local fields, which are left out, move such peaks, and transitions above 30 eV count here only by their static part. The curve is highest near the end of its range, and isn't reliable there, since local fields can damp such a rise strongly and the calculated bands are running out.

A free-standing film of thickness d passes the share |(1 − r²) e^(iδ) / (1 − r² e^(2iδ))|² of the light, with r = (√ε − 1)/(√ε + 1) and δ = 2π √ε d/λ. The table gives it in %, for the mean permittivity.

| Wavelength (nm) | 50 nm | 200 nm | 1000 nm |
| --- | --- | --- | --- |
| 193 | 18.6 | 0.2 | 0.0 |
| 248 | 76.0 | 64.8 | 15.3 |
| 355 | 77.5 | 84.3 | 51.9 |
| 405 | 82.0 | 80.5 | 89.2 |
| 486 | 85.4 | 86.2 | 81.6 |
| 589 | 89.0 | 98.9 | 84.7 |
| 656 | 90.7 | 99.6 | 92.6 |
| 1064 | 96.0 | 83.6 | 99.0 |
| 1550 | 98.0 | 84.1 | 100.0 |
| 2500 | 99.2 | 90.7 | 91.0 |

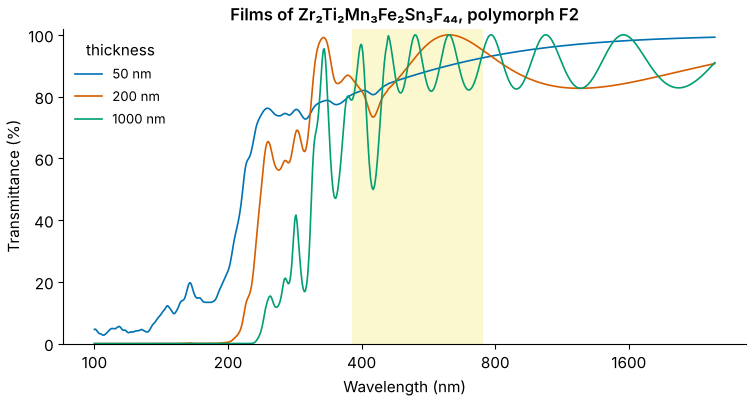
Ordering F2-1 (P1). The transmittance of free-standing films of fine grains, with their interference fringes, moved up by 0.77 eV to HSE06's gap. Yellow marks the visible range.

#### Refractive index

Under the gap the principal indices are the roots of the tensor's eigenvalues, and the birefringence is the greatest less the least. The lattice's part, which lowers the index in the infrared, is left out.

| Wavelength (nm) | Least | Middle | Greatest | Mean | Birefringence |
| --- | --- | --- | --- | --- | --- |
| 486 | 1.553 | 1.602 | 1.623 | 1.592 | 0.070 |
| 589 | 1.541 | 1.583 | 1.608 | 1.577 | 0.067 |
| 656 | 1.537 | 1.577 | 1.602 | 1.572 | 0.065 |
| 1064 | 1.526 | 1.563 | 1.589 | 1.559 | 0.062 |
| 1550 | 1.523 | 1.559 | 1.585 | 1.556 | 0.062 |
| 2500 | 1.522 | 1.556 | 1.583 | 1.554 | 0.061 |
| 5000 | 1.521 | 1.555 | 1.582 | 1.553 | 0.061 |

The Abbe number is (n₅₈₉ − 1)/(n₄₈₆ − n₆₅₆) = 0.5774/0.02044 = 28. Infrared phonons and excitons, which are missing, would both lower it.

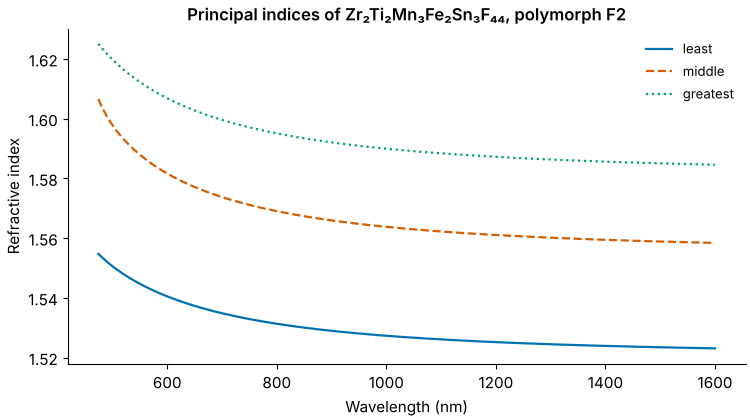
Ordering F2-1 (P1). The three principal refractive indices where the crystal doesn't absorb by direct transitions, moved up by 0.77 eV to HSE06's gap. The lattice's part is left out.

Up to 2.04 eV the mean permittivity fits Sellmeier's form n² = 1.7825 + 0.6277 λ²/(λ² − 0.03856), with λ in µm, and misses by 2.1e-05 as a root mean square. From it come the group index, n − λ dn/dλ, and the dispersion of the group velocity, λ³/(2πc²) d²n/dλ². The lattice's part, which turns the dispersion negative in the infrared, is left out.

| Wavelength (nm) | Index | Group index | Dispersion (fs²/mm) |
| --- | --- | --- | --- |
| 656 | 1.572 | 1.615 | 169 |
| 1064 | 1.560 | 1.574 | 87 |
| 1550 | 1.556 | 1.562 | 56 |
| 2500 | 1.554 | 1.556 | 34 |

#### As a solar absorber

A film of thickness d with a mirror behind it absorbs the share 1 − exp(−2αd) of each energy in the standard spectrum AM1.5G (ASTM G173, 1000 W/m²), which gives its short-circuit current J. Its dark current is taken as the emission of a perfect absorber with its gap of 2.6784 eV, without spin–orbit coupling, at 300 K: J₀ = 2πq (kT)³ (x² + 2x + 2) exp(−x)/(h³c²) = 3.03e-39 mA/cm², with q the electron's charge and x the gap over kT. So a weak edge lowers the current, and isn't allowed to raise the open-circuit voltage, V = kT ln(J/J₀ + 1)/q. The efficiency is the greatest power on the diode's curve, J × V × the fill factor, over the sunlight's. All the sunlight above the gap would give 4.2 mA/cm² and 9.2%, which is Shockley and Queisser's limit. Defects, reflection and transport are left out.

| Thickness (nm) | J (mA/cm²) | Share of the light above the gap (%) | V (V) | Fill factor | Efficiency (%) |
| --- | --- | --- | --- | --- | --- |
| 50 | 0.08 | 2 | 2.228 | 0.937 | 0.2 |
| 100 | 0.16 | 4 | 2.246 | 0.938 | 0.3 |
| 200 | 0.31 | 7 | 2.263 | 0.938 | 0.7 |
| 500 | 0.70 | 17 | 2.284 | 0.939 | 1.5 |
| 1000 | 1.19 | 28 | 2.297 | 0.939 | 2.6 |
| 2000 | 1.80 | 43 | 2.308 | 0.939 | 3.9 |
| 5000 | 2.57 | 61 | 2.317 | 0.939 | 5.6 |

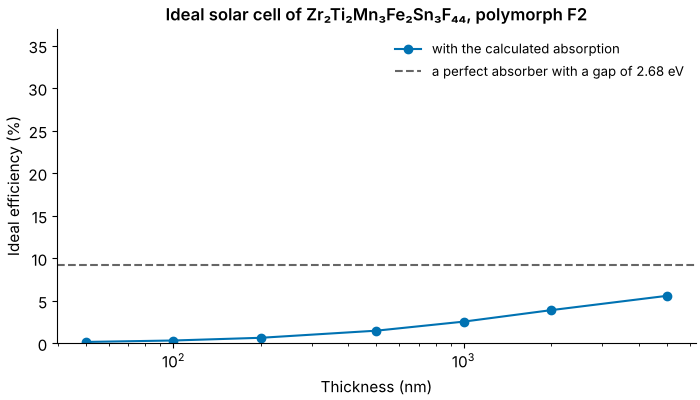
Ordering F2-1 (P1). An ideal solar cell's efficiency against the film's thickness, with two passes of the light and a perfect absorber's dark current.

#### Error bars

Each value was found again from the coarser mesh's spectrum, and with the gap raised by its own error bar. Its error bar is the root of the sum of the two changes' squares. That covers the sampling of the Brillouin zone alone. The last column has each value with r²SCAN+rVV10+U's own gap. Neither covers excitons, local fields or the lattice's motion.

|  | Finer mesh | Coarser mesh | Gap raised by its error bar | ± | Shifted by 1.08 eV | With no shift |
| --- | --- | --- | --- | --- | --- | --- |
| Mean electronic permittivity after the shift | 2.410 | 2.414 | 2.409 | 0.004 | 2.370 | 2.523 |
| Least principal permittivity | 2.312 | 2.316 | 2.311 | 0.004 | 2.276 | 2.412 |
| Greatest principal permittivity | 2.500 | 2.506 | 2.499 | 0.006 | 2.456 | 2.623 |
| Mean index at 589 nm | 1.5774 | 1.5781 | 1.5770 | 0.0008 | 1.5612 | – |
| Birefringence at 589 nm without local fields | 0.0666 | 0.0672 | 0.0665 | 0.0006 | 0.0636 | – |
| Abbe number | 28.2 | 29.8 | 28.4 | 1.6 | 33.8 | – |
| Energy at which absorption first reaches 1 per µm (eV) | 4.057 | 4.095 | 4.064 | 0.039 | 4.363 | 3.313 |
| Absorption 0.5 eV above the least direct gap (1/µm) | 0.00 | 0.00 | 0.00 | 0.00 | 0.00 | 0.00 |
| Absorption 1 eV above the least direct gap (1/µm) | 0.09 | 0.04 | 0.09 | 0.05 | 0.10 | 0.07 |
| Ideal solar efficiency of a 500 nm film (%) | 1.49 | 0.95 | 1.48 | 0.55 | 0.76 | 3.90 |
| Ideal solar efficiency of a 2 µm film (%) | 3.91 | 2.85 | 3.84 | 1.06 | 1.93 | 9.95 |
| Solar limit of a perfect absorber with the same gap (%) | 9.22 | 9.22 | 9.09 | 0.13 | 4.71 | 24.84 |
| Reflectance at 589 nm (%) | 5.02 | 5.03 | 5.02 | 0.01 | 4.80 | 5.76 |

The error bar of HSE06's gaps is the 0.0069 eV between its two meshes, and covers the mesh alone.

### Means over the orderings

The weights are scaled to add to one: 0.830 and 0.170. The spread is the weighted standard deviation, and the error bar is the weighted mean of the orderings' own.

|  | F2-70 (P1) | F2-1 (P1) | Weighted mean | Spread |
| --- | --- | --- | --- | --- |
| Gap in r²SCAN+rVV10+U (eV) | 1.95 | 1.91 | 1.94 | 0.02 |
| Least direct gap in r²SCAN+rVV10+U (eV) | 1.98 | 1.94 | 1.98 | 0.01 |
| Gap in HSE06 (eV) | 2.68 | 2.68 | 2.68 ± 0.01 | 0.00 |
| Least direct gap after the shift (eV) | 2.71 | 2.71 | 2.71 ± 0.01 | 0.00 |
| Mean electronic permittivity after the shift | 2.43 | 2.41 | 2.43 ± 0.01 | 0.01 |
| Most that the missing bands could add to it, by the sum rule | 0.67 | 0.68 | 0.67 | 0.00 |
| Least principal permittivity | 2.34 | 2.31 | 2.33 ± 0.01 | 0.01 |
| Greatest principal permittivity | 2.53 | 2.50 | 2.52 ± 0.01 | 0.01 |
| Mean permittivity with no shift | 2.54 | 2.52 | 2.54 | 0.01 |
| Mean index at 589 nm | 1.587 | 1.577 | 1.585 ± 0.001 | 0.003 |
| Birefringence at 589 nm without local fields | 0.067 | 0.067 | 0.067 ± 0.001 | 0.000 |
| Abbe number | 25 | 28 | 25 ± 3 | 1 |
| Energy at which absorption first reaches 1 per µm (eV) | 3.93 | 4.06 | 3.95 ± 0.05 | 0.05 |
| Absorption 0.5 eV above the least direct gap (1/µm) | 0.0 | 0.0 | 0.0 ± 0.1 | 0.0 |
| Absorption 1 eV above the least direct gap (1/µm) | 0.1 | 0.1 | 0.1 ± 0.1 | 0.0 |
| Ideal solar efficiency of a 500 nm film (%) | 1.7 | 1.5 | 1.7 ± 0.6 | 0.1 |
| Ideal solar efficiency of a 2 µm film (%) | 4.3 | 3.9 | 4.2 ± 1.0 | 0.1 |
| Solar limit of a perfect absorber with the same gap (%) | 9.3 | 9.2 | 9.3 ± 0.3 | 0.0 |
| Reflectance at 589 nm (%) | 5.1 | 5.0 | 5.1 ± 0.1 | 0.0 |

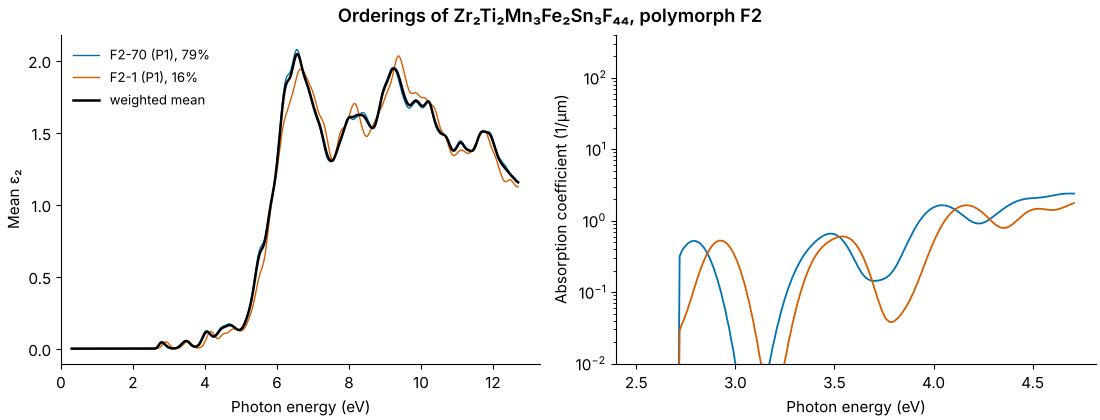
The mean ε₂ of each ordering, with the weight that it stands for at 300 K, and their weighted mean, smoothed by 0.05 eV (left), and each one's absorption near its edge (right). Any shift is each ordering's own.

### Limits

The shift rests on HSE06. Another hybrid can give another gap, which the error bars don't cover.

Local fields differ between the axes, so they can change the birefringence by far more than its error bar here. A self-consistent response to a field includes them, and this spectrum doesn't.

Gaussians at a few k-points give the absorption just above the edge as separate bumps, and what they spill under the least direct gap is cut from ε₂ but kept in ε₁. So the onset and any thin film's efficiency are rough.

Transitions within an open shell (d–d or f–f), which are weak but can set a crystal's colour, aren't described by independent electrons. Nor are the multiplets and the pull of a hole left in such a shell, so an edge that starts on one is rough.

HSE06's gap may not have fully settled, since a run with more cycles gives a slightly different one. The error bars don't cover that.



Further known sources of error: the limited number of empty bands; the electrons' incomplete convergence.

## Carrier masses

The bands are VASP's, in r²SCAN, with a Hubbard U where the polymorph has one.

### Carrier masses of Zr2Ti2Mn3Fe2Sn3F44 (F2)

The values are means over the orderings F2-1 (16%), F2-70 (79%) and F2-190 (5%), by the shares that they stand for at 300 K. Each is treated as a perfect crystal, so the scattering by disorder among them is left out.

### Ordering F2-1

#### The bands

The cell, in Å, is the one relaxed in r²SCAN+rVV10, with 56 atoms. Tensors below are in its Cartesian frame, directions in square brackets are the nearest short multiples of its vectors, within 8°, and k-points are fractions of its reciprocal vectors.

```
    7.6128    -0.0077    -0.0032
    3.6611     9.1983    -0.0040
    0.0056     0.1251    10.1353
```

The density was found in r²SCAN+U without spin–orbit coupling, in VASP, with plane waves to 500 eV on a 4×3×3 mesh. rVV10, which serves the forces, is left out. U − J is 4 eV on Mn d, as fixed by matching half of HSE06's gap in this compound; 4 eV on Fe d, as fixed by matching half of HSE06's gap in this compound. The moments were started parallel, which needn't be the lowest order, and the cell ended with 21.0 μB. That state is kept at every temperature. That parts the two spins' edges by 956 meV for holes and over 1.2 eV for electrons. Once heat disorders the moments both spins would count alike, which can double a band's effective density of states and add up to (k/e) ln 2 to the size of its Seebeck coefficient.

VASP printed these iterations, with the energy, its change and the residuals:

```
       N       E                     dE             d eps       ncg     rms          rms(c)
DAV:   1     0.112119579858E+05    0.11212E+05   -0.20051E+05 41055   0.604E+03
DAV:   2     0.305062949243E+04   -0.81613E+04   -0.73885E+04 42015   0.164E+03
DAV:   3     0.656099081483E+02   -0.29850E+04   -0.27590E+04 44490   0.788E+02
DAV:   4    -0.632638410939E+03   -0.69825E+03   -0.66924E+03 44550   0.444E+02
DAV:   5    -0.760272179911E+03   -0.12763E+03   -0.12507E+03 45570   0.284E+02
DAV:   6    -0.787683528388E+03   -0.27411E+02   -0.26988E+02 45600   0.126E+02    0.721E+01
DAV:   7    -0.553632935352E+03    0.23405E+03   -0.24646E+02 43875   0.136E+02    0.508E+01
DAV:   8    -0.539016086921E+03    0.14617E+02   -0.16025E+02 45300   0.101E+02    0.448E+01
DAV:   9    -0.528938185229E+03    0.10078E+02   -0.54492E+01 45030   0.711E+01    0.286E+01
DAV:  10    -0.532188066103E+03   -0.32499E+01   -0.13191E+01 45600   0.365E+01    0.226E+01
DAV:  11    -0.533089298033E+03   -0.90123E+00   -0.65354E+00 45150   0.344E+01    0.134E+01
DAV:  12    -0.533550458613E+03   -0.46116E+00   -0.33252E+00 45150   0.185E+01    0.452E+00
DAV:  13    -0.533650905968E+03   -0.10045E+00   -0.72292E-01 45600   0.717E+00    0.209E+00
DAV:  14    -0.533629583517E+03    0.21322E-01   -0.14512E-01 45555   0.450E+00    0.113E+00
DAV:  15    -0.533623321933E+03    0.62616E-02   -0.60025E-02 44055   0.293E+00    0.755E-01
DAV:  16    -0.533622668356E+03    0.65358E-03   -0.20906E-02 45600   0.174E+00    0.275E-01
DAV:  17    -0.533622263180E+03    0.40518E-03   -0.84593E-03 45180   0.921E-01    0.174E-01
DAV:  18    -0.533622200360E+03    0.62820E-04   -0.20331E-03 38490   0.530E-01    0.927E-02
DAV:  19    -0.533622135340E+03    0.65020E-04   -0.10162E-03 31950   0.320E-01    0.593E-02
DAV:  20    -0.533622081898E+03    0.53442E-04   -0.26688E-04 20955   0.232E-01    0.361E-02
DAV:  21    -0.533621951848E+03    0.13005E-03   -0.16119E-04 19380   0.208E-01    0.235E-02
DAV:  22    -0.533621951723E+03    0.12445E-06   -0.23334E-04 20235   0.164E-01    0.177E-02
DAV:  23    -0.533621951876E+03   -0.15260E-06   -0.11290E-04 18570   0.151E-01    0.206E-02
DAV:  24    -0.533621964648E+03   -0.12772E-04   -0.12191E-04 17580   0.122E-01    0.723E-03
DAV:  25    -0.533621973070E+03   -0.84217E-05   -0.98510E-05 17385   0.133E-01
   1 F= -.53362197E+03 E0= -.53362197E+03  d E =-.125506E-24  mag=    21.0000
```

Transport needs the bands' slopes within a few kT of each edge, which a uniform mesh smooths over where a valley is narrow. So the levels were found on a 6×6×4 mesh. No band bends sharply enough near an edge to need a finer spacing there. The mesh has 76 distinct k-points. 12 valence and 3 conduction levels come within 1.2 eV of the edges, and BoltzTraP2 fitted each by a Fourier series that reaches 102 Å in real space. The density, the levels and the fit took 16234 s on 60 CPUs (AMD EPYC).

These are the levels in eV that VASP returned at those k-points, beginning with the nearest to either edge. V1 is the highest valence level and C1 the lowest conduction level.

| k | V3 | V2 | V1 | C1 | C2 | C3 |
| --- | --- | --- | --- | --- | --- | --- |
| (0.5, 0.5, 0) | −0.7314 | −0.2173 | 0.0055 | 1.9392 | 2.5729 | 3.2219 |
| (0, 0, 0.5) | −0.7441 | −0.2244 | −0.0652 | 1.9019 | 2.5608 | 3.0934 |
| (0, 0.167, 0.5) | −0.7431 | −0.2249 | −0.0653 | 1.9021 | 2.5604 | 3.0937 |
| (0.5, 0.333, 0) | −0.7325 | −0.2180 | 0.0052 | 1.9390 | 2.5734 | 3.2227 |
| (0, 0.333, 0.5) | −0.7412 | −0.2261 | −0.0654 | 1.9023 | 2.5597 | 3.0946 |
| (0, 0.5, 0.5) | −0.7403 | −0.2267 | −0.0655 | 1.9024 | 2.5594 | 3.0950 |
| (0.5, 0.167, 0) | −0.7347 | −0.2192 | 0.0049 | 1.9385 | 2.5743 | 3.2244 |
| (0.5, 0, 0) | −0.7357 | −0.2198 | 0.0048 | 1.9383 | 2.5748 | 3.2254 |
| (0, 0, 0.25) | −0.7409 | −0.2215 | −0.0565 | 1.9042 | 2.5622 | 3.0879 |
| (0, 0.167, 0.25) | −0.7401 | −0.2220 | −0.0558 | 1.9043 | 2.5619 | 3.0881 |
| (0, 0.167, −0.25) | −0.7398 | −0.2218 | −0.0568 | 1.9044 | 2.5617 | 3.0891 |
| (0, 0.333, 0.25) | −0.7380 | −0.2228 | −0.0554 | 1.9047 | 2.5612 | 3.0895 |
| (0, 0.333, −0.25) | −0.7377 | −0.2226 | −0.0563 | 1.9047 | 2.5611 | 3.0906 |
| (0, 0.5, 0.25) | −0.7368 | −0.2231 | −0.0556 | 1.9048 | 2.5608 | 3.0907 |
| (0, 0, 0) | −0.7381 | −0.2185 | −0.0482 | 1.9065 | 2.5635 | 3.0824 |
| (0, 0.167, 0) | −0.7370 | −0.2188 | −0.0477 | 1.9067 | 2.5632 | 3.0834 |
| (0, 0.333, 0) | −0.7349 | −0.2195 | −0.0466 | 1.9071 | 2.5626 | 3.0854 |
| (0, 0.5, 0) | −0.7338 | −0.2198 | −0.0461 | 1.9073 | 2.5623 | 3.0864 |
| (0.5, 0.167, 0.25) | −0.7373 | −0.2197 | −0.0027 | 1.9362 | 2.5744 | 3.2218 |
| (0.167, 0.333, 0.5) | −0.7400 | −0.2233 | −0.0514 | 1.9102 | 2.5635 | 3.1228 |
| (0.5, 0.333, 0.25) | −0.7350 | −0.2187 | −0.0029 | 1.9366 | 2.5734 | 3.2212 |
| (0.167, 0.167, 0.5) | −0.7421 | −0.2229 | −0.0514 | 1.9103 | 2.5640 | 3.1225 |
| (0.167, 0.5, 0.5) | −0.7393 | −0.2243 | −0.0511 | 1.9104 | 2.5633 | 3.1235 |
| (0.5, 0, 0.25) | −0.7384 | −0.2199 | −0.0031 | 1.9362 | 2.5749 | 3.2223 |
| (0.167, 0, 0.5) | −0.7433 | −0.2233 | −0.0508 | 1.9107 | 2.5644 | 3.1232 |
| (0.167, −0.333, 0.5) | −0.7405 | −0.2248 | −0.0507 | 1.9108 | 2.5635 | 3.1239 |
| (0.167, −0.167, 0.5) | −0.7423 | −0.2242 | −0.0505 | 1.9109 | 2.5642 | 3.1237 |
| (0.5, 0.5, 0.25) | −0.7341 | −0.2181 | −0.0037 | 1.9368 | 2.5729 | 3.2208 |
| (0.5, 0.167, −0.25) | −0.7373 | −0.2193 | −0.0039 | 1.9365 | 2.5745 | 3.2220 |
| (0.5, 0.333, −0.25) | −0.7352 | −0.2183 | −0.0042 | 1.9368 | 2.5734 | 3.2213 |
| (0.167, 0.167, 0.25) | −0.7389 | −0.2210 | −0.0413 | 1.9123 | 2.5649 | 3.1186 |
| (0.167, 0.333, 0.25) | −0.7371 | −0.2211 | −0.0410 | 1.9124 | 2.5644 | 3.1190 |
| (0.167, 0, 0.25) | −0.7398 | −0.2214 | −0.0418 | 1.9127 | 2.5653 | 3.1196 |
| (0.167, 0.167, −0.25) | −0.7392 | −0.2199 | −0.0434 | 1.9128 | 2.5651 | 3.1191 |
| (0.167, 0.333, −0.25) | −0.7371 | −0.2201 | −0.0429 | 1.9128 | 2.5645 | 3.1201 |
| (0.167, 0.5, 0.25) | −0.7362 | −0.2218 | −0.0411 | 1.9128 | 2.5642 | 3.1203 |
| (0.167, 0.5, −0.25) | −0.7361 | −0.2210 | −0.0418 | 1.9130 | 2.5643 | 3.1212 |
| (0.167, −0.167, 0.25) | −0.7389 | −0.2221 | −0.0419 | 1.9130 | 2.5650 | 3.1209 |
| (0.167, 0, −0.25) | −0.7405 | −0.2205 | −0.0429 | 1.9131 | 2.5656 | 3.1192 |
| (0.167, −0.333, 0.25) | −0.7370 | −0.2223 | −0.0416 | 1.9131 | 2.5645 | 3.1212 |
| (0.167, −0.333, −0.25) | −0.7375 | −0.2218 | −0.0413 | 1.9132 | 2.5647 | 3.1212 |
| (0.167, −0.167, −0.25) | −0.7397 | −0.2216 | −0.0418 | 1.9133 | 2.5654 | 3.1203 |
| (0.333, −0.333, 0) | −0.7332 | −0.2188 | −0.0064 | 1.9313 | 2.5711 | 3.1872 |
| (0.333, 0.5, 0) | −0.7320 | −0.2177 | −0.0065 | 1.9313 | 2.5705 | 3.1861 |
| (0.333, 0.333, 0) | −0.7329 | −0.2173 | −0.0071 | 1.9312 | 2.5707 | 3.1847 |
| (0.333, −0.167, 0) | −0.7354 | −0.2197 | −0.0071 | 1.9310 | 2.5719 | 3.1869 |
| (0.167, 0.167, 0) | −0.7362 | −0.2179 | −0.0338 | 1.9148 | 2.5660 | 3.1151 |
| (0.167, 0, 0) | −0.7373 | −0.2188 | −0.0342 | 1.9150 | 2.5664 | 3.1156 |
| (0.333, 0, 0) | −0.7362 | −0.2194 | −0.0077 | 1.9309 | 2.5721 | 3.1855 |
| (0.167, 0.333, 0) | −0.7341 | −0.2179 | −0.0327 | 1.9151 | 2.5654 | 3.1162 |
| (0.333, 0.167, 0) | −0.7351 | −0.2183 | −0.0078 | 1.9310 | 2.5714 | 3.1844 |
| (0.167, 0.5, 0) | −0.7332 | −0.2188 | −0.0322 | 1.9153 | 2.5652 | 3.1179 |
| (0.167, −0.167, 0) | −0.7364 | −0.2196 | −0.0335 | 1.9154 | 2.5662 | 3.1173 |
| (0.167, −0.333, 0) | −0.7342 | −0.2196 | −0.0325 | 1.9156 | 2.5656 | 3.1184 |
| (0.5, 0, 0.5) | −0.7407 | −0.2199 | −0.0109 | 1.9342 | 2.5751 | 3.2193 |
| (0.5, 0.167, 0.5) | −0.7397 | −0.2197 | −0.0116 | 1.9343 | 2.5745 | 3.2193 |
| (0.5, 0.333, 0.5) | −0.7377 | −0.2191 | −0.0126 | 1.9344 | 2.5735 | 3.2195 |
| (0.5, 0.5, 0.5) | −0.7366 | −0.2187 | −0.0132 | 1.9345 | 2.5729 | 3.2196 |
| (0.333, 0.167, 0.25) | −0.7374 | −0.2200 | −0.0149 | 1.9286 | 2.5710 | 3.1847 |
| (0.333, 0.333, 0.25) | −0.7355 | −0.2193 | −0.0150 | 1.9286 | 2.5703 | 3.1847 |
| (0.333, −0.333, −0.25) | −0.7361 | −0.2196 | −0.0150 | 1.9290 | 2.5710 | 3.1868 |
| (0.333, −0.167, −0.25) | −0.7383 | −0.2202 | −0.0151 | 1.9289 | 2.5717 | 3.1865 |
| (0.333, 0, 0.25) | −0.7386 | −0.2208 | −0.0152 | 1.9286 | 2.5717 | 3.1854 |
| (0.333, 0.5, 0.25) | −0.7348 | −0.2194 | −0.0152 | 1.9287 | 2.5702 | 3.1853 |
| (0.333, −0.333, 0.25) | −0.7358 | −0.2201 | −0.0152 | 1.9289 | 2.5709 | 3.1861 |
| (0.333, −0.167, 0.25) | −0.7376 | −0.2208 | −0.0153 | 1.9289 | 2.5716 | 3.1861 |
| (0.333, 0.5, −0.25) | −0.7347 | −0.2185 | −0.0159 | 1.9291 | 2.5704 | 3.1864 |
| (0.333, 0, −0.25) | −0.7393 | −0.2197 | −0.0162 | 1.9290 | 2.5719 | 3.1859 |
| (0.333, 0.333, −0.25) | −0.7357 | −0.2181 | −0.0171 | 1.9292 | 2.5705 | 3.1856 |
| (0.333, 0.167, −0.25) | −0.7380 | −0.2186 | −0.0172 | 1.9291 | 2.5712 | 3.1853 |
| (0.333, 0.333, 0.5) | −0.7383 | −0.2200 | −0.0254 | 1.9265 | 2.5701 | 3.1855 |
| (0.333, 0.5, 0.5) | −0.7375 | −0.2204 | −0.0250 | 1.9265 | 2.5700 | 3.1855 |
| (0.333, −0.333, 0.5) | −0.7386 | −0.2210 | −0.0241 | 1.9266 | 2.5707 | 3.1857 |
| (0.333, 0.167, 0.5) | −0.7404 | −0.2204 | −0.0247 | 1.9267 | 2.5709 | 3.1856 |
| (0.333, −0.167, 0.5) | −0.7408 | −0.2215 | −0.0236 | 1.9267 | 2.5714 | 3.1856 |
| (0.333, 0, 0.5) | −0.7415 | −0.2210 | −0.0238 | 1.9268 | 2.5715 | 3.1857 |

BoltzTraP2 returned 0.0055 eV for the valence band's top and 1.9019 eV for the conduction band's bottom. Their difference is a gap of 1.896 eV, against 0.689 eV in the run that relaxed the cell, which had rVV10 and other settings, and no Hubbard term. The gap is left as it is, with no hybrid's correction.

A series can swing between its points, so 40 further k-points beside the edges were calculated and kept out of the fit:

| k | V1 calculated | V1 fitted | C1 calculated | C1 fitted |
| --- | --- | --- | --- | --- |
| (−0.012, −0.007, 0.257) | −0.0569 | −0.0569 | 1.9042 | 1.9042 |
| (−0.009, 0.019, 0.211) | −0.0543 | −0.0544 | 1.9048 | 1.9048 |
| (0.032, −0.047, 0.226) | −0.0546 | −0.0547 | 1.9049 | 1.9049 |
| (0.059, 0.038, 0.148) | −0.0492 | −0.0492 | 1.9067 | 1.9066 |
| (−0.012, −0.007, −0.493) | −0.0651 | −0.0651 | 1.9020 | 1.9020 |
| (−0.009, 0.019, 0.461) | −0.0649 | −0.0649 | 1.9020 | 1.9020 |
| (0.032, −0.047, 0.476) | −0.0646 | −0.0645 | 1.9023 | 1.9024 |
| (0.059, 0.038, 0.398) | −0.0613 | −0.0613 | 1.9035 | 1.9035 |
| (−0.012, 0.159, −0.493) | −0.0652 | −0.0652 | 1.9021 | 1.9022 |
| (−0.009, 0.185, 0.461) | −0.0648 | −0.0648 | 1.9022 | 1.9022 |
| (0.032, 0.12, 0.476) | −0.0646 | −0.0645 | 1.9023 | 1.9023 |
| (0.059, 0.205, 0.398) | −0.0612 | −0.0611 | 1.9034 | 1.9035 |
| (−0.012, 0.326, −0.493) | −0.0653 | −0.0653 | 1.9024 | 1.9024 |
| (−0.009, 0.352, 0.461) | −0.0650 | −0.0650 | 1.9024 | 1.9024 |
| (0.032, 0.286, 0.476) | −0.0646 | −0.0646 | 1.9025 | 1.9025 |
| (0.059, 0.371, 0.398) | −0.0613 | −0.0612 | 1.9037 | 1.9038 |
| (−0.012, 0.493, −0.493) | −0.0654 | −0.0654 | 1.9024 | 1.9024 |
| (−0.009, −0.481, 0.461) | −0.0652 | −0.0652 | 1.9025 | 1.9025 |
| (0.032, 0.453, 0.476) | −0.0648 | −0.0647 | 1.9027 | 1.9027 |
| (0.059, −0.462, 0.398) | −0.0615 | −0.0614 | 1.9040 | 1.9040 |
| (0.488, −0.007, 0.007) | 0.0047 | 0.0047 | 1.9382 | 1.9383 |
| (0.491, 0.019, −0.039) | 0.0045 | 0.0045 | 1.9382 | 1.9382 |
| (−0.468, −0.047, −0.024) | 0.0042 | 0.0042 | 1.9380 | 1.9380 |
| (−0.441, 0.038, −0.102) | 0.0016 | 0.0016 | 1.9369 | 1.9369 |
| (0.488, 0.159, 0.007) | 0.0048 | 0.0048 | 1.9384 | 1.9384 |
| (0.491, 0.185, −0.039) | 0.0044 | 0.0044 | 1.9385 | 1.9385 |
| (−0.468, 0.12, −0.024) | 0.0042 | 0.0043 | 1.9381 | 1.9381 |
| (−0.441, 0.205, −0.102) | 0.0016 | 0.0016 | 1.9372 | 1.9372 |
| (0.488, 0.159, 0.257) | −0.0031 | −0.0031 | 1.9361 | 1.9360 |
| (0.491, 0.185, 0.211) | −0.0007 | −0.0007 | 1.9368 | 1.9367 |
| (−0.468, 0.12, 0.226) | −0.0019 | −0.0020 | 1.9363 | 1.9362 |
| (−0.441, 0.205, 0.148) | 0.0006 | 0.0006 | 1.9366 | 1.9366 |
| (0.488, 0.326, 0.007) | 0.0051 | 0.0051 | 1.9389 | 1.9389 |
| (0.491, 0.352, −0.039) | 0.0048 | 0.0048 | 1.9390 | 1.9390 |
| (−0.468, 0.286, −0.024) | 0.0046 | 0.0046 | 1.9385 | 1.9385 |
| (−0.441, 0.371, −0.102) | 0.0019 | 0.0019 | 1.9375 | 1.9375 |
| (0.488, 0.493, 0.007) | 0.0054 | 0.0054 | 1.9392 | 1.9392 |
| (0.491, −0.481, −0.039) | 0.0051 | 0.0052 | 1.9391 | 1.9391 |
| (−0.468, 0.453, −0.024) | 0.0048 | 0.0049 | 1.9389 | 1.9388 |
| (−0.441, −0.462, −0.102) | 0.0022 | 0.0022 | 1.9377 | 1.9376 |

Over all the bands, weighted by how near each level is to its edge, the root mean square miss is 0.1 meV. The series doesn't overshoot the calculated edges.

#### Valleys and band edges

A valley is a minimum of a band's distance from the gap. Minima with a barrier of under 15 meV between them count as one valley, which is placed at a point of symmetry if it holds one, and its depth is that of its lowest point. These lie within 0.3 eV of their edge. Copies are those that symmetry makes, less any that are joined in that way, and more copies or bands hold more carriers at the same energy. Each band here holds one electron to a cell, since the two spins are counted apart.

| Carriers | k | Depth (eV) | Copies | Bands |
| --- | --- | --- | --- | --- |
| holes | (0.5, 0.5, 0) | 0.000 | 1 | 1 |
| holes | (0.5, 0.5, 0) | 0.223 | 1 | 1 |
| electrons | (0, 0, 0.5) | 0.000 | 1 | 1 |

The highest valence band is 0.07 eV wide among the calculated points, and the lowest conduction band 0.04 eV.

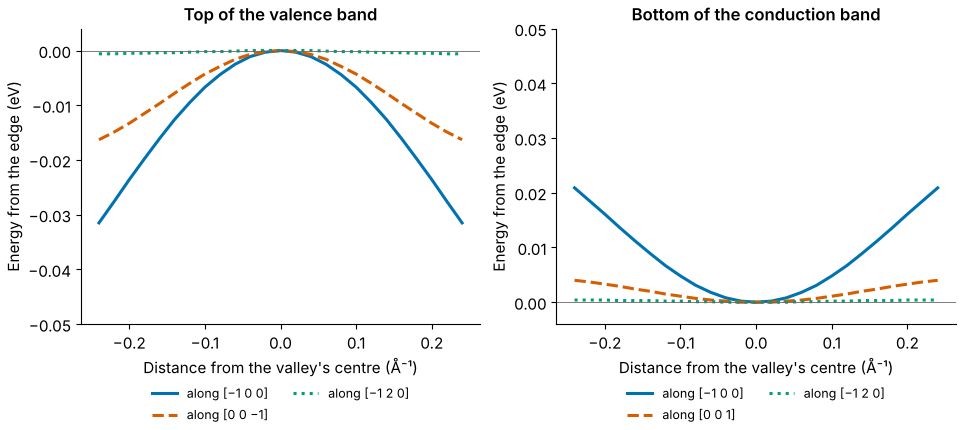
The interpolated bands of ordering F2-1 of Zr2Ti2Mn3Fe2Sn3F44 (F2) near each edge, in r²SCAN+U, along the three principal axes of that side's conductivity. Thick lines are the band at the edge, and thin ones any of the next three that come into view. The two panels have their own scales.

The band at the holes' edge, in eV from that edge, through k = (0.5, 0.5, 0):

| Distance (Å⁻¹) | Along [−1 0 0] | Along [0 0 −1] | Along [−1 2 0] |
| --- | --- | --- | --- |
| −0.24 | −0.0315 | −0.0163 | −0.0006 |
| −0.22 | −0.0276 | −0.0149 | −0.0006 |
| −0.20 | −0.0236 | −0.0133 | −0.0005 |
| −0.18 | −0.0198 | −0.0115 | −0.0005 |
| −0.16 | −0.0161 | −0.0097 | −0.0004 |
| −0.14 | −0.0126 | −0.0078 | −0.0004 |
| −0.12 | −0.0095 | −0.0060 | −0.0003 |
| −0.10 | −0.0067 | −0.0043 | −0.0002 |
| −0.08 | −0.0044 | −0.0029 | −0.0002 |
| −0.06 | −0.0025 | −0.0016 | −0.0001 |
| −0.04 | −0.0011 | −0.0007 | 0.0000 |
| −0.02 | −0.0003 | −0.0002 | 0.0000 |
| 0.00 | 0.0000 | 0.0000 | 0.0000 |
| 0.02 | −0.0003 | −0.0002 | 0.0000 |
| 0.04 | −0.0011 | −0.0007 | 0.0000 |
| 0.06 | −0.0025 | −0.0016 | −0.0001 |
| 0.08 | −0.0044 | −0.0029 | −0.0002 |
| 0.10 | −0.0067 | −0.0043 | −0.0002 |
| 0.12 | −0.0095 | −0.0060 | −0.0003 |
| 0.14 | −0.0126 | −0.0078 | −0.0004 |
| 0.16 | −0.0161 | −0.0097 | −0.0004 |
| 0.18 | −0.0198 | −0.0115 | −0.0005 |
| 0.20 | −0.0236 | −0.0133 | −0.0005 |
| 0.22 | −0.0276 | −0.0149 | −0.0006 |
| 0.24 | −0.0315 | −0.0163 | −0.0006 |

Its rise is its mean move away from the gap at ±0.04 Å⁻¹, and a parabola has m/mₑ = 3.81 eV Å² × k² over that rise. These masses are the fitted series' at this one point, and the next section's average over all the warm carriers.

| Along | Rise (meV) | Mass (mₑ) |
| --- | --- | --- |
| [−1 0 0] | 1.10 | 5.5 |
| [0 0 −1] | 0.70 | 8.7 |
| [−1 2 0] | 0.00 | flat |

The band at the electrons' edge, in eV from that edge, through k = (0, 0, 0.5):

| Distance (Å⁻¹) | Along [−1 0 0] | Along [0 0 1] | Along [−1 2 0] |
| --- | --- | --- | --- |
| −0.24 | 0.0209 | 0.0040 | 0.0004 |
| −0.22 | 0.0185 | 0.0037 | 0.0004 |
| −0.20 | 0.0161 | 0.0033 | 0.0004 |
| −0.18 | 0.0136 | 0.0029 | 0.0003 |
| −0.16 | 0.0112 | 0.0024 | 0.0003 |
| −0.14 | 0.0089 | 0.0020 | 0.0003 |
| −0.12 | 0.0067 | 0.0015 | 0.0002 |
| −0.10 | 0.0048 | 0.0011 | 0.0002 |
| −0.08 | 0.0031 | 0.0007 | 0.0001 |
| −0.06 | 0.0018 | 0.0004 | 0.0001 |
| −0.04 | 0.0008 | 0.0002 | 0.0000 |
| −0.02 | 0.0002 | 0.0000 | 0.0000 |
| 0.00 | 0.0000 | 0.0000 | 0.0000 |
| 0.02 | 0.0002 | 0.0000 | 0.0000 |
| 0.04 | 0.0008 | 0.0002 | 0.0000 |
| 0.06 | 0.0018 | 0.0004 | 0.0001 |
| 0.08 | 0.0031 | 0.0007 | 0.0001 |
| 0.10 | 0.0048 | 0.0011 | 0.0002 |
| 0.12 | 0.0067 | 0.0015 | 0.0002 |
| 0.14 | 0.0089 | 0.0020 | 0.0003 |
| 0.16 | 0.0112 | 0.0024 | 0.0003 |
| 0.18 | 0.0136 | 0.0029 | 0.0003 |
| 0.20 | 0.0161 | 0.0033 | 0.0004 |
| 0.22 | 0.0185 | 0.0037 | 0.0004 |
| 0.24 | 0.0209 | 0.0040 | 0.0004 |

Its rises and masses are found in the same way.

| Along | Rise (meV) | Mass (mₑ) |
| --- | --- | --- |
| [−1 0 0] | 0.80 | 7.6 |
| [0 0 1] | 0.20 | flat |
| [−1 2 0] | 0.00 | flat |

#### Effective masses

The mass that counts for conduction averages over every valley and band that the carriers occupy. With one time τ between collisions, σ = ne²τ/m, so the calculated σ/τ and n give the tensor 1/m without any knowledge of τ.

For holes at 300 K, BoltzTraP2 returned these densities and conductivities, with σ/τ in 10¹⁶ S/(m s):

| Fermi level into the band (eV) | Holes per cm³ | xx | xy | xz | yy | yz | zz |
| --- | --- | --- | --- | --- | --- | --- | --- |
| −0.270 | 1.41×10¹⁶ | 0.0035 | 0.0000 | 0.0000 | 0.0000 | 0.0000 | 0.0008 |
| −0.250 | 3.05×10¹⁶ | 0.0075 | 0.0000 | 0.0000 | 0.0000 | 0.0000 | 0.0017 |
| −0.230 | 6.61×10¹⁶ | 0.0163 | 0.0000 | 0.0001 | 0.0000 | 0.0001 | 0.0036 |
| −0.210 | 1.43×10¹⁷ | 0.0354 | 0.0000 | 0.0002 | 0.0001 | 0.0001 | 0.0079 |
| −0.190 | 3.11×10¹⁷ | 0.0767 | −0.0001 | 0.0003 | 0.0001 | 0.0003 | 0.0170 |
| −0.170 | 6.73×10¹⁷ | 0.1662 | −0.0001 | 0.0007 | 0.0003 | 0.0006 | 0.0369 |
| −0.150 | 1.46×10¹⁸ | 0.3598 | −0.0003 | 0.0016 | 0.0006 | 0.0014 | 0.0798 |
| −0.130 | 3.15×10¹⁸ | 0.7779 | −0.0007 | 0.0034 | 0.0013 | 0.0030 | 0.1723 |
| −0.110 | 6.81×10¹⁸ | 1.6762 | −0.0014 | 0.0073 | 0.0027 | 0.0065 | 0.3708 |
| −0.090 | 1.46×10¹⁹ | 3.5873 | −0.0030 | 0.0154 | 0.0059 | 0.0139 | 0.7911 |
| −0.070 | 3.12×10¹⁹ | 7.5675 | −0.0064 | 0.0316 | 0.0123 | 0.0291 | 1.6582 |
| −0.050 | 6.51×10¹⁹ | 15.4972 | −0.0133 | 0.0610 | 0.0250 | 0.0588 | 3.3522 |

Between those rows, the 1.0×10¹⁷ holes per cm³ of a net doping of 10¹⁷ have this σ/τ, in the same unit:

```
    0.024700    -0.000021     0.000109
   -0.000021     0.000041     0.000096
    0.000109     0.000096     0.005478
```

Dividing by ne²/mₑ = 0.2818, also in that unit, gives 1/m in 1/mₑ:

```
    0.08765    -0.00007     0.00039
   -0.00007     0.00014     0.00034
    0.00039     0.00034     0.01944
```

Its principal masses are 11 along [1 0 0], over 30 along [0 0 1] and over 30 along [−1 2 0]. The conductivity mass of grains side by side is their harmonic mean, 28.0 mₑ. The Fermi level lies 0.219 eV from the edge, inside the gap, where one parabolic band of free electrons would hold 5.19×10¹⁵ per cm³. The density-of-states mass is therefore (1.00×10¹⁷/5.19×10¹⁵)^(2/3) = 7.19 mₑ.

With four different tenths of the k-points left out of the fit, though never the two at the edges, the conductivity mass is 27.98, 27.98, 27.97 and 27.98. Its largest change, 0.0089 mₑ, is taken as the error from the sampling.

For electrons at 300 K, BoltzTraP2 returned these densities and conductivities, with σ/τ in 10¹⁶ S/(m s):

| Fermi level into the band (eV) | Electrons per cm³ | xx | xy | xz | yy | yz | zz |
| --- | --- | --- | --- | --- | --- | --- | --- |
| −0.286 | 1.15×10¹⁶ | 0.0012 | 0.0000 | 0.0000 | 0.0000 | 0.0000 | 0.0000 |
| −0.266 | 2.50×10¹⁶ | 0.0026 | 0.0000 | 0.0000 | 0.0000 | 0.0000 | 0.0001 |
| −0.246 | 5.42×10¹⁶ | 0.0056 | 0.0000 | 0.0000 | 0.0000 | 0.0000 | 0.0002 |
| −0.226 | 1.17×10¹⁷ | 0.0121 | 0.0000 | 0.0000 | 0.0000 | 0.0000 | 0.0005 |
| −0.206 | 2.55×10¹⁷ | 0.0262 | 0.0000 | 0.0000 | 0.0000 | 0.0000 | 0.0010 |
| −0.186 | 5.52×10¹⁷ | 0.0567 | −0.0001 | 0.0000 | 0.0000 | 0.0000 | 0.0022 |
| −0.166 | 1.20×10¹⁸ | 0.1227 | −0.0002 | 0.0000 | 0.0001 | 0.0000 | 0.0047 |
| −0.146 | 2.59×10¹⁸ | 0.2655 | −0.0003 | 0.0001 | 0.0002 | 0.0001 | 0.0101 |
| −0.126 | 5.59×10¹⁸ | 0.5729 | −0.0007 | 0.0002 | 0.0003 | 0.0002 | 0.0218 |
| −0.106 | 1.21×10¹⁹ | 1.2297 | −0.0015 | 0.0004 | 0.0007 | 0.0005 | 0.0467 |
| −0.086 | 2.58×10¹⁹ | 2.6098 | −0.0032 | 0.0008 | 0.0015 | 0.0010 | 0.0988 |
| −0.066 | 5.46×10¹⁹ | 5.4093 | −0.0067 | 0.0015 | 0.0032 | 0.0020 | 0.2037 |

Between those rows, the 1.0×10¹⁷ electrons per cm³ of a net doping of 10¹⁷ have this σ/τ, in the same unit:

```
    0.010278    -0.000013     0.000003
   -0.000013     0.000006     0.000004
    0.000003     0.000004     0.000391
```

Dividing by ne²/mₑ = 0.2818, also in that unit, gives 1/m in 1/mₑ:

```
    0.03647    -0.00005     0.00001
   -0.00005     0.00002     0.00001
    0.00001     0.00001     0.00139
```

Its principal masses are 27 along [1 0 0], over 30 along [0 0 1] and over 30 along [−1 2 0]. The conductivity mass of grains side by side is their harmonic mean, 79.2 mₑ, which says only that the band is flat and its carriers are localised. The Fermi level lies 0.231 eV from the edge, inside the gap, where one parabolic band of free electrons would hold 3.36×10¹⁵ per cm³. The density-of-states mass is therefore (1.00×10¹⁷/3.36×10¹⁵)^(2/3) = 9.61 mₑ.

With four different tenths of the k-points left out of the fit, though never the two at the edges, the conductivity mass is 79.24, 79.25, 79.25 and 79.19. Its largest change, 0.056 mₑ, is taken as the error from the sampling. BoltzTraP2's four fits and sums, for both carriers, took 13 s on 4 CPUs (AMD EPYC).

Hotter carriers reach further from the edge, where a band is no longer a parabola and other valleys begin:

| Carriers | T (K) | Lightest | Middle | Heaviest | Conductivity mass | Density-of-states mass |
| --- | --- | --- | --- | --- | --- | --- |
| holes | 300 | 11.4 | over 30 | over 30 | 28.0 | 7.19 |
| holes | 600 | 21.1 | over 30 | over 30 | over 30 | 4.99 |
| holes | 900 | over 30 | over 30 | over 30 | over 30 | 3.91 |
| electrons | 300 | 27.4 | over 30 | over 30 | over 30 | 9.61 |
| electrons | 600 | over 30 | over 30 | over 30 | over 30 | 5.84 |
| electrons | 900 | over 30 | over 30 | over 30 | over 30 | 4.19 |

#### The undoped crystal

A band holds carriers as N = 2(m kT/2πħ²)^(3/2) levels at its edge would, with m the density-of-states mass above. Heat then excites nᵢ = √(N_c N_v) exp(−E_g/2kT) of each kind. The gap is 1.896 eV, as these bands have it, and is kept at its value for atoms at rest.

| T (K) | N_c (per cm³) | N_v (per cm³) | E_g/2kT | nᵢ (per cm³) | Fermi level above the valence top (eV) |
| --- | --- | --- | --- | --- | --- |
| 300 | 7.48×10²⁰ | 4.83×10²⁰ | 36.68 | 70700 | 0.943 |
| 600 | 1.00×10²¹ | 7.91×10²⁰ | 18.34 | 9.66×10¹² | 0.942 |
| 900 | 1.12×10²¹ | 1.01×10²¹ | 12.23 | 5.20×10¹⁵ | 0.944 |

### Ordering F2-70

#### The bands

The cell, in Å, is the one relaxed in r²SCAN+rVV10, with 56 atoms. Tensors below are in its Cartesian frame, directions in square brackets are the nearest short multiples of its vectors, within 8°, and k-points are fractions of its reciprocal vectors.

```
    7.6299    -0.0003     0.0009
    3.6466     9.1595     0.0015
    0.0072     0.1008    10.0970
```

The density was found in r²SCAN+U without spin–orbit coupling, in VASP, with plane waves to 500 eV on a 4×3×3 mesh. rVV10, which serves the forces, is left out. U − J is 4 eV on Mn d, as fixed by matching half of HSE06's gap in this compound; 4 eV on Fe d, as fixed by matching half of HSE06's gap in this compound. The moments were started parallel, which needn't be the lowest order, and the cell ended with 21.0 μB. That state is kept at every temperature. That parts the two spins' edges by 940 meV for holes and over 1.2 eV for electrons. Once heat disorders the moments both spins would count alike, which can double a band's effective density of states and add up to (k/e) ln 2 to the size of its Seebeck coefficient.

VASP printed these iterations, with the energy, its change and the residuals:

```
       N       E                     dE             d eps       ncg     rms          rms(c)
DAV:   1     0.112093204557E+05    0.11209E+05   -0.20098E+05 41205   0.605E+03
DAV:   2     0.306124691519E+04   -0.81481E+04   -0.73764E+04 41970   0.165E+03
DAV:   3     0.698258293350E+02   -0.29914E+04   -0.27648E+04 44205   0.789E+02
DAV:   4    -0.631511710585E+03   -0.70134E+03   -0.67140E+03 44565   0.445E+02
DAV:   5    -0.760112464093E+03   -0.12860E+03   -0.12605E+03 45540   0.286E+02
DAV:   6    -0.787908877689E+03   -0.27796E+02   -0.27322E+02 45600   0.127E+02    0.730E+01
DAV:   7    -0.555777450812E+03    0.23213E+03   -0.26373E+02 43725   0.136E+02    0.565E+01
DAV:   8    -0.539738764985E+03    0.16039E+02   -0.16937E+02 45180   0.111E+02    0.454E+01
DAV:   9    -0.528549809500E+03    0.11189E+02   -0.46728E+01 45255   0.752E+01    0.296E+01
DAV:  10    -0.531939620206E+03   -0.33898E+01   -0.14271E+01 45600   0.359E+01    0.237E+01
DAV:  11    -0.532964372154E+03   -0.10248E+01   -0.70497E+00 44190   0.373E+01    0.141E+01
DAV:  12    -0.533387885683E+03   -0.42351E+00   -0.36695E+00 45180   0.197E+01    0.563E+00
DAV:  13    -0.533525977617E+03   -0.13809E+00   -0.85981E-01 45600   0.838E+00    0.256E+00
DAV:  14    -0.533504272155E+03    0.21705E-01   -0.17961E-01 45405   0.478E+00    0.130E+00
DAV:  15    -0.533502019708E+03    0.22524E-02   -0.74625E-02 44775   0.279E+00    0.957E-01
DAV:  16    -0.533499177131E+03    0.28426E-02   -0.22304E-02 45600   0.194E+00    0.345E-01
DAV:  17    -0.533498835867E+03    0.34126E-03   -0.10927E-02 45570   0.980E-01    0.220E-01
DAV:  18    -0.533498720767E+03    0.11510E-03   -0.23571E-03 39975   0.663E-01    0.105E-01
DAV:  19    -0.533498614807E+03    0.10596E-03   -0.15066E-03 35670   0.453E-01    0.702E-02
DAV:  20    -0.533498631340E+03   -0.16533E-04   -0.59487E-04 26730   0.287E-01    0.460E-02
DAV:  21    -0.533498487230E+03    0.14411E-03   -0.13553E-04 19200   0.226E-01    0.225E-02
DAV:  22    -0.533498467164E+03    0.20066E-04   -0.18796E-04 20130   0.172E-01    0.158E-02
DAV:  23    -0.533498474491E+03   -0.73277E-05   -0.13300E-04 18600   0.140E-01    0.126E-02
DAV:  24    -0.533498489029E+03   -0.14538E-04   -0.94717E-05 17490   0.123E-01    0.654E-03
DAV:  25    -0.533498498938E+03   -0.99091E-05   -0.85469E-05 17385   0.109E-01
   1 F= -.53349850E+03 E0= -.53349850E+03  d E =-.228544E-37  mag=    21.0000
```

Transport needs the bands' slopes within a few kT of each edge, which a uniform mesh smooths over where a valley is narrow. So the levels were found on a 6×4×4 mesh. No band bends sharply enough near an edge to need a finer spacing there. The mesh has 52 distinct k-points. 16 valence and 2 conduction levels come within 1.2 eV of the edges, and BoltzTraP2 fitted each by a Fourier series that reaches 79 Å in real space. The density, the levels and the fit took 22677 s on 60 CPUs (Intel Xeon).

These are the levels in eV that VASP returned at those k-points, beginning with the nearest to either edge. V1 is the highest valence level and C1 the lowest conduction level.

| k | V3 | V2 | V1 | C1 | C2 |
| --- | --- | --- | --- | --- | --- |
| (0, 0.5, 0.5) | −0.6917 | −0.1371 | −0.0754 | 1.9032 | 2.6364 |
| (0, 0, 0.5) | −0.6978 | −0.1334 | −0.0767 | 1.9033 | 2.6376 |
| (0, 0.25, 0.5) | −0.6946 | −0.1353 | −0.0760 | 1.9033 | 2.6371 |
| (0.5, 0.5, 0) | −0.6711 | −0.0912 | −0.0314 | 1.9998 | 2.6817 |
| (0.5, 0.25, −0.25) | −0.6801 | −0.0998 | −0.0320 | 1.9974 | 2.6818 |
| (0.5, 0.25, 0) | −0.6740 | −0.0911 | −0.0335 | 2.0003 | 2.6820 |
| (0, 0.25, 0.25) | −0.6836 | −0.1388 | −0.0666 | 1.9077 | 2.6365 |
| (0.5, 0, 0) | −0.6769 | −0.0908 | −0.0357 | 2.0007 | 2.6822 |
| (0.5, 0.5, 0.25) | −0.6780 | −0.0938 | −0.0357 | 1.9967 | 2.6814 |
| (0, 0, 0.25) | −0.6851 | −0.1375 | −0.0682 | 1.9079 | 2.6370 |
| (0, 0.5, 0.25) | −0.6805 | −0.1368 | −0.0706 | 1.9079 | 2.6361 |
| (0, 0.25, −0.25) | −0.6819 | −0.1352 | −0.0723 | 1.9081 | 2.6366 |
| (0.5, 0, 0.25) | −0.6827 | −0.0950 | −0.0372 | 1.9978 | 2.6820 |
| (0.5, 0, 0.5) | −0.6900 | −0.1002 | −0.0379 | 1.9949 | 2.6817 |
| (0.5, 0.25, 0.5) | −0.6884 | −0.0986 | −0.0386 | 1.9942 | 2.6814 |
| (0.5, 0.5, 0.5) | −0.6866 | −0.0971 | −0.0393 | 1.9936 | 2.6812 |
| (0, 0, 0) | −0.6752 | −0.1407 | −0.0607 | 1.9124 | 2.6363 |
| (0, 0.25, 0) | −0.6733 | −0.1388 | −0.0633 | 1.9124 | 2.6360 |
| (0, 0.5, 0) | −0.6714 | −0.1367 | −0.0659 | 1.9125 | 2.6359 |
| (0.333, 0.5, 0) | −0.6712 | −0.1018 | −0.0404 | 1.9780 | 2.6687 |
| (0.333, −0.25, 0) | −0.6741 | −0.1039 | −0.0406 | 1.9786 | 2.6688 |
| (0.333, 0.25, 0) | −0.6735 | −0.0996 | −0.0418 | 1.9784 | 2.6687 |
| (0.5, 0.25, 0.25) | −0.6805 | −0.0880 | −0.0418 | 1.9972 | 2.6816 |
| (0.333, 0, 0) | −0.6764 | −0.1017 | −0.0420 | 1.9790 | 2.6688 |
| (0.333, 0.25, −0.25) | −0.6809 | −0.1061 | −0.0423 | 1.9750 | 2.6689 |
| (0.333, −0.25, 0.25) | −0.6800 | −0.1084 | −0.0427 | 1.9754 | 2.6687 |
| (0.333, 0, 0.25) | −0.6822 | −0.1063 | −0.0434 | 1.9756 | 2.6686 |
| (0.333, 0.5, −0.25) | −0.6786 | −0.1045 | −0.0440 | 1.9746 | 2.6688 |
| (0.333, 0.5, 0.25) | −0.6784 | −0.1026 | −0.0455 | 1.9744 | 2.6684 |
| (0.333, 0.25, 0.5) | −0.6899 | −0.1078 | −0.0460 | 1.9713 | 2.6686 |
| (0.333, 0.25, 0.25) | −0.6803 | −0.1001 | −0.0463 | 1.9748 | 2.6684 |
| (0.333, 0, −0.25) | −0.6840 | −0.1008 | −0.0475 | 1.9756 | 2.6690 |
| (0.333, 0, 0.5) | −0.6917 | −0.1067 | −0.0481 | 1.9721 | 2.6688 |
| (0.333, 0.5, 0.5) | −0.6877 | −0.1060 | −0.0488 | 1.9711 | 2.6686 |
| (0.333, −0.25, −0.25) | −0.6819 | −0.0989 | −0.0497 | 1.9752 | 2.6688 |
| (0.333, −0.25, 0.5) | −0.6896 | −0.1047 | −0.0510 | 1.9718 | 2.6686 |
| (0.167, 0.25, 0.5) | −0.6930 | −0.1265 | −0.0648 | 1.9257 | 2.6468 |
| (0.167, 0.5, 0.5) | −0.6903 | −0.1259 | −0.0669 | 1.9258 | 2.6463 |
| (0.167, 0, 0.5) | −0.6955 | −0.1230 | −0.0675 | 1.9263 | 2.6470 |
| (0.167, −0.25, 0.5) | −0.6926 | −0.1223 | −0.0698 | 1.9263 | 2.6463 |
| (0.167, 0, 0) | −0.6756 | −0.1265 | −0.0545 | 1.9348 | 2.6460 |
| (0.167, −0.25, 0) | −0.6738 | −0.1270 | −0.0555 | 1.9348 | 2.6458 |
| (0.167, 0.25, 0) | −0.6732 | −0.1241 | −0.0566 | 1.9343 | 2.6460 |
| (0.167, 0.25, 0.25) | −0.6821 | −0.1260 | −0.0590 | 1.9298 | 2.6461 |
| (0.167, 0.5, 0) | −0.6713 | −0.1245 | −0.0577 | 1.9344 | 2.6458 |
| (0.167, 0.5, 0.25) | −0.6796 | −0.1241 | −0.0631 | 1.9300 | 2.6459 |
| (0.167, 0.25, −0.25) | −0.6818 | −0.1240 | −0.0626 | 1.9302 | 2.6467 |
| (0.167, 0.5, −0.25) | −0.6798 | −0.1259 | −0.0615 | 1.9302 | 2.6462 |
| (0.167, 0, −0.25) | −0.6854 | −0.1221 | −0.0630 | 1.9305 | 2.6467 |
| (0.167, −0.25, −0.25) | −0.6834 | −0.1239 | −0.0618 | 1.9305 | 2.6462 |
| (0.167, 0, 0.25) | −0.6834 | −0.1274 | −0.0589 | 1.9306 | 2.6463 |
| (0.167, −0.25, 0.25) | −0.6809 | −0.1256 | −0.0628 | 1.9307 | 2.6460 |

BoltzTraP2 returned −0.0311 eV for the valence band's top and 1.9032 eV for the conduction band's bottom. Their difference is a gap of 1.934 eV, against 0.700 eV in the run that relaxed the cell, which had rVV10 and other settings, and no Hubbard term. The gap is left as it is, with no hybrid's correction.

A series can swing between its points, so 40 further k-points beside the edges were calculated and kept out of the fit:

| k | V1 calculated | V1 fitted | C1 calculated | C1 fitted |
| --- | --- | --- | --- | --- |
| (−0.007, 0.007, 0.232) | −0.0673 | −0.0673 | 1.9084 | 1.9084 |
| (0.019, −0.039, 0.237) | −0.0679 | −0.0679 | 1.9086 | 1.9087 |
| (−0.047, −0.024, 0.298) | −0.0710 | −0.0708 | 1.9085 | 1.9085 |
| (0.038, −0.102, 0.338) | −0.0734 | −0.0732 | 1.9069 | 1.9070 |
| (−0.007, 0.007, 0.482) | −0.0766 | −0.0766 | 1.9034 | 1.9034 |
| (0.019, −0.039, 0.487) | −0.0765 | −0.0766 | 1.9037 | 1.9037 |
| (−0.047, −0.024, −0.452) | −0.0749 | −0.0751 | 1.9055 | 1.9055 |
| (0.038, −0.102, −0.412) | −0.0744 | −0.0744 | 1.9053 | 1.9053 |
| (−0.007, 0.257, 0.232) | −0.0660 | −0.0660 | 1.9083 | 1.9083 |
| (0.019, 0.211, 0.237) | −0.0656 | −0.0657 | 1.9084 | 1.9083 |
| (−0.047, 0.226, 0.298) | −0.0685 | −0.0687 | 1.9085 | 1.9085 |
| (0.038, 0.148, 0.338) | −0.0695 | −0.0698 | 1.9066 | 1.9066 |
| (−0.007, 0.257, 0.482) | −0.0757 | −0.0758 | 1.9033 | 1.9034 |
| (0.019, 0.211, 0.487) | −0.0754 | −0.0754 | 1.9036 | 1.9036 |
| (−0.047, 0.226, −0.452) | −0.0766 | −0.0764 | 1.9057 | 1.9057 |
| (0.038, 0.148, −0.412) | −0.0758 | −0.0753 | 1.9052 | 1.9053 |
| (−0.007, −0.493, 0.482) | −0.0754 | −0.0754 | 1.9033 | 1.9033 |
| (0.019, 0.461, 0.487) | −0.0752 | −0.0752 | 1.9035 | 1.9035 |
| (−0.047, 0.476, −0.452) | −0.0748 | −0.0748 | 1.9054 | 1.9054 |
| (0.038, 0.398, −0.412) | −0.0748 | −0.0747 | 1.9052 | 1.9053 |
| (0.493, 0.007, −0.018) | −0.0357 | −0.0357 | 2.0007 | 2.0006 |
| (−0.481, −0.039, −0.013) | −0.0358 | −0.0358 | 2.0004 | 2.0004 |
| (0.453, −0.024, 0.048) | −0.0359 | −0.0359 | 1.9988 | 1.9987 |
| (−0.462, −0.102, 0.088) | −0.0348 | −0.0348 | 1.9990 | 1.9990 |
| (0.493, 0.257, −0.018) | −0.0329 | −0.0330 | 2.0002 | 2.0002 |
| (−0.481, 0.211, −0.013) | −0.0337 | −0.0337 | 2.0001 | 2.0001 |
| (0.453, 0.226, 0.048) | −0.0361 | −0.0359 | 1.9983 | 1.9983 |
| (−0.462, 0.148, 0.088) | −0.0377 | −0.0375 | 1.9989 | 1.9988 |
| (0.493, 0.257, −0.268) | −0.0323 | −0.0323 | 1.9969 | 1.9970 |
| (−0.481, 0.211, −0.263) | −0.0327 | −0.0327 | 1.9970 | 1.9970 |
| (0.453, 0.226, −0.202) | −0.0327 | −0.0327 | 1.9964 | 1.9964 |
| (−0.462, 0.148, −0.162) | −0.0331 | −0.0332 | 1.9981 | 1.9980 |
| (0.493, −0.493, −0.018) | −0.0315 | −0.0315 | 1.9997 | 1.9997 |
| (−0.481, 0.461, −0.013) | −0.0315 | −0.0316 | 1.9995 | 1.9995 |
| (0.453, 0.476, 0.048) | −0.0326 | −0.0327 | 1.9978 | 1.9977 |
| (−0.462, 0.398, 0.088) | −0.0343 | −0.0344 | 1.9982 | 1.9982 |
| (0.493, −0.493, 0.232) | −0.0351 | −0.0351 | 1.9970 | 1.9970 |
| (−0.481, 0.461, 0.237) | −0.0366 | −0.0366 | 1.9967 | 1.9967 |
| (0.453, 0.476, 0.298) | −0.0385 | −0.0383 | 1.9938 | 1.9938 |
| (−0.462, 0.398, 0.338) | −0.0410 | −0.0406 | 1.9939 | 1.9939 |

Over all the bands, weighted by how near each level is to its edge, the root mean square miss is 0.1 meV. The series doesn't overshoot the calculated edges.

#### Valleys and band edges

A valley is a minimum of a band's distance from the gap. Minima with a barrier of under 15 meV between them count as one valley, which is placed at a point of symmetry if it holds one, and its depth is that of its lowest point. These lie within 0.3 eV of their edge. Copies are those that symmetry makes, less any that are joined in that way, and more copies or bands hold more carriers at the same energy. Each band here holds one electron to a cell, since the two spins are counted apart.

| Carriers | k | Depth (eV) | Copies | Bands |
| --- | --- | --- | --- | --- |
| holes | (0.5, 0.5, 0) | 0.000 | 1 | 1 |
| holes | (0.5, 0, 0) | 0.056 | 1 | 1 |
| electrons | (0, 0.5, 0.5) | 0.000 | 1 | 1 |

The highest valence band is 0.05 eV wide among the calculated points, and the lowest conduction band 0.10 eV.

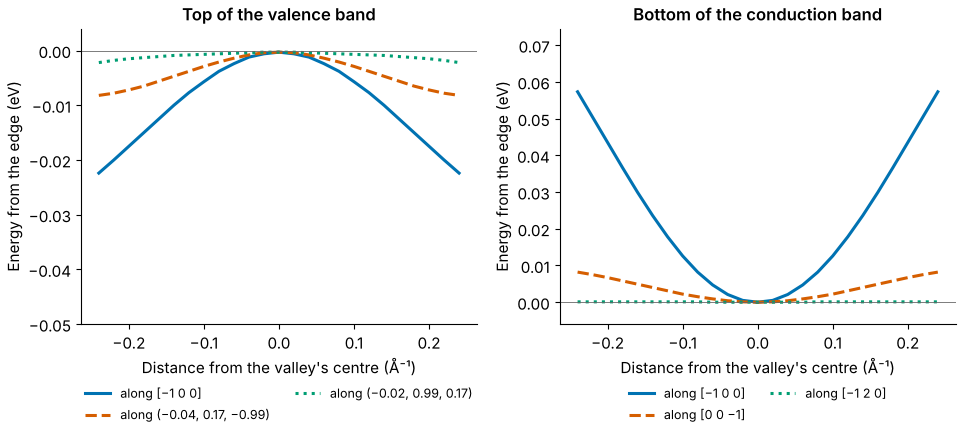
The interpolated bands of ordering F2-70 of Zr2Ti2Mn3Fe2Sn3F44 (F2) near each edge, in r²SCAN+U, along the three principal axes of that side's conductivity. Thick lines are the band at the edge, and thin ones any of the next three that come into view. The two panels have their own scales.

The band at the holes' edge, in eV from that edge, through k = (0.5, 0.5, 0):

| Distance (Å⁻¹) | Along [−1 0 0] | Along (−0.04, 0.17, −0.99) | Along (−0.02, 0.99, 0.17) |
| --- | --- | --- | --- |
| −0.24 | −0.0224 | −0.0082 | −0.0022 |
| −0.22 | −0.0200 | −0.0078 | −0.0018 |
| −0.20 | −0.0175 | −0.0072 | −0.0015 |
| −0.18 | −0.0150 | −0.0065 | −0.0013 |
| −0.16 | −0.0125 | −0.0056 | −0.0011 |
| −0.14 | −0.0100 | −0.0047 | −0.0009 |
| −0.12 | −0.0077 | −0.0038 | −0.0008 |
| −0.10 | −0.0057 | −0.0029 | −0.0007 |
| −0.08 | −0.0038 | −0.0021 | −0.0006 |
| −0.06 | −0.0024 | −0.0014 | −0.0005 |
| −0.04 | −0.0012 | −0.0008 | −0.0004 |
| −0.02 | −0.0006 | −0.0004 | −0.0003 |
| 0.00 | −0.0003 | −0.0003 | −0.0003 |
| 0.02 | −0.0006 | −0.0004 | −0.0003 |
| 0.04 | −0.0012 | −0.0008 | −0.0004 |
| 0.06 | −0.0024 | −0.0014 | −0.0005 |
| 0.08 | −0.0038 | −0.0021 | −0.0006 |
| 0.10 | −0.0057 | −0.0029 | −0.0007 |
| 0.12 | −0.0077 | −0.0038 | −0.0008 |
| 0.14 | −0.0100 | −0.0047 | −0.0009 |
| 0.16 | −0.0125 | −0.0056 | −0.0011 |
| 0.18 | −0.0150 | −0.0065 | −0.0013 |
| 0.20 | −0.0175 | −0.0072 | −0.0015 |
| 0.22 | −0.0200 | −0.0078 | −0.0018 |
| 0.24 | −0.0224 | −0.0082 | −0.0022 |

Its rise is its mean move away from the gap at ±0.04 Å⁻¹, and a parabola has m/mₑ = 3.81 eV Å² × k² over that rise. These masses are the fitted series' at this one point, and the next section's average over all the warm carriers.

| Along | Rise (meV) | Mass (mₑ) |
| --- | --- | --- |
| [−1 0 0] | 0.90 | 6.8 |
| (−0.04, 0.17, −0.99) | 0.50 | 12 |
| (−0.02, 0.99, 0.17) | 0.10 | flat |

The band at the electrons' edge, in eV from that edge, through k = (0, 0.5, 0.5):

| Distance (Å⁻¹) | Along [−1 0 0] | Along [0 0 −1] | Along [−1 2 0] |
| --- | --- | --- | --- |
| −0.24 | 0.0573 | 0.0082 | 0.0001 |
| −0.22 | 0.0504 | 0.0075 | 0.0001 |
| −0.20 | 0.0435 | 0.0067 | 0.0001 |
| −0.18 | 0.0366 | 0.0058 | 0.0001 |
| −0.16 | 0.0299 | 0.0049 | 0.0001 |
| −0.14 | 0.0236 | 0.0040 | 0.0001 |
| −0.12 | 0.0178 | 0.0031 | 0.0001 |
| −0.10 | 0.0126 | 0.0022 | 0.0001 |
| −0.08 | 0.0082 | 0.0015 | 0.0001 |
| −0.06 | 0.0047 | 0.0009 | 0.0000 |
| −0.04 | 0.0021 | 0.0004 | 0.0000 |
| −0.02 | 0.0005 | 0.0001 | 0.0000 |
| 0.00 | 0.0000 | 0.0000 | 0.0000 |
| 0.02 | 0.0005 | 0.0001 | 0.0000 |
| 0.04 | 0.0021 | 0.0004 | 0.0000 |
| 0.06 | 0.0047 | 0.0009 | 0.0000 |
| 0.08 | 0.0082 | 0.0015 | 0.0001 |
| 0.10 | 0.0126 | 0.0022 | 0.0001 |
| 0.12 | 0.0178 | 0.0031 | 0.0001 |
| 0.14 | 0.0236 | 0.0040 | 0.0001 |
| 0.16 | 0.0299 | 0.0049 | 0.0001 |
| 0.18 | 0.0366 | 0.0058 | 0.0001 |
| 0.20 | 0.0435 | 0.0067 | 0.0001 |
| 0.22 | 0.0504 | 0.0075 | 0.0001 |
| 0.24 | 0.0573 | 0.0082 | 0.0001 |

Its rises and masses are found in the same way.

| Along | Rise (meV) | Mass (mₑ) |
| --- | --- | --- |
| [−1 0 0] | 2.10 | 2.9 |
| [0 0 −1] | 0.40 | 15 |
| [−1 2 0] | 0.00 | flat |

#### Effective masses

The mass that counts for conduction averages over every valley and band that the carriers occupy. With one time τ between collisions, σ = ne²τ/m, so the calculated σ/τ and n give the tensor 1/m without any knowledge of τ.

For holes at 300 K, BoltzTraP2 returned these densities and conductivities, with σ/τ in 10¹⁶ S/(m s):

| Fermi level into the band (eV) | Holes per cm³ | xx | xy | xz | yy | yz | zz |
| --- | --- | --- | --- | --- | --- | --- | --- |
| −0.280 | 1.46×10¹⁶ | 0.0017 | 0.0000 | −0.0001 | 0.0001 | 0.0000 | 0.0002 |
| −0.260 | 3.17×10¹⁶ | 0.0038 | 0.0001 | −0.0001 | 0.0001 | −0.0001 | 0.0005 |
| −0.240 | 6.86×10¹⁶ | 0.0082 | 0.0002 | −0.0002 | 0.0003 | −0.0002 | 0.0012 |
| −0.220 | 1.49×10¹⁷ | 0.0178 | 0.0005 | −0.0005 | 0.0007 | −0.0003 | 0.0025 |
| −0.200 | 3.22×10¹⁷ | 0.0385 | 0.0010 | −0.0011 | 0.0014 | −0.0007 | 0.0055 |
| −0.180 | 6.98×10¹⁷ | 0.0835 | 0.0022 | −0.0025 | 0.0031 | −0.0016 | 0.0119 |
| −0.160 | 1.51×10¹⁸ | 0.1808 | 0.0049 | −0.0054 | 0.0067 | −0.0035 | 0.0257 |
| −0.140 | 3.28×10¹⁸ | 0.3910 | 0.0105 | −0.0116 | 0.0145 | −0.0075 | 0.0556 |
| −0.120 | 7.08×10¹⁸ | 0.8437 | 0.0227 | −0.0250 | 0.0312 | −0.0161 | 0.1198 |
| −0.100 | 1.53×10¹⁹ | 1.8106 | 0.0486 | −0.0536 | 0.0668 | −0.0344 | 0.2571 |
| −0.080 | 3.27×10¹⁹ | 3.8416 | 0.1026 | −0.1137 | 0.1410 | −0.0726 | 0.5449 |
| −0.060 | 6.89×10¹⁹ | 7.9599 | 0.2107 | −0.2356 | 0.2889 | −0.1483 | 1.1267 |

Between those rows, the 1.0×10¹⁷ holes per cm³ of a net doping of 10¹⁷ have this σ/τ, in the same unit:

```
    0.011957     0.000322    -0.000354
    0.000322     0.000443    -0.000229
   -0.000354    -0.000229     0.001699
```

Dividing by ne²/mₑ = 0.2818, also in that unit, gives 1/m in 1/mₑ:

```
    0.04243     0.00114    -0.00126
    0.00114     0.00157    -0.00081
   -0.00126    -0.00081     0.00603
```

Its principal masses are 24 along [1 0 0], over 30 along (0.04, −0.17, 0.99) and over 30 along (−0.02, 0.99, 0.17). The conductivity mass of grains side by side is their harmonic mean, 60.0 mₑ, which says only that the band is flat and its carriers are localised. The Fermi level lies 0.230 eV from the edge, inside the gap, where one parabolic band of free electrons would hold 3.40×10¹⁵ per cm³. The density-of-states mass is therefore (1.00×10¹⁷/3.40×10¹⁵)^(2/3) = 9.53 mₑ.

With four different tenths of the k-points left out of the fit, though never the two at the edges, the conductivity mass is 60.44, 60.93, 61.25 and 60.35. Its largest change, 1.3 mₑ, is taken as the error from the sampling.

For electrons at 300 K, BoltzTraP2 returned these densities and conductivities, with σ/τ in 10¹⁶ S/(m s):

| Fermi level into the band (eV) | Electrons per cm³ | xx | xy | xz | yy | yz | zz |
| --- | --- | --- | --- | --- | --- | --- | --- |
| −0.264 | 1.46×10¹⁶ | 0.0091 | 0.0000 | 0.0000 | 0.0000 | 0.0000 | 0.0002 |
| −0.244 | 3.15×10¹⁶ | 0.0198 | 0.0000 | 0.0000 | 0.0000 | 0.0000 | 0.0004 |
| −0.224 | 6.84×10¹⁶ | 0.0428 | 0.0000 | 0.0000 | 0.0000 | 0.0000 | 0.0009 |
| −0.204 | 1.48×10¹⁷ | 0.0928 | 0.0000 | 0.0000 | 0.0000 | 0.0000 | 0.0020 |
| −0.184 | 3.21×10¹⁷ | 0.2012 | 0.0000 | 0.0000 | 0.0000 | 0.0000 | 0.0044 |
| −0.164 | 6.96×10¹⁷ | 0.4358 | 0.0000 | 0.0001 | 0.0000 | 0.0001 | 0.0095 |
| −0.144 | 1.51×10¹⁸ | 0.9432 | 0.0000 | 0.0002 | 0.0001 | 0.0002 | 0.0206 |
| −0.124 | 3.26×10¹⁸ | 2.0379 | −0.0001 | 0.0005 | 0.0002 | 0.0004 | 0.0445 |
| −0.104 | 7.02×10¹⁸ | 4.3868 | −0.0002 | 0.0010 | 0.0004 | 0.0009 | 0.0954 |
| −0.084 | 1.51×10¹⁹ | 9.3682 | −0.0004 | 0.0022 | 0.0009 | 0.0020 | 0.2018 |
| −0.064 | 3.18×10¹⁹ | 19.6757 | −0.0009 | 0.0045 | 0.0020 | 0.0040 | 0.4159 |
| −0.044 | 6.57×10¹⁹ | 39.9581 | −0.0017 | 0.0089 | 0.0040 | 0.0079 | 0.8130 |

Between those rows, the 1.0×10¹⁷ electrons per cm³ of a net doping of 10¹⁷ have this σ/τ, in the same unit:

```
    0.062639    -0.000003     0.000015
   -0.000003     0.000006     0.000013
    0.000015     0.000013     0.001373
```

Dividing by ne²/mₑ = 0.2818, also in that unit, gives 1/m in 1/mₑ:

```
    0.22229    -0.00001     0.00005
   -0.00001     0.00002     0.00005
    0.00005     0.00005     0.00487
```

Its principal masses are 4.5 along [1 0 0], over 30 along [0 0 1] and over 30 along [−1 2 0]. The conductivity mass of grains side by side is their harmonic mean, 13.2 mₑ. The Fermi level lies 0.214 eV from the edge, inside the gap, where one parabolic band of free electrons would hold 6.26×10¹⁵ per cm³. The density-of-states mass is therefore (1.00×10¹⁷/6.26×10¹⁵)^(2/3) = 6.34 mₑ.

With four different tenths of the k-points left out of the fit, though never the two at the edges, the conductivity mass is 13.21, 13.20, 13.20 and 13.22. Its largest change, 0.015 mₑ, is taken as the error from the sampling. BoltzTraP2's four fits and sums, for both carriers, took 14 s on 4 CPUs (Intel Xeon @ 2.80GHz).

Hotter carriers reach further from the edge, where a band is no longer a parabola and other valleys begin:

| Carriers | T (K) | Lightest | Middle | Heaviest | Conductivity mass | Density-of-states mass |
| --- | --- | --- | --- | --- | --- | --- |
| holes | 300 | 23.5 | over 30 | over 30 | over 30 | 9.53 |
| holes | 600 | over 30 | over 30 | over 30 | over 30 | 6.74 |
| holes | 900 | over 30 | over 30 | over 30 | over 30 | 5.25 |
| electrons | 300 | 4.50 | over 30 | over 30 | 13.2 | 6.34 |
| electrons | 600 | 7.37 | over 30 | over 30 | 21.7 | 4.39 |
| electrons | 900 | 10.6 | over 30 | over 30 | over 30 | 3.39 |

#### The undoped crystal

A band holds carriers as N = 2(m kT/2πħ²)^(3/2) levels at its edge would, with m the density-of-states mass above. Heat then excites nᵢ = √(N_c N_v) exp(−E_g/2kT) of each kind. The gap is 1.934 eV, as these bands have it, and is kept at its value for atoms at rest.

| T (K) | N_c (per cm³) | N_v (per cm³) | E_g/2kT | nᵢ (per cm³) | Fermi level above the valence top (eV) |
| --- | --- | --- | --- | --- | --- |
| 300 | 4.01×10²⁰ | 7.38×10²⁰ | 37.41 | 30800 | 0.975 |
| 600 | 6.53×10²⁰ | 1.24×10²¹ | 18.71 | 6.77×10¹² | 0.984 |
| 900 | 8.13×10²⁰ | 1.57×10²¹ | 12.47 | 4.34×10¹⁵ | 0.993 |

### Ordering F2-190

#### The bands

The cell, in Å, is the one relaxed in r²SCAN+rVV10, with 56 atoms. Tensors below are in its Cartesian frame, directions in square brackets are the nearest short multiples of its vectors, within 8°, and k-points are fractions of its reciprocal vectors.

```
    7.7102    -0.0023     0.0084
    0.0929     9.9365    -0.0115
    3.7110     0.0959     9.2781
```

The density was found in r²SCAN+U without spin–orbit coupling, in VASP, with plane waves to 500 eV on a 4×3×3 mesh. rVV10, which serves the forces, is left out. U − J is 4 eV on Mn d, as fixed by matching half of HSE06's gap in this compound; 4 eV on Fe d, as fixed by matching half of HSE06's gap in this compound. The moments were started opposed, as in the lowest of the calculated orders that fit this cell, and the cell ended with 3.0 μB. That state is kept at every temperature. That parts the two spins' edges by 284 meV for holes and 1135 meV for electrons. Once heat disorders the moments both spins would count alike, which can double a band's effective density of states and add up to (k/e) ln 2 to the size of its Seebeck coefficient.

VASP printed these iterations, with the energy, its change and the residuals:

```
       N       E                     dE             d eps       ncg     rms          rms(c)
DAV:   1     0.113776654788E+05    0.11378E+05   -0.19797E+05 40515   0.604E+03
DAV:   2     0.305504439107E+04   -0.83226E+04   -0.76050E+04 42855   0.163E+03
DAV:   3     0.590761714780E+02   -0.29960E+04   -0.27788E+04 44835   0.800E+02
DAV:   4    -0.633115560107E+03   -0.69219E+03   -0.66488E+03 44460   0.442E+02
DAV:   5    -0.759236881542E+03   -0.12612E+03   -0.12376E+03 45570   0.284E+02
DAV:   6    -0.786934800319E+03   -0.27698E+02   -0.27111E+02 45600   0.127E+02    0.756E+01
DAV:   7    -0.559204524527E+03    0.22773E+03   -0.37675E+02 43365   0.138E+02    0.608E+01
DAV:   8    -0.537697693024E+03    0.21507E+02   -0.20808E+02 44220   0.116E+02    0.464E+01
DAV:   9    -0.528077469821E+03    0.96202E+01   -0.47084E+01 45375   0.793E+01    0.311E+01
DAV:  10    -0.531513166693E+03   -0.34357E+01   -0.14992E+01 45285   0.373E+01    0.251E+01
DAV:  11    -0.532717594660E+03   -0.12044E+01   -0.75796E+00 44955   0.375E+01    0.149E+01
DAV:  12    -0.533156521142E+03   -0.43893E+00   -0.37380E+00 44910   0.194E+01    0.631E+00
DAV:  13    -0.533320576937E+03   -0.16406E+00   -0.92233E-01 45585   0.891E+00    0.248E+00
DAV:  14    -0.533295685556E+03    0.24891E-01   -0.19550E-01 44970   0.512E+00    0.126E+00
DAV:  15    -0.533292509279E+03    0.31763E-02   -0.77624E-02 45450   0.263E+00    0.970E-01
DAV:  16    -0.533291805364E+03    0.70392E-03   -0.19337E-02 45600   0.165E+00    0.413E-01
DAV:  17    -0.533290694295E+03    0.11111E-02   -0.83666E-03 45600   0.865E-01    0.229E-01
DAV:  18    -0.533290823296E+03   -0.12900E-03   -0.25861E-03 38925   0.705E-01    0.100E-01
DAV:  19    -0.533290567648E+03    0.25565E-03   -0.16733E-03 38010   0.430E-01    0.648E-02
DAV:  20    -0.533290533205E+03    0.34442E-04   -0.37204E-04 22470   0.257E-01    0.464E-02
DAV:  21    -0.533290441616E+03    0.91590E-04   -0.21202E-04 19680   0.234E-01    0.298E-02
DAV:  22    -0.533290456396E+03   -0.14781E-04   -0.98768E-04 32730   0.177E-01    0.281E-02
DAV:  23    -0.533290394478E+03    0.61918E-04   -0.86580E-05 18975   0.132E-01    0.221E-02
DAV:  24    -0.533290431887E+03   -0.37408E-04   -0.57394E-05 18570   0.106E-01    0.839E-03
DAV:  25    -0.533290456555E+03   -0.24668E-04   -0.44246E-05 17715   0.834E-02    0.635E-03
DAV:  26    -0.533290457714E+03   -0.11588E-05   -0.27238E-05 16920   0.737E-02
   1 F= -.53329046E+03 E0= -.53329046E+03  d E =-.622435E-19  mag=     3.0000
```

Transport needs the bands' slopes within a few kT of each edge, which a uniform mesh smooths over where a valley is narrow. So the levels were found on a 6×4×6 mesh. No band bends sharply enough near an edge to need a finer spacing there. The mesh has 76 distinct k-points. 33 valence and 3 conduction levels come within 1.2 eV of the edges, and BoltzTraP2 fitted each by a Fourier series that reaches 103 Å in real space. The density, the levels and the fit took 13076 s on 60 CPUs (Intel Xeon).

These are the levels in eV that VASP returned at those k-points, beginning with the nearest to either edge. V1 is the highest valence level and C1 the lowest conduction level.

| k | V3 | V2 | V1 | C1 | C2 | C3 |
| --- | --- | --- | --- | --- | --- | --- |
| (0, 0.5, 0) | −0.6550 | −0.6217 | −0.3714 | 1.9143 | 2.4490 | 3.0789 |
| (0, 0, 0.5) | −0.6993 | −0.6388 | −0.3992 | 1.8853 | 2.4619 | 3.0201 |
| (0, 0, 0.333) | −0.6987 | −0.6363 | −0.3981 | 1.8854 | 2.4616 | 3.0257 |
| (0, 0, 0) | −0.6971 | −0.6290 | −0.3951 | 1.8856 | 2.4608 | 3.0431 |
| (0, 0, 0.167) | −0.6977 | −0.6314 | −0.3960 | 1.8856 | 2.4611 | 3.0372 |
| (0, 0.5, 0.167) | −0.6553 | −0.6241 | −0.3718 | 1.9142 | 2.4493 | 3.0720 |
| (0, 0.5, 0.333) | −0.6557 | −0.6287 | −0.3728 | 1.9143 | 2.4500 | 3.0588 |
| (0, 0.5, 0.5) | −0.6559 | −0.6312 | −0.3734 | 1.9143 | 2.4503 | 3.0524 |
| (0.167, 0, 0.5) | −0.7103 | −0.6317 | −0.4148 | 1.8929 | 2.4647 | 3.0243 |
| (0.167, 0, −0.333) | −0.7085 | −0.6317 | −0.4145 | 1.8929 | 2.4646 | 3.0279 |
| (0.167, 0, 0.333) | −0.7117 | −0.6282 | −0.4133 | 1.8932 | 2.4643 | 3.0320 |
| (0.167, 0, −0.167) | −0.7081 | −0.6280 | −0.4128 | 1.8932 | 2.4642 | 3.0399 |
| (0.167, 0, 0) | −0.7094 | −0.6245 | −0.4113 | 1.8936 | 2.4638 | 3.0482 |
| (0.167, 0, 0.167) | −0.7114 | −0.6245 | −0.4115 | 1.8936 | 2.4639 | 3.0441 |
| (0, 0.25, 0) | −0.6762 | −0.6254 | −0.3830 | 1.8998 | 2.4550 | 3.0611 |
| (0, 0.25, −0.167) | −0.6763 | −0.6277 | −0.3833 | 1.9000 | 2.4556 | 3.0550 |
| (0, 0.25, 0.167) | −0.6767 | −0.6275 | −0.3843 | 1.8996 | 2.4551 | 3.0544 |
| (0, 0.25, −0.333) | −0.6769 | −0.6327 | −0.3849 | 1.8999 | 2.4561 | 3.0426 |
| (0, 0.25, 0.333) | −0.6775 | −0.6324 | −0.3858 | 1.8996 | 2.4557 | 3.0420 |
| (0, 0.25, 0.5) | −0.6775 | −0.6350 | −0.3860 | 1.8997 | 2.4562 | 3.0363 |
| (0.167, 0.5, 0) | −0.6684 | −0.6174 | −0.3876 | 1.9238 | 2.4519 | 3.0809 |
| (0.167, 0.5, 0.167) | −0.6691 | −0.6183 | −0.3880 | 1.9238 | 2.4517 | 3.0773 |
| (0.167, 0.5, −0.167) | −0.6673 | −0.6206 | −0.3885 | 1.9236 | 2.4525 | 3.0709 |
| (0.167, 0.5, 0.333) | −0.6688 | −0.6222 | −0.3889 | 1.9235 | 2.4521 | 3.0642 |
| (0.167, 0.5, −0.333) | −0.6670 | −0.6247 | −0.3895 | 1.9233 | 2.4529 | 3.0581 |
| (0.167, 0.5, 0.5) | −0.6678 | −0.6254 | −0.3897 | 1.9233 | 2.4527 | 3.0550 |
| (0.333, 0, 0.5) | −0.7343 | −0.6175 | −0.4453 | 1.9073 | 2.4701 | 3.0345 |
| (0.333, 0, −0.333) | −0.7313 | −0.6186 | −0.4456 | 1.9073 | 2.4702 | 3.0379 |
| (0.167, 0.25, 0.5) | −0.6876 | −0.6289 | −0.4026 | 1.9075 | 2.4583 | 3.0389 |
| (0.167, 0.25, 0.333) | −0.6891 | −0.6251 | −0.4018 | 1.9077 | 2.4578 | 3.0473 |
| (0.167, 0.25, −0.333) | −0.6864 | −0.6287 | −0.4019 | 1.9077 | 2.4586 | 3.0425 |
| (0.333, 0, 0.333) | −0.7368 | −0.6151 | −0.4443 | 1.9078 | 2.4698 | 3.0428 |
| (0.333, 0, −0.167) | −0.7305 | −0.6172 | −0.4448 | 1.9079 | 2.4699 | 3.0500 |
| (0.167, 0.25, −0.167) | −0.6866 | −0.6243 | −0.4003 | 1.9081 | 2.4584 | 3.0552 |
| (0.167, 0.25, 0.167) | −0.6895 | −0.6211 | −0.4003 | 1.9082 | 2.4575 | 3.0602 |
| (0.333, 0, 0.167) | −0.7360 | −0.6139 | −0.4437 | 1.9082 | 2.4695 | 3.0551 |
| (0.167, 0.25, 0) | −0.6881 | −0.6208 | −0.3996 | 1.9083 | 2.4578 | 3.0643 |
| (0.167, −0.25, −0.333) | −0.6894 | −0.6277 | −0.4018 | 1.9083 | 2.4592 | 3.0437 |
| (0.333, 0, 0) | −0.7329 | −0.6148 | −0.4438 | 1.9083 | 2.4696 | 3.0590 |
| (0.167, −0.25, 0.5) | −0.6905 | −0.6283 | −0.4016 | 1.9084 | 2.4593 | 3.0405 |
| (0.167, −0.25, −0.167) | −0.6892 | −0.6242 | −0.4005 | 1.9085 | 2.4585 | 3.0558 |
| (0.167, −0.25, 0.333) | −0.6914 | −0.6253 | −0.4001 | 1.9087 | 2.4589 | 3.0490 |
| (0.167, −0.25, 0) | −0.6902 | −0.6212 | −0.3990 | 1.9088 | 2.4580 | 3.0649 |
| (0.167, −0.25, 0.167) | −0.6913 | −0.6216 | −0.3989 | 1.9089 | 2.4583 | 3.0614 |
| (0.5, 0, 0.5) | −0.7475 | −0.6103 | −0.4606 | 1.9142 | 2.4727 | 3.0407 |
| (0.5, 0, 0.333) | −0.7465 | −0.6101 | −0.4604 | 1.9144 | 2.4727 | 3.0463 |
| (0.5, 0, 0.167) | −0.7444 | −0.6097 | −0.4598 | 1.9150 | 2.4725 | 3.0584 |
| (0.5, 0, 0) | −0.7435 | −0.6097 | −0.4597 | 1.9152 | 2.4724 | 3.0648 |
| (0.333, 0.25, 0.5) | −0.7129 | −0.6159 | −0.4338 | 1.9232 | 2.4636 | 3.0476 |
| (0.333, 0.25, −0.333) | −0.7107 | −0.6166 | −0.4337 | 1.9233 | 2.4639 | 3.0505 |
| (0.333, 0.25, 0.333) | −0.7154 | −0.6129 | −0.4332 | 1.9238 | 2.4633 | 3.0564 |
| (0.333, 0.25, −0.167) | −0.7106 | −0.6141 | −0.4329 | 1.9240 | 2.4640 | 3.0626 |
| (0.333, −0.25, 0.5) | −0.7160 | −0.6153 | −0.4327 | 1.9242 | 2.4645 | 3.0492 |
| (0.333, −0.25, −0.333) | −0.7137 | −0.6153 | −0.4334 | 1.9243 | 2.4646 | 3.0520 |
| (0.333, 0.25, 0.167) | −0.7156 | −0.6107 | −0.4326 | 1.9245 | 2.4633 | 3.0688 |
| (0.333, −0.25, 0.333) | −0.7178 | −0.6132 | −0.4317 | 1.9245 | 2.4641 | 3.0575 |
| (0.333, 0.25, 0) | −0.7131 | −0.6112 | −0.4324 | 1.9246 | 2.4636 | 3.0722 |
| (0.333, −0.25, −0.167) | −0.7132 | −0.6136 | −0.4330 | 1.9248 | 2.4643 | 3.0637 |
| (0.333, −0.25, 0.167) | −0.7174 | −0.6114 | −0.4314 | 1.9249 | 2.4637 | 3.0694 |
| (0.333, −0.25, 0) | −0.7151 | −0.6117 | −0.4321 | 1.9251 | 2.4639 | 3.0727 |
| (0.5, 0.25, 0.5) | −0.7288 | −0.6089 | −0.4487 | 1.9311 | 2.4665 | 3.0538 |
| (0.5, 0.25, −0.333) | −0.7278 | −0.6086 | −0.4483 | 1.9313 | 2.4665 | 3.0590 |
| (0.5, 0.25, 0.333) | −0.7280 | −0.6076 | −0.4487 | 1.9317 | 2.4666 | 3.0595 |
| (0.5, 0.25, −0.167) | −0.7262 | −0.6072 | −0.4482 | 1.9320 | 2.4666 | 3.0705 |
| (0.5, 0.25, 0.167) | −0.7265 | −0.6064 | −0.4486 | 1.9324 | 2.4667 | 3.0710 |
| (0.5, 0.25, 0) | −0.7257 | −0.6063 | −0.4484 | 1.9325 | 2.4666 | 3.0769 |
| (0.333, 0.5, 0.167) | −0.6963 | −0.6083 | −0.4207 | 1.9415 | 2.4571 | 3.0830 |
| (0.333, 0.5, 0) | −0.6945 | −0.6081 | −0.4209 | 1.9418 | 2.4576 | 3.0858 |
| (0.333, 0.5, 0.333) | −0.6961 | −0.6110 | −0.4210 | 1.9409 | 2.4571 | 3.0710 |
| (0.333, 0.5, −0.167) | −0.6926 | −0.6106 | −0.4215 | 1.9414 | 2.4581 | 3.0761 |
| (0.333, 0.5, 0.5) | −0.6942 | −0.6134 | −0.4216 | 1.9405 | 2.4575 | 3.0622 |
| (0.333, 0.5, −0.333) | −0.6925 | −0.6133 | −0.4219 | 1.9407 | 2.4580 | 3.0645 |
| (0.5, 0.5, 0.5) | −0.7092 | −0.6072 | −0.4372 | 1.9486 | 2.4600 | 3.0669 |
| (0.5, 0.5, 0.333) | −0.7085 | −0.6061 | −0.4372 | 1.9491 | 2.4601 | 3.0720 |
| (0.5, 0.5, 0.167) | −0.7074 | −0.6040 | −0.4374 | 1.9498 | 2.4604 | 3.0830 |
| (0.5, 0.5, 0) | −0.7068 | −0.6030 | −0.4375 | 1.9503 | 2.4606 | 3.0889 |

BoltzTraP2 returned −0.3714 eV for the valence band's top and 1.8853 eV for the conduction band's bottom. Their difference is a gap of 2.257 eV, against 1.027 eV in the run that relaxed the cell, which had rVV10 and other settings, and no Hubbard term. The gap is left as it is, with no hybrid's correction.

A series can swing between its points, so 40 further k-points beside the edges were calculated and kept out of the fit:

| k | V1 calculated | V1 fitted | C1 calculated | C1 fitted |
| --- | --- | --- | --- | --- |
| (0.012, −0.007, 0.007) | −0.3951 | −0.3952 | 1.8857 | 1.8857 |
| (0.009, 0.039, −0.019) | −0.3947 | −0.3948 | 1.8861 | 1.8861 |
| (−0.032, 0.024, 0.047) | −0.3957 | −0.3957 | 1.8861 | 1.8861 |
| (−0.059, 0.102, −0.038) | −0.3946 | −0.3947 | 1.8897 | 1.8897 |
| (0.012, −0.007, 0.174) | −0.3961 | −0.3961 | 1.8857 | 1.8857 |
| (0.009, 0.039, 0.148) | −0.3956 | −0.3956 | 1.8860 | 1.8860 |
| (−0.032, 0.024, 0.214) | −0.3973 | −0.3973 | 1.8860 | 1.8860 |
| (−0.059, 0.102, 0.129) | −0.3956 | −0.3957 | 1.8895 | 1.8895 |
| (0.012, −0.007, 0.341) | −0.3981 | −0.3982 | 1.8855 | 1.8855 |
| (0.009, 0.039, 0.315) | −0.3976 | −0.3976 | 1.8859 | 1.8858 |
| (−0.032, 0.024, 0.381) | −0.3992 | −0.3992 | 1.8859 | 1.8858 |
| (−0.059, 0.102, 0.295) | −0.3976 | −0.3977 | 1.8893 | 1.8893 |
| (0.012, −0.007, −0.493) | −0.3992 | −0.3993 | 1.8854 | 1.8854 |
| (0.009, 0.039, 0.481) | −0.3988 | −0.3988 | 1.8858 | 1.8858 |
| (−0.032, 0.024, −0.453) | −0.3994 | −0.3995 | 1.8859 | 1.8858 |
| (−0.059, 0.102, 0.462) | −0.3986 | −0.3986 | 1.8894 | 1.8893 |
| (0.012, 0.243, 0.007) | −0.3838 | −0.3837 | 1.8992 | 1.8992 |
| (0.009, 0.289, −0.019) | −0.3802 | −0.3801 | 1.9034 | 1.9033 |
| (−0.032, 0.274, 0.047) | −0.3820 | −0.3820 | 1.9024 | 1.9023 |
| (−0.059, 0.352, −0.038) | −0.3780 | −0.3780 | 1.9098 | 1.9098 |
| (0.012, 0.493, 0.007) | −0.3715 | −0.3715 | 1.9143 | 1.9143 |
| (0.009, −0.461, −0.019) | −0.3718 | −0.3718 | 1.9138 | 1.9139 |
| (−0.032, −0.476, 0.047) | −0.3722 | −0.3722 | 1.9144 | 1.9145 |
| (−0.059, −0.398, −0.038) | −0.3759 | −0.3760 | 1.9126 | 1.9126 |
| (0.012, 0.493, 0.174) | −0.3721 | −0.3720 | 1.9143 | 1.9142 |
| (0.009, −0.461, 0.148) | −0.3722 | −0.3720 | 1.9139 | 1.9138 |
| (−0.032, −0.476, 0.214) | −0.3728 | −0.3728 | 1.9145 | 1.9144 |
| (−0.059, −0.398, 0.129) | −0.3761 | −0.3761 | 1.9126 | 1.9126 |
| (0.012, 0.493, 0.341) | −0.3730 | −0.3730 | 1.9143 | 1.9143 |
| (0.009, −0.461, 0.315) | −0.3730 | −0.3730 | 1.9140 | 1.9139 |
| (−0.032, −0.476, 0.381) | −0.3738 | −0.3739 | 1.9145 | 1.9145 |
| (−0.059, −0.398, 0.295) | −0.3771 | −0.3772 | 1.9126 | 1.9126 |
| (0.012, 0.493, −0.493) | −0.3735 | −0.3735 | 1.9143 | 1.9143 |
| (0.009, −0.461, 0.481) | −0.3738 | −0.3738 | 1.9139 | 1.9139 |
| (−0.032, −0.476, −0.453) | −0.3741 | −0.3742 | 1.9145 | 1.9145 |
| (−0.059, −0.398, 0.462) | −0.3780 | −0.3782 | 1.9125 | 1.9125 |
| (0.178, −0.007, 0.007) | −0.4134 | −0.4134 | 1.8946 | 1.8946 |
| (0.175, 0.039, −0.019) | −0.4127 | −0.4126 | 1.8947 | 1.8947 |
| (0.135, 0.024, 0.047) | −0.4059 | −0.4058 | 1.8912 | 1.8913 |
| (0.108, 0.102, −0.038) | −0.3999 | −0.4000 | 1.8920 | 1.8920 |

Over all the bands, weighted by how near each level is to its edge, the root mean square miss is 0.1 meV. The series doesn't overshoot the calculated edges.

#### Valleys and band edges

A valley is a minimum of a band's distance from the gap. Minima with a barrier of under 15 meV between them count as one valley, which is placed at a point of symmetry if it holds one, and its depth is that of its lowest point. These lie within 0.3 eV of their edge. Copies are those that symmetry makes, less any that are joined in that way, and more copies or bands hold more carriers at the same energy. Each band here holds one electron to a cell, since the two spins are counted apart.

| Carriers | k | Depth (eV) | Copies | Bands |
| --- | --- | --- | --- | --- |
| holes | (0, 0.5, 0) | 0.000 | 1 | 1 |
| holes | (0.5, 0.5, 0) | 0.232 | 1 | 1 |
| holes | (0, 0.5, 0) | 0.284 | 1 | 1 |
| electrons | (0, 0, 0.5) | 0.000 | 1 | 1 |

The highest valence band is 0.09 eV wide among the calculated points, and the lowest conduction band 0.06 eV.

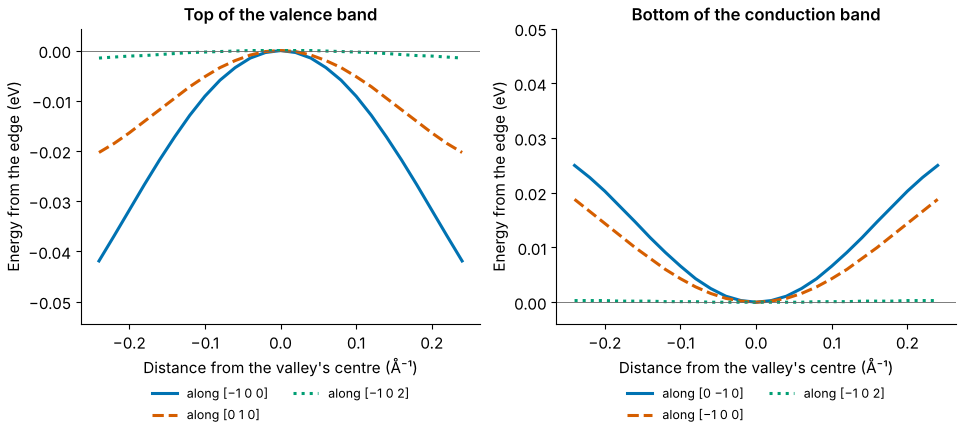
The interpolated bands of ordering F2-190 of Zr2Ti2Mn3Fe2Sn3F44 (F2) near each edge, in r²SCAN+U, along the three principal axes of that side's conductivity. Thick lines are the band at the edge, and thin ones any of the next three that come into view. The two panels have their own scales.

The band at the holes' edge, in eV from that edge, through k = (0, 0.5, 0):

| Distance (Å⁻¹) | Along [−1 0 0] | Along [0 1 0] | Along [−1 0 2] |
| --- | --- | --- | --- |
| −0.24 | −0.0419 | −0.0203 | −0.0015 |
| −0.22 | −0.0369 | −0.0185 | −0.0013 |
| −0.20 | −0.0318 | −0.0164 | −0.0011 |
| −0.18 | −0.0267 | −0.0141 | −0.0010 |
| −0.16 | −0.0218 | −0.0118 | −0.0008 |
| −0.14 | −0.0172 | −0.0095 | −0.0006 |
| −0.12 | −0.0129 | −0.0072 | −0.0004 |
| −0.10 | −0.0091 | −0.0052 | −0.0003 |
| −0.08 | −0.0059 | −0.0034 | −0.0002 |
| −0.06 | −0.0034 | −0.0020 | −0.0001 |
| −0.04 | −0.0015 | −0.0009 | 0.0000 |
| −0.02 | −0.0004 | −0.0002 | 0.0000 |
| 0.00 | 0.0000 | 0.0000 | 0.0000 |
| 0.02 | −0.0004 | −0.0002 | 0.0000 |
| 0.04 | −0.0015 | −0.0009 | 0.0000 |
| 0.06 | −0.0034 | −0.0020 | −0.0001 |
| 0.08 | −0.0059 | −0.0034 | −0.0002 |
| 0.10 | −0.0091 | −0.0052 | −0.0003 |
| 0.12 | −0.0129 | −0.0072 | −0.0004 |
| 0.14 | −0.0172 | −0.0095 | −0.0006 |
| 0.16 | −0.0218 | −0.0118 | −0.0008 |
| 0.18 | −0.0267 | −0.0141 | −0.0010 |
| 0.20 | −0.0318 | −0.0164 | −0.0011 |
| 0.22 | −0.0369 | −0.0185 | −0.0013 |
| 0.24 | −0.0419 | −0.0203 | −0.0015 |

Its rise is its mean move away from the gap at ±0.04 Å⁻¹, and a parabola has m/mₑ = 3.81 eV Å² × k² over that rise. These masses are the fitted series' at this one point, and the next section's average over all the warm carriers.

| Along | Rise (meV) | Mass (mₑ) |
| --- | --- | --- |
| [−1 0 0] | 1.50 | 4.1 |
| [0 1 0] | 0.90 | 6.8 |
| [−1 0 2] | 0.00 | flat |

The band at the electrons' edge, in eV from that edge, through k = (0, 0, 0.5):

| Distance (Å⁻¹) | Along [0 −1 0] | Along [−1 0 0] | Along [−1 0 2] |
| --- | --- | --- | --- |
| −0.24 | 0.0250 | 0.0188 | 0.0003 |
| −0.22 | 0.0228 | 0.0166 | 0.0003 |
| −0.20 | 0.0203 | 0.0144 | 0.0003 |
| −0.18 | 0.0175 | 0.0122 | 0.0002 |
| −0.16 | 0.0147 | 0.0100 | 0.0002 |
| −0.14 | 0.0118 | 0.0080 | 0.0002 |
| −0.12 | 0.0091 | 0.0060 | 0.0001 |
| −0.10 | 0.0066 | 0.0043 | 0.0001 |
| −0.08 | 0.0043 | 0.0028 | 0.0001 |
| −0.06 | 0.0025 | 0.0016 | 0.0000 |
| −0.04 | 0.0011 | 0.0007 | 0.0000 |
| −0.02 | 0.0003 | 0.0002 | 0.0000 |
| 0.00 | 0.0000 | 0.0000 | 0.0000 |
| 0.02 | 0.0003 | 0.0002 | 0.0000 |
| 0.04 | 0.0011 | 0.0007 | 0.0000 |
| 0.06 | 0.0025 | 0.0016 | 0.0000 |
| 0.08 | 0.0043 | 0.0028 | 0.0001 |
| 0.10 | 0.0066 | 0.0043 | 0.0001 |
| 0.12 | 0.0091 | 0.0060 | 0.0001 |
| 0.14 | 0.0118 | 0.0080 | 0.0002 |
| 0.16 | 0.0147 | 0.0100 | 0.0002 |
| 0.18 | 0.0175 | 0.0122 | 0.0002 |
| 0.20 | 0.0203 | 0.0144 | 0.0003 |
| 0.22 | 0.0228 | 0.0166 | 0.0003 |
| 0.24 | 0.0250 | 0.0188 | 0.0003 |

Its rises and masses are found in the same way.

| Along | Rise (meV) | Mass (mₑ) |
| --- | --- | --- |
| [0 −1 0] | 1.10 | 5.5 |
| [−1 0 0] | 0.70 | 8.7 |
| [−1 0 2] | 0.00 | flat |

#### Effective masses

The mass that counts for conduction averages over every valley and band that the carriers occupy. With one time τ between collisions, σ = ne²τ/m, so the calculated σ/τ and n give the tensor 1/m without any knowledge of τ.

For holes at 300 K, BoltzTraP2 returned these densities and conductivities, with σ/τ in 10¹⁶ S/(m s):

| Fermi level into the band (eV) | Holes per cm³ | xx | xy | xz | yy | yz | zz |
| --- | --- | --- | --- | --- | --- | --- | --- |
| −0.270 | 1.07×10¹⁶ | 0.0040 | 0.0000 | 0.0000 | 0.0011 | 0.0000 | 0.0000 |
| −0.250 | 2.31×10¹⁶ | 0.0086 | 0.0000 | 0.0000 | 0.0023 | 0.0000 | 0.0000 |
| −0.230 | 5.02×10¹⁶ | 0.0187 | 0.0000 | 0.0000 | 0.0051 | 0.0000 | 0.0001 |
| −0.210 | 1.09×10¹⁷ | 0.0406 | −0.0001 | 0.0001 | 0.0110 | 0.0000 | 0.0001 |
| −0.190 | 2.36×10¹⁷ | 0.0880 | −0.0002 | 0.0001 | 0.0238 | 0.0000 | 0.0003 |
| −0.170 | 5.11×10¹⁷ | 0.1906 | −0.0004 | 0.0003 | 0.0515 | 0.0000 | 0.0006 |
| −0.150 | 1.11×10¹⁸ | 0.4127 | −0.0008 | 0.0006 | 0.1114 | −0.0001 | 0.0013 |
| −0.130 | 2.39×10¹⁸ | 0.8925 | −0.0017 | 0.0013 | 0.2408 | −0.0002 | 0.0028 |
| −0.110 | 5.17×10¹⁸ | 1.9246 | −0.0036 | 0.0028 | 0.5184 | −0.0004 | 0.0061 |
| −0.090 | 1.11×10¹⁹ | 4.1260 | −0.0076 | 0.0060 | 1.1080 | −0.0008 | 0.0130 |
| −0.070 | 2.37×10¹⁹ | 8.7355 | −0.0154 | 0.0126 | 2.3304 | −0.0015 | 0.0273 |
| −0.050 | 4.97×10¹⁹ | 18.0255 | −0.0295 | 0.0258 | 4.7445 | −0.0028 | 0.0553 |

Between those rows, the 1.0×10¹⁷ holes per cm³ of a net doping of 10¹⁷ have this σ/τ, in the same unit:

```
    0.037343    -0.000070     0.000054
   -0.000070     0.010086    -0.000007
    0.000054    -0.000007     0.000118
```

Dividing by ne²/mₑ = 0.2818, also in that unit, gives 1/m in 1/mₑ:

```
    0.13252    -0.00025     0.00019
   -0.00025     0.03579    -0.00003
    0.00019    -0.00003     0.00042
```

Its principal masses are 7.5 along [1 0 0], 28 along [0 1 0] and over 30 along [−1 0 2]. The conductivity mass of grains side by side is their harmonic mean, 17.8 mₑ. The Fermi level lies 0.212 eV from the edge, inside the gap, where one parabolic band of free electrons would hold 6.85×10¹⁵ per cm³. The density-of-states mass is therefore (1.00×10¹⁷/6.85×10¹⁵)^(2/3) = 5.98 mₑ.

With four different tenths of the k-points left out of the fit, though never the two at the edges, the conductivity mass is 17.78, 17.80, 17.80 and 17.79. Its largest change, 0.024 mₑ, is taken as the error from the sampling.

For electrons at 300 K, BoltzTraP2 returned these densities and conductivities, with σ/τ in 10¹⁶ S/(m s):

| Fermi level into the band (eV) | Electrons per cm³ | xx | xy | xz | yy | yz | zz |
| --- | --- | --- | --- | --- | --- | --- | --- |
| −0.277 | 1.15×10¹⁶ | 0.0012 | 0.0000 | 0.0000 | 0.0019 | 0.0000 | 0.0000 |
| −0.257 | 2.49×10¹⁶ | 0.0025 | 0.0000 | 0.0000 | 0.0040 | 0.0000 | 0.0000 |
| −0.237 | 5.39×10¹⁶ | 0.0055 | 0.0000 | 0.0000 | 0.0087 | 0.0000 | 0.0000 |
| −0.217 | 1.17×10¹⁷ | 0.0119 | 0.0001 | 0.0000 | 0.0188 | 0.0000 | 0.0000 |
| −0.197 | 2.53×10¹⁷ | 0.0257 | 0.0002 | 0.0000 | 0.0408 | 0.0000 | 0.0000 |
| −0.177 | 5.49×10¹⁷ | 0.0558 | 0.0004 | 0.0001 | 0.0885 | −0.0001 | 0.0001 |
| −0.157 | 1.19×10¹⁸ | 0.1207 | 0.0010 | 0.0002 | 0.1916 | −0.0002 | 0.0001 |
| −0.137 | 2.57×10¹⁸ | 0.2611 | 0.0021 | 0.0004 | 0.4143 | −0.0005 | 0.0003 |
| −0.117 | 5.56×10¹⁸ | 0.5631 | 0.0045 | 0.0009 | 0.8937 | −0.0010 | 0.0006 |
| −0.097 | 1.20×10¹⁹ | 1.2073 | 0.0097 | 0.0019 | 1.9165 | −0.0021 | 0.0014 |
| −0.077 | 2.56×10¹⁹ | 2.5570 | 0.0210 | 0.0040 | 4.0603 | −0.0045 | 0.0029 |
| −0.057 | 5.40×10¹⁹ | 5.2781 | 0.0453 | 0.0084 | 8.3874 | −0.0092 | 0.0060 |

Between those rows, the 1.0×10¹⁷ electrons per cm³ of a net doping of 10¹⁷ have this σ/τ, in the same unit:

```
    0.010159     0.000080     0.000016
    0.000080     0.016122    -0.000018
    0.000016    -0.000018     0.000011
```

Dividing by ne²/mₑ = 0.2818, also in that unit, gives 1/m in 1/mₑ:

```
    0.03605     0.00028     0.00006
    0.00028     0.05721    -0.00006
    0.00006    -0.00006     0.00004
```

Its principal masses are 17 along [0 1 0], 28 along [1 0 0] and over 30 along [−1 0 2]. The conductivity mass of grains side by side is their harmonic mean, 32.2 mₑ, which says only that the band is flat and its carriers are localised. The Fermi level lies 0.221 eV from the edge, inside the gap, where one parabolic band of free electrons would hold 4.91×10¹⁵ per cm³. The density-of-states mass is therefore (1.00×10¹⁷/4.91×10¹⁵)^(2/3) = 7.46 mₑ.

With four different tenths of the k-points left out of the fit, though never the two at the edges, the conductivity mass is 32.18, 32.17, 32.17 and 32.24. Its largest change, 0.087 mₑ, is taken as the error from the sampling. BoltzTraP2's four fits and sums, for both carriers, took 21 s on 4 CPUs (Intel Xeon).

Hotter carriers reach further from the edge, where a band is no longer a parabola and other valleys begin:

| Carriers | T (K) | Lightest | Middle | Heaviest | Conductivity mass | Density-of-states mass |
| --- | --- | --- | --- | --- | --- | --- |
| holes | 300 | 7.55 | 27.9 | over 30 | 17.8 | 5.98 |
| holes | 600 | 13.7 | over 30 | over 30 | over 30 | 4.46 |
| holes | 900 | 21.5 | over 30 | over 30 | over 30 | 3.68 |
| electrons | 300 | 17.5 | 27.7 | over 30 | over 30 | 7.46 |
| electrons | 600 | over 30 | over 30 | over 30 | over 30 | 5.08 |
| electrons | 900 | over 30 | over 30 | over 30 | over 30 | 3.80 |

#### The undoped crystal

A band holds carriers as N = 2(m kT/2πħ²)^(3/2) levels at its edge would, with m the density-of-states mass above. Heat then excites nᵢ = √(N_c N_v) exp(−E_g/2kT) of each kind. The gap is 2.257 eV, as these bands have it, and is kept at its value for atoms at rest.

| T (K) | N_c (per cm³) | N_v (per cm³) | E_g/2kT | nᵢ (per cm³) | Fermi level above the valence top (eV) |
| --- | --- | --- | --- | --- | --- |
| 300 | 5.11×10²⁰ | 3.67×10²⁰ | 43.65 | 47.9 | 1.124 |
| 600 | 8.12×10²⁰ | 6.68×10²⁰ | 21.82 | 2.45×10¹¹ | 1.123 |
| 900 | 9.66×10²⁰ | 9.22×10²⁰ | 14.55 | 4.53×10¹⁴ | 1.127 |

### The polymorph's means

Each ordering counts by the share that it stands for at 300 K, among those that have the value.

| Ordering | Share | Holes' mass | Electrons' mass |
| --- | --- | --- | --- |
| F2-1 | 0.161 | 28.0 | 79.2 |
| F2-70 | 0.787 | 60.0 | 13.2 |
| F2-190 | 0.052 | 17.8 | 32.2 |
| Mean | 1.000 | none | none |

#### Limits

A mass's error bar is its largest change when a tenth of the k-points is left out of the fit. That covers the sampling alone, and not the functional or the model. U − J is 4 eV on Mn d, as fixed by matching half of HSE06's gap in this compound; 4 eV on Fe d, as fixed by matching half of HSE06's gap in this compound. For F2-1: The moments were started parallel, which needn't be the lowest order, and the cell ended with 21.0 μB. That state is kept at every temperature. That parts the two spins' edges by 956 meV for holes and over 1.2 eV for electrons. For F2-70: The moments were started parallel, which needn't be the lowest order, and the cell ended with 21.0 μB. That state is kept at every temperature. That parts the two spins' edges by 940 meV for holes and over 1.2 eV for electrons. For F2-190: The moments were started opposed, as in the lowest of the calculated orders that fit this cell, and the cell ended with 3.0 μB. That state is kept at every temperature. That parts the two spins' edges by 284 meV for holes and 1135 meV for electrons. So these orderings differ in spin order too, which may cause some of the differences between their values. Once heat disorders the moments both spins would count alike, which can double a band's effective density of states and add up to (k/e) ln 2 to the size of its Seebeck coefficient. Any open shell's filling is the one in which the run settled, and wasn't compared with others. No Boltzmann mobility is given. Moments that heat has disordered would scatter the carriers and change their bands, which this calculation leaves out. Whether the crystal can be doped is a question for its defects.

## Thermoelectric transport

The bands are VASP's, in r²SCAN, with a Hubbard U where the polymorph has one.

### Thermoelectric transport in Zr2Ti2Mn3Fe2Sn3F44 (F2)

The values are means over the orderings F2-1 (16%), F2-70 (79%) and F2-190 (5%), by the shares that they stand for at 300 K. Each is treated as a perfect crystal, so the scattering by disorder among them is left out. The bands, and any rates of scattering, are those of the calculation of the carriers.

### Ordering F2-1

#### From the bands alone

The Seebeck coefficient S is the mean entropy that a carrier takes with it, over its charge. It depends on how the time between collisions changes with energy, and not on its size, so with few carriers, all of one kind, the bands nearly settle it. Rigid bands are filled to each doping. Two simple models show how much it hangs on the scattering: one time for all carriers, and a rate in proportion to the density of states, as sound waves give. σ/τ is the conductivity for each second of that one time. A mean S is tr(σS)/tr σ, in which each direction counts by its conductivity, so off-diagonal terms can put it outside the three entries shown. The second model's rate can turn the sign of S, which is that model's doing and no prediction. Where heat excites about as many carriers as the doping gives, electrons and holes cancel in S, which then hangs on the gap and on the ratio of their times.

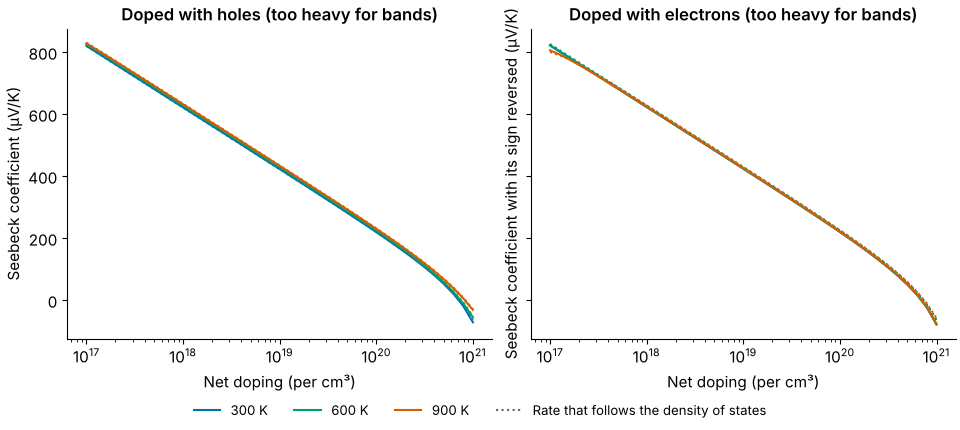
The Seebeck coefficient of ordering F2-1 of Zr2Ti2Mn3Fe2Sn3F44 (F2) from its bands alone, for grains side by side. Solid lines give every carrier the same time between collisions, and dotted ones a rate of scattering in proportion to the density of states. Where the carriers are too heavy for bands, the values are only formal.

With holes, which are too heavy for band transport, so that these are formal values, BoltzTraP2's sums give the following, with S in μV/K:

| T (K) | Net doping per cm³ | Fermi level into the band (eV) | S xx | S yy | S zz | Mean S | Mean S in the second model | σ/τ (S/(m s)) |
| --- | --- | --- | --- | --- | --- | --- | --- | --- |
| 300 | 10¹⁷ | −0.219 | +823 | +810 | +807 | +820 | +820 | 1.01×10¹⁴ |
| 300 | 3×10¹⁷ | −0.191 | +729 | +716 | +712 | +726 | +725 | 3.02×10¹⁴ |
| 300 | 10¹⁸ | −0.160 | +625 | +612 | +609 | +622 | +622 | 1.01×10¹⁵ |
| 300 | 3×10¹⁸ | −0.131 | +530 | +517 | +514 | +527 | +527 | 3.02×10¹⁵ |
| 300 | 10¹⁹ | −0.100 | +426 | +413 | +410 | +423 | +423 | 1.00×10¹⁶ |
| 300 | 3×10¹⁹ | −0.071 | +330 | +317 | +314 | +327 | +327 | 2.96×10¹⁶ |
| 300 | 10²⁰ | −0.038 | +222 | +210 | +207 | +220 | +220 | 9.43×10¹⁶ |
| 300 | 3×10²⁰ | −0.003 | +114 | +103 | +103 | +112 | +114 | 2.43×10¹⁷ |
| 300 | 10²¹ | +0.061 | −72 | −70 | −65 | −71 | −63 | 3.12×10¹⁷ |
| 600 | 10¹⁷ | −0.464 | +826 | +830 | +822 | +825 | +827 | 5.38×10¹³ |
| 600 | 3×10¹⁷ | −0.407 | +732 | +735 | +727 | +731 | +732 | 1.61×10¹⁴ |
| 600 | 10¹⁸ | −0.345 | +628 | +632 | +623 | +627 | +628 | 5.38×10¹⁴ |
| 600 | 3×10¹⁸ | −0.288 | +533 | +537 | +528 | +532 | +534 | 1.61×10¹⁵ |
| 600 | 10¹⁹ | −0.226 | +429 | +433 | +424 | +428 | +429 | 5.35×10¹⁵ |
| 600 | 3×10¹⁹ | −0.168 | +333 | +337 | +329 | +332 | +334 | 1.58×10¹⁶ |
| 600 | 10²⁰ | −0.103 | +225 | +231 | +221 | +224 | +226 | 5.02×10¹⁶ |
| 600 | 3×10²⁰ | −0.037 | +117 | +127 | +115 | +117 | +119 | 1.29×10¹⁷ |
| 600 | 10²¹ | +0.071 | −56 | +10 | −51 | −55 | −51 | 1.79×10¹⁷ |
| 900 | 10¹⁷ | −0.715 | +828 | +848 | +829 | +828 | +831 | 3.48×10¹³ |
| 900 | 3×10¹⁷ | −0.630 | +736 | +755 | +735 | +736 | +737 | 1.04×10¹⁴ |
| 900 | 10¹⁸ | −0.536 | +632 | +651 | +631 | +632 | +634 | 3.46×10¹⁴ |
| 900 | 3×10¹⁸ | −0.451 | +538 | +557 | +536 | +538 | +539 | 1.04×10¹⁵ |
| 900 | 10¹⁹ | −0.357 | +434 | +453 | +432 | +433 | +435 | 3.44×10¹⁵ |
| 900 | 3×10¹⁹ | −0.271 | +338 | +358 | +337 | +338 | +339 | 1.02×10¹⁶ |
| 900 | 10²⁰ | −0.174 | +230 | +252 | +229 | +230 | +232 | 3.23×10¹⁶ |
| 900 | 3×10²⁰ | −0.078 | +124 | +153 | +124 | +124 | +126 | 8.30×10¹⁶ |
| 900 | 10²¹ | +0.066 | −32 | +47 | −28 | −31 | −29 | 1.30×10¹⁷ |

With four different tenths of the k-points left out of the fit, the mean S at 300 K and 10¹⁹ holes per cm³ is +423.0, +423.1, +423.0 and +423.1.

With electrons, which are too heavy for band transport, so that these are formal values, BoltzTraP2's sums give the following, with S in μV/K:

| T (K) | Net doping per cm³ | Fermi level into the band (eV) | S xx | S yy | S zz | Mean S | Mean S in the second model | σ/τ (S/(m s)) |
| --- | --- | --- | --- | --- | --- | --- | --- | --- |
| 300 | 10¹⁷ | −0.231 | −822 | −809 | −814 | −822 | −824 | 3.56×10¹³ |
| 300 | 3×10¹⁷ | −0.202 | −727 | −714 | −719 | −727 | −729 | 1.07×10¹⁴ |
| 300 | 10¹⁸ | −0.171 | −623 | −610 | −616 | −623 | −626 | 3.56×10¹⁴ |
| 300 | 3×10¹⁸ | −0.143 | −529 | −515 | −521 | −528 | −531 | 1.07×10¹⁵ |
| 300 | 10¹⁹ | −0.111 | −424 | −411 | −417 | −424 | −427 | 3.53×10¹⁵ |
| 300 | 3×10¹⁹ | −0.082 | −328 | −316 | −321 | −328 | −331 | 1.05×10¹⁶ |
| 300 | 10²⁰ | −0.050 | −220 | −208 | −213 | −220 | −223 | 3.31×10¹⁶ |
| 300 | 3×10²⁰ | −0.016 | −111 | −101 | −106 | −111 | −115 | 8.46×10¹⁶ |
| 300 | 10²¹ | +0.043 | +78 | +80 | +76 | +78 | +66 | 1.03×10¹⁷ |
| 600 | 10¹⁷ | −0.476 | −823 | −818 | −820 | −822 | −826 | 1.83×10¹³ |
| 600 | 3×10¹⁷ | −0.420 | −728 | −723 | −726 | −728 | −731 | 5.48×10¹³ |
| 600 | 10¹⁸ | −0.357 | −624 | −619 | −622 | −624 | −628 | 1.83×10¹⁴ |
| 600 | 3×10¹⁸ | −0.300 | −529 | −524 | −527 | −529 | −533 | 5.47×10¹⁴ |
| 600 | 10¹⁹ | −0.238 | −425 | −420 | −423 | −425 | −429 | 1.81×10¹⁵ |
| 600 | 3×10¹⁹ | −0.180 | −329 | −324 | −327 | −329 | −333 | 5.37×10¹⁵ |
| 600 | 10²⁰ | −0.115 | −221 | −216 | −219 | −221 | −225 | 1.70×10¹⁶ |
| 600 | 3×10²⁰ | −0.049 | −112 | −108 | −111 | −112 | −117 | 4.31×10¹⁶ |
| 600 | 10²¹ | +0.066 | +78 | +79 | +77 | +78 | +62 | 5.26×10¹⁶ |
| 900 | 10¹⁷ | −0.723 | −808 | −779 | −745 | −806 | −800 | 1.24×10¹³ |
| 900 | 3×10¹⁷ | −0.638 | −727 | −722 | −718 | −726 | −730 | 3.67×10¹³ |
| 900 | 10¹⁸ | −0.544 | −624 | −622 | −623 | −624 | −628 | 1.22×10¹⁴ |
| 900 | 3×10¹⁸ | −0.459 | −530 | −528 | −528 | −530 | −534 | 3.66×10¹⁴ |
| 900 | 10¹⁹ | −0.365 | −425 | −424 | −424 | −425 | −430 | 1.21×10¹⁵ |
| 900 | 3×10¹⁹ | −0.279 | −329 | −328 | −328 | −329 | −334 | 3.59×10¹⁵ |
| 900 | 10²⁰ | −0.181 | −221 | −220 | −220 | −221 | −226 | 1.14×10¹⁶ |
| 900 | 3×10²⁰ | −0.083 | −112 | −111 | −112 | −112 | −118 | 2.88×10¹⁶ |
| 900 | 10²¹ | +0.089 | +77 | +66 | +77 | +77 | +58 | 3.53×10¹⁶ |

With four different tenths of the k-points left out of the fit, the mean S at 300 K and 10¹⁹ electrons per cm³ is −424.1, −424.1, −424.1 and −424.1.

### Ordering F2-70

#### From the bands alone

The Seebeck coefficient S is the mean entropy that a carrier takes with it, over its charge. It depends on how the time between collisions changes with energy, and not on its size, so with few carriers, all of one kind, the bands nearly settle it. Rigid bands are filled to each doping. Two simple models show how much it hangs on the scattering: one time for all carriers, and a rate in proportion to the density of states, as sound waves give. σ/τ is the conductivity for each second of that one time. A mean S is tr(σS)/tr σ, in which each direction counts by its conductivity, so off-diagonal terms can put it outside the three entries shown. The second model's rate can turn the sign of S, which is that model's doing and no prediction. Where heat excites about as many carriers as the doping gives, electrons and holes cancel in S, which then hangs on the gap and on the ratio of their times.

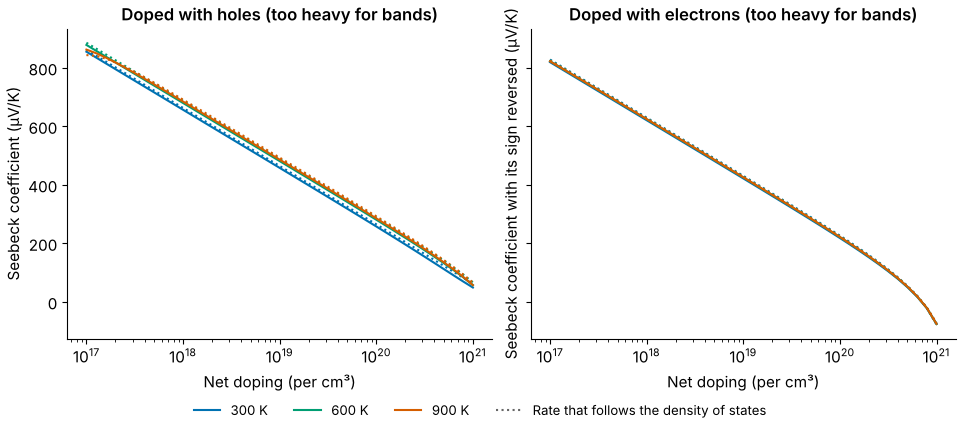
The Seebeck coefficient of ordering F2-70 of Zr2Ti2Mn3Fe2Sn3F44 (F2) from its bands alone, for grains side by side. Solid lines give every carrier the same time between collisions, and dotted ones a rate of scattering in proportion to the density of states. Where the carriers are too heavy for bands, the values are only formal.

With holes, which are too heavy for band transport, so that these are formal values, BoltzTraP2's sums give the following, with S in μV/K:

| T (K) | Net doping per cm³ | Fermi level into the band (eV) | S xx | S yy | S zz | Mean S | Mean S in the second model | σ/τ (S/(m s)) |
| --- | --- | --- | --- | --- | --- | --- | --- | --- |
| 300 | 10¹⁷ | −0.230 | +857 | +836 | +848 | +855 | +861 | 4.70×10¹³ |
| 300 | 3×10¹⁷ | −0.202 | +763 | +741 | +754 | +760 | +767 | 1.41×10¹⁴ |
| 300 | 10¹⁸ | −0.171 | +659 | +637 | +650 | +657 | +663 | 4.70×10¹⁴ |
| 300 | 3×10¹⁸ | −0.142 | +564 | +543 | +555 | +562 | +568 | 1.41×10¹⁵ |
| 300 | 10¹⁹ | −0.111 | +460 | +439 | +451 | +458 | +465 | 4.68×10¹⁵ |
| 300 | 3×10¹⁹ | −0.082 | +365 | +344 | +356 | +363 | +370 | 1.39×10¹⁶ |
| 300 | 10²⁰ | −0.050 | +260 | +239 | +250 | +258 | +265 | 4.46×10¹⁶ |
| 300 | 3×10²⁰ | −0.017 | +162 | +142 | +149 | +159 | +168 | 1.20×10¹⁷ |
| 300 | 10²¹ | +0.031 | +54 | +34 | +17 | +49 | +62 | 2.63×10¹⁷ |
| 600 | 10¹⁷ | −0.487 | +881 | +866 | +864 | +878 | +886 | 2.60×10¹³ |
| 600 | 3×10¹⁷ | −0.431 | +786 | +771 | +769 | +784 | +791 | 7.80×10¹³ |
| 600 | 10¹⁸ | −0.368 | +682 | +667 | +665 | +680 | +687 | 2.60×10¹⁴ |
| 600 | 3×10¹⁸ | −0.312 | +588 | +573 | +571 | +585 | +593 | 7.80×10¹⁴ |
| 600 | 10¹⁹ | −0.249 | +484 | +469 | +467 | +481 | +489 | 2.59×10¹⁵ |
| 600 | 3×10¹⁹ | −0.192 | +389 | +374 | +371 | +386 | +394 | 7.71×10¹⁵ |
| 600 | 10²⁰ | −0.128 | +283 | +268 | +265 | +281 | +289 | 2.50×10¹⁶ |
| 600 | 3×10²⁰ | −0.066 | +184 | +169 | +164 | +181 | +190 | 6.92×10¹⁶ |
| 600 | 10²¹ | +0.018 | +60 | +44 | +32 | +57 | +67 | 1.69×10¹⁷ |
| 900 | 10¹⁷ | −0.749 | +861 | +874 | +867 | +862 | +844 | 1.83×10¹³ |
| 900 | 3×10¹⁷ | −0.664 | +788 | +780 | +776 | +786 | +790 | 5.42×10¹³ |
| 900 | 10¹⁸ | −0.571 | +687 | +676 | +672 | +685 | +691 | 1.81×10¹⁴ |
| 900 | 3×10¹⁸ | −0.485 | +592 | +581 | +577 | +590 | +597 | 5.41×10¹⁴ |
| 900 | 10¹⁹ | −0.392 | +488 | +477 | +473 | +486 | +493 | 1.80×10¹⁵ |
| 900 | 3×10¹⁹ | −0.306 | +393 | +382 | +378 | +391 | +398 | 5.36×10¹⁵ |
| 900 | 10²⁰ | −0.210 | +287 | +276 | +272 | +285 | +293 | 1.74×10¹⁶ |
| 900 | 3×10²⁰ | −0.118 | +187 | +176 | +171 | +185 | +193 | 4.85×10¹⁶ |
| 900 | 10²¹ | +0.004 | +59 | +47 | +41 | +57 | +66 | 1.19×10¹⁷ |

With four different tenths of the k-points left out of the fit, the mean S at 300 K and 10¹⁹ holes per cm³ is +458.1, +458.3, +459.4 and +458.2.

With electrons, which are too heavy for band transport, so that these are formal values, BoltzTraP2's sums give the following, with S in μV/K:

| T (K) | Net doping per cm³ | Fermi level into the band (eV) | S xx | S yy | S zz | Mean S | Mean S in the second model | σ/τ (S/(m s)) |
| --- | --- | --- | --- | --- | --- | --- | --- | --- |
| 300 | 10¹⁷ | −0.214 | −820 | −839 | −773 | −819 | −828 | 2.13×10¹⁴ |
| 300 | 3×10¹⁷ | −0.186 | −726 | −744 | −678 | −725 | −734 | 6.40×10¹⁴ |
| 300 | 10¹⁸ | −0.155 | −622 | −640 | −574 | −621 | −630 | 2.13×10¹⁵ |
| 300 | 3×10¹⁸ | −0.126 | −527 | −546 | −479 | −526 | −535 | 6.39×10¹⁵ |
| 300 | 10¹⁹ | −0.095 | −423 | −442 | −375 | −422 | −431 | 2.12×10¹⁶ |
| 300 | 3×10¹⁹ | −0.066 | −327 | −347 | −280 | −326 | −335 | 6.31×10¹⁶ |
| 300 | 10²⁰ | −0.032 | −219 | −241 | −172 | −218 | −227 | 2.03×10¹⁷ |
| 300 | 3×10²⁰ | +0.005 | −111 | −141 | −67 | −110 | −117 | 5.41×10¹⁷ |
| 300 | 10²¹ | +0.080 | +75 | +26 | +77 | +75 | +77 | 6.76×10¹⁷ |
| 600 | 10¹⁷ | −0.454 | −823 | −843 | −800 | −823 | −826 | 1.30×10¹⁴ |
| 600 | 3×10¹⁷ | −0.397 | −728 | −748 | −705 | −728 | −731 | 3.89×10¹⁴ |
| 600 | 10¹⁸ | −0.335 | −625 | −644 | −601 | −624 | −628 | 1.30×10¹⁵ |
| 600 | 3×10¹⁸ | −0.278 | −530 | −549 | −507 | −529 | −533 | 3.88×10¹⁵ |
| 600 | 10¹⁹ | −0.216 | −426 | −445 | −402 | −425 | −429 | 1.29×10¹⁶ |
| 600 | 3×10¹⁹ | −0.158 | −330 | −350 | −307 | −329 | −333 | 3.82×10¹⁶ |
| 600 | 10²⁰ | −0.092 | −222 | −242 | −199 | −221 | −224 | 1.22×10¹⁷ |
| 600 | 3×10²⁰ | −0.024 | −113 | −135 | −93 | −113 | −115 | 3.14×10¹⁷ |
| 600 | 10²¹ | +0.099 | +76 | +49 | +84 | +76 | +74 | 3.90×10¹⁷ |
| 900 | 10¹⁷ | −0.698 | −823 | −671 | −802 | −822 | −825 | 9.05×10¹³ |
| 900 | 3×10¹⁷ | −0.613 | −729 | −724 | −714 | −728 | −731 | 2.71×10¹⁴ |
| 900 | 10¹⁸ | −0.520 | −625 | −638 | −611 | −625 | −627 | 9.03×10¹⁴ |
| 900 | 3×10¹⁸ | −0.434 | −530 | −545 | −516 | −530 | −532 | 2.70×10¹⁵ |
| 900 | 10¹⁹ | −0.341 | −426 | −441 | −412 | −426 | −428 | 8.97×10¹⁵ |
| 900 | 3×10¹⁹ | −0.254 | −330 | −345 | −316 | −330 | −332 | 2.66×10¹⁶ |
| 900 | 10²⁰ | −0.156 | −222 | −237 | −208 | −222 | −224 | 8.43×10¹⁶ |
| 900 | 3×10²⁰ | −0.056 | −113 | −129 | −100 | −113 | −115 | 2.16×10¹⁷ |
| 900 | 10²¹ | +0.120 | +75 | +57 | +82 | +75 | +72 | 2.69×10¹⁷ |

With four different tenths of the k-points left out of the fit, the mean S at 300 K and 10¹⁹ electrons per cm³ is −421.9, −421.9, −421.9 and −422.0.

### Ordering F2-190

#### From the bands alone

The Seebeck coefficient S is the mean entropy that a carrier takes with it, over its charge. It depends on how the time between collisions changes with energy, and not on its size, so with few carriers, all of one kind, the bands nearly settle it. Rigid bands are filled to each doping. Two simple models show how much it hangs on the scattering: one time for all carriers, and a rate in proportion to the density of states, as sound waves give. σ/τ is the conductivity for each second of that one time. A mean S is tr(σS)/tr σ, in which each direction counts by its conductivity, so off-diagonal terms can put it outside the three entries shown. The second model's rate can turn the sign of S, which is that model's doing and no prediction. Where heat excites about as many carriers as the doping gives, electrons and holes cancel in S, which then hangs on the gap and on the ratio of their times.

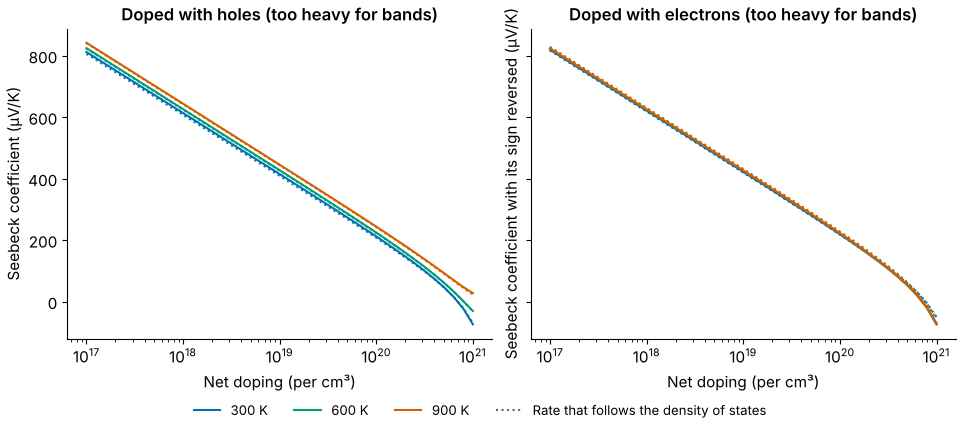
The Seebeck coefficient of ordering F2-190 of Zr2Ti2Mn3Fe2Sn3F44 (F2) from its bands alone, for grains side by side. Solid lines give every carrier the same time between collisions, and dotted ones a rate of scattering in proportion to the density of states. Where the carriers are too heavy for bands, the values are only formal.

With holes, which are too heavy for band transport, so that these are formal values, BoltzTraP2's sums give the following, with S in μV/K:

| T (K) | Net doping per cm³ | Fermi level into the band (eV) | S xx | S yy | S zz | Mean S | Mean S in the second model | σ/τ (S/(m s)) |
| --- | --- | --- | --- | --- | --- | --- | --- | --- |
| 300 | 10¹⁷ | −0.212 | +817 | +795 | +787 | +812 | +806 | 1.58×10¹⁴ |
| 300 | 3×10¹⁷ | −0.184 | +722 | +701 | +693 | +718 | +712 | 4.75×10¹⁴ |
| 300 | 10¹⁸ | −0.153 | +618 | +597 | +589 | +614 | +608 | 1.58×10¹⁵ |
| 300 | 3×10¹⁸ | −0.124 | +524 | +502 | +494 | +519 | +513 | 4.74×10¹⁵ |
| 300 | 10¹⁹ | −0.093 | +419 | +398 | +390 | +415 | +409 | 1.57×10¹⁶ |
| 300 | 3×10¹⁹ | −0.064 | +324 | +303 | +294 | +319 | +314 | 4.65×10¹⁶ |
| 300 | 10²⁰ | −0.030 | +216 | +196 | +186 | +212 | +207 | 1.47×10¹⁷ |
| 300 | 3×10²⁰ | +0.006 | +109 | +93 | +79 | +106 | +103 | 3.74×10¹⁷ |
| 300 | 10²¹ | +0.073 | −76 | −67 | −69 | −74 | −70 | 4.51×10¹⁷ |
| 600 | 10¹⁷ | −0.455 | +825 | +822 | +850 | +825 | +823 | 8.55×10¹³ |
| 600 | 3×10¹⁷ | −0.399 | +731 | +727 | +757 | +730 | +729 | 2.56×10¹⁴ |
| 600 | 10¹⁸ | −0.336 | +627 | +623 | +654 | +626 | +625 | 8.54×10¹⁴ |
| 600 | 3×10¹⁸ | −0.279 | +532 | +529 | +559 | +532 | +530 | 2.56×10¹⁵ |
| 600 | 10¹⁹ | −0.217 | +428 | +425 | +456 | +427 | +426 | 8.49×10¹⁵ |
| 600 | 3×10¹⁹ | −0.159 | +332 | +329 | +362 | +332 | +330 | 2.51×10¹⁶ |
| 600 | 10²⁰ | −0.094 | +225 | +223 | +260 | +224 | +223 | 7.94×10¹⁶ |
| 600 | 3×10²⁰ | −0.027 | +118 | +119 | +173 | +118 | +118 | 2.03×10¹⁷ |
| 600 | 10²¹ | +0.081 | −39 | −3 | +169 | −31 | −32 | 2.90×10¹⁷ |
| 900 | 10¹⁷ | −0.708 | +840 | +852 | +959 | +842 | +841 | 5.47×10¹³ |
| 900 | 3×10¹⁷ | −0.623 | +745 | +757 | +866 | +748 | +746 | 1.64×10¹⁴ |
| 900 | 10¹⁸ | −0.529 | +641 | +654 | +764 | +644 | +642 | 5.46×10¹⁴ |
| 900 | 3×10¹⁸ | −0.444 | +546 | +559 | +670 | +549 | +548 | 1.64×10¹⁵ |
| 900 | 10¹⁹ | −0.350 | +442 | +455 | +567 | +445 | +444 | 5.43×10¹⁵ |
| 900 | 3×10¹⁹ | −0.264 | +347 | +360 | +474 | +350 | +348 | 1.61×10¹⁶ |
| 900 | 10²⁰ | −0.167 | +240 | +255 | +376 | +244 | +242 | 5.11×10¹⁶ |
| 900 | 3×10²⁰ | −0.072 | +138 | +159 | +297 | +143 | +141 | 1.33×10¹⁷ |
| 900 | 10²¹ | +0.064 | +13 | +71 | +245 | +27 | +23 | 2.42×10¹⁷ |

With four different tenths of the k-points left out of the fit, the mean S at 300 K and 10¹⁹ holes per cm³ is +414.9, +414.9, +415.0 and +414.9.

With electrons, which are too heavy for band transport, so that these are formal values, BoltzTraP2's sums give the following, with S in μV/K:

| T (K) | Net doping per cm³ | Fermi level into the band (eV) | S xx | S yy | S zz | Mean S | Mean S in the second model | σ/τ (S/(m s)) |
| --- | --- | --- | --- | --- | --- | --- | --- | --- |
| 300 | 10¹⁷ | −0.221 | −819 | −820 | −836 | −820 | −817 | 8.76×10¹³ |
| 300 | 3×10¹⁷ | −0.192 | −724 | −726 | −742 | −725 | −722 | 2.63×10¹⁴ |
| 300 | 10¹⁸ | −0.161 | −620 | −622 | −638 | −621 | −618 | 8.76×10¹⁴ |
| 300 | 3×10¹⁸ | −0.133 | −525 | −527 | −543 | −526 | −524 | 2.62×10¹⁵ |
| 300 | 10¹⁹ | −0.101 | −421 | −423 | −439 | −422 | −420 | 8.70×10¹⁵ |
| 300 | 3×10¹⁹ | −0.073 | −326 | −327 | −343 | −327 | −324 | 2.57×10¹⁶ |
| 300 | 10²⁰ | −0.040 | −218 | −220 | −236 | −219 | −218 | 8.15×10¹⁶ |
| 300 | 3×10²⁰ | −0.006 | −111 | −113 | −131 | −112 | −115 | 2.08×10¹⁷ |
| 300 | 10²¹ | +0.056 | +72 | +70 | +47 | +71 | +51 | 2.65×10¹⁷ |
| 600 | 10¹⁷ | −0.465 | −823 | −824 | −834 | −823 | −827 | 4.64×10¹³ |
| 600 | 3×10¹⁷ | −0.409 | −728 | −729 | −739 | −729 | −732 | 1.39×10¹⁴ |
| 600 | 10¹⁸ | −0.346 | −624 | −625 | −635 | −625 | −629 | 4.64×10¹⁴ |
| 600 | 3×10¹⁸ | −0.289 | −530 | −530 | −541 | −530 | −534 | 1.39×10¹⁵ |
| 600 | 10¹⁹ | −0.227 | −425 | −426 | −436 | −426 | −430 | 4.61×10¹⁵ |
| 600 | 3×10¹⁹ | −0.169 | −330 | −330 | −341 | −330 | −334 | 1.36×10¹⁶ |
| 600 | 10²⁰ | −0.104 | −221 | −222 | −233 | −222 | −226 | 4.32×10¹⁶ |
| 600 | 3×10²⁰ | −0.038 | −113 | −114 | −125 | −114 | −120 | 1.10×10¹⁷ |
| 600 | 10²¹ | +0.078 | +75 | +74 | +62 | +74 | +55 | 1.38×10¹⁷ |
| 900 | 10¹⁷ | −0.712 | −824 | −824 | −832 | −824 | −829 | 3.14×10¹³ |
| 900 | 3×10¹⁷ | −0.626 | −729 | −729 | −737 | −729 | −734 | 9.41×10¹³ |
| 900 | 10¹⁸ | −0.533 | −625 | −626 | −633 | −625 | −630 | 3.14×10¹⁴ |
| 900 | 3×10¹⁸ | −0.448 | −530 | −531 | −538 | −531 | −536 | 9.40×10¹⁴ |
| 900 | 10¹⁹ | −0.354 | −426 | −427 | −434 | −426 | −431 | 3.12×10¹⁵ |
| 900 | 3×10¹⁹ | −0.268 | −330 | −331 | −339 | −331 | −336 | 9.22×10¹⁵ |
| 900 | 10²⁰ | −0.170 | −222 | −223 | −231 | −222 | −228 | 2.92×10¹⁶ |
| 900 | 3×10²⁰ | −0.071 | −113 | −114 | −123 | −114 | −121 | 7.45×10¹⁶ |
| 900 | 10²¹ | +0.100 | +74 | +73 | +57 | +74 | +54 | 9.35×10¹⁶ |

With four different tenths of the k-points left out of the fit, the mean S at 300 K and 10¹⁹ electrons per cm³ is −422.3, −422.2, −422.3 and −422.3.

#### Limits

The error bar on a Seebeck coefficient from the bands alone is its largest change when a tenth of the k-points is left out of the fit. That covers the sampling alone, and not the functional or the model. U − J is 4 eV on Mn d, as fixed by matching half of HSE06's gap in this compound; 4 eV on Fe d, as fixed by matching half of HSE06's gap in this compound. For F2-1: The moments were started parallel, which needn't be the lowest order, and the cell ended with 21.0 μB. That state is kept at every temperature. That parts the two spins' edges by 956 meV for holes and over 1.2 eV for electrons. For F2-70: The moments were started parallel, which needn't be the lowest order, and the cell ended with 21.0 μB. That state is kept at every temperature. That parts the two spins' edges by 940 meV for holes and over 1.2 eV for electrons. For F2-190: The moments were started opposed, as in the lowest of the calculated orders that fit this cell, and the cell ended with 3.0 μB. That state is kept at every temperature. That parts the two spins' edges by 284 meV for holes and 1135 meV for electrons. So these orderings differ in spin order too, which may cause some of the differences between their values. Once heat disorders the moments both spins would count alike, which can double a band's effective density of states and add up to (k/e) ln 2 to the size of its Seebeck coefficient. Any open shell's filling is the one in which the run settled, and wasn't compared with others. No power factor is given. Moments that heat has disordered would scatter the carriers and change their bands, which this calculation leaves out. The holes are so heavy that they may hop, and the Seebeck coefficient of a band then doesn't apply. The electrons are so heavy that they may hop, and the Seebeck coefficient of a band then doesn't apply. The bands are taken as rigid, and as they are at 0 K. Whether the crystal can be doped so far, or survives these temperatures, isn't decided here.
